# Simulated properties of Hf8GaMo4, polymorph F1

Hf8GaMo4 is treated as an alloy, with no charges. A structure search gave the polymorphs and their orderings their names. “The learned potential” is the interatomic potential of that search. PET-MAD and PET-OMat are open learned potentials, and are named wherever they're used. Our DFT code, like VASP, is a plane-wave DFT code. These logs supplement a report on the compound, whose other calculations supply the inputs that aren't derived here.

F1-1, one ordering of polymorph F1, as relaxed in r²SCAN+rVV10 with no U, in fractional coordinates:
Cmcm; a 8.397, b 14.688, c 8.261, α 90.0, β 90.0, γ 90.0
Hf 8g 0.326 0.777 0.750
Hf 16h 0.187 0.602 0.937
Hf 8f 0.500 0.701 0.435
Ga 4c 0.000 0.539 0.250
Mo 8g 0.327 0.553 0.250
Mo 4c 0.000 0.888 0.250
Mo 4a 0.000 0.000 0.500
Hf has 11 to 13 neighbours at 2.80–3.30 Å (uncounted ones from 3.06); Ga has 12 neighbours at 2.75–3.16 Å; Mo has 12 neighbours at 2.64–3.06 Å.

A calculation below may use another cell or other axes, or relax the structure again.

## Charges and bonding of Hf8GaMo4 in polymorph F1

Values are for ordering F1-1 (Cmcm) alone. It stands for 100% of this polymorph's weight at 300 K, which includes any orderings that have no DFT of their own.

Bader's analysis divides space at the surfaces across which the electron density has no gradient, so that each nucleus has a basin. The basins were found in the density of all electrons, rebuilt from the projector-augmented waves, with the weights of Yu and Trinkle in critic2. The smooth valence density was then added up in them, since a grid can't resolve the cusps at the nuclei.

The cell has 26 atoms, and these vectors in Å, which fix the axes x, y and z and all fractional coordinates: a₁ = (0.0000, 0.0000, -8.2609); a₂ = (-8.3970, 0.0000, 0.0000); a₃ = (-4.1985, 7.3441, 0.0000). The density is that of r²SCAN+rVV10 in VASP at 600 eV, on a 4×5×5 mesh of k-points, and is tabulated on a grid of 144×144×144 points.

```
       N       E                     dE             d eps       ncg     rms          rms(c)
DAV:   1    -0.999100475990E+03   -0.99910E+03   -0.21719E+01 13624   0.168E+01    0.189E+02
DAV:   2    -0.998877344700E+03    0.22313E+00   -0.34325E+00 17024   0.912E+00    0.123E+02
DAV:   3    -0.100352639887E+04   -0.46491E+01   -0.29584E+01 16744   0.184E+01    0.134E+01
DAV:   4    -0.998137004800E+03    0.53894E+01   -0.21500E+01 16592   0.134E+01    0.340E+00
DAV:   5    -0.998722157193E+03   -0.58515E+00   -0.31740E+00 15544   0.475E+00    0.423E+00
DAV:   6    -0.998693528341E+03    0.28629E-01   -0.29005E-01 16256   0.220E+00    0.270E+00
DAV:   7    -0.998696058649E+03   -0.25303E-02   -0.49272E-02 16800   0.663E-01    0.235E+00
DAV:   8    -0.998696968440E+03   -0.90979E-03   -0.53454E-03 16064   0.243E-01    0.268E+00
DAV:   9    -0.998698263515E+03   -0.12951E-02   -0.26984E-03 16376   0.196E-01    0.248E+00
DAV:  10    -0.998695165887E+03    0.30976E-02   -0.16445E-02 16184   0.412E-01    0.225E+00
DAV:  11    -0.998694004182E+03    0.11617E-02   -0.42081E-03 16296   0.236E-01    0.176E+00
DAV:  12    -0.998694033564E+03   -0.29382E-04   -0.70445E-04 13432   0.673E-02    0.166E+00
DAV:  13    -0.998694091562E+03   -0.57998E-04   -0.76473E-05 11440   0.282E-02    0.171E+00
DAV:  14    -0.998694171372E+03   -0.79810E-04   -0.36503E-04 13992   0.824E-02    0.148E+00
DAV:  15    -0.998693895628E+03    0.27574E-03   -0.11508E-03 14624   0.116E-01    0.100E+00
DAV:  16    -0.998694021200E+03   -0.12557E-03   -0.15655E-03 15400   0.115E-01    0.942E-01
DAV:  17    -0.998693775894E+03    0.24531E-03   -0.26214E-04 13664   0.803E-02    0.872E-01
DAV:  18    -0.998693585198E+03    0.19070E-03   -0.37163E-04 14808   0.737E-02    0.451E-01
DAV:  19    -0.998693505418E+03    0.79779E-04   -0.22513E-04 14264   0.557E-02    0.203E-01
DAV:  20    -0.998693498334E+03    0.70838E-05   -0.15474E-04 14720   0.492E-02    0.165E-01
DAV:  21    -0.998693507089E+03   -0.87547E-05   -0.78656E-05 12032   0.300E-02    0.429E-02
DAV:  22    -0.998693506111E+03    0.97823E-06   -0.12967E-05  7560   0.155E-02
   1 F= -.99869351E+03 E0= -.99864082E+03  d E =-.105364E+00
```

This is critic2's table, with the atoms in order of atomic number. Volumes are in bohr³, each of 0.14818 Å³. The last column has the valence electrons in each basin, and the columns cp, ncp and mult, which label the sites, aren't used. Nor are Pop and Lap, the sums of the whole density and its Laplacian, which the cusps spoil.

```
* Integrated atomic properties
# Integrable properties 1 to 4
# Id   cp   ncp   Name  Z   mult     Volume            Pop             Lap          electrons
  1    1    1      Ga   31  --   1.45316615E+02  3.13236829E+01 -1.23273083E+02  1.40774892E+01
  2    2    1      Ga   31  --   1.45316615E+02  3.13236829E+01 -1.23273083E+02  1.40774892E+01
  3    3    2      Mo   42  --   1.38578840E+02  4.18184116E+01 -1.93134773E+02  1.50834038E+01
  4    4    2      Mo   42  --   1.38578840E+02  4.18184116E+01 -1.93134773E+02  1.50834038E+01
  5    5    2      Mo   42  --   1.38578728E+02  4.18184081E+01 -1.61941898E+00  1.50834003E+01
  6    6    2      Mo   42  --   1.38578728E+02  4.18184081E+01 -1.61941911E+00  1.50834003E+01
  7    7    3      Mo   42  --   1.46673905E+02  4.57970914E+01  2.75430978E+01  1.53561667E+01
  8    8    3      Mo   42  --   1.46673905E+02  4.57970914E+01  2.75430986E+01  1.53561667E+01
  9    9    4      Mo   42  --   1.18686542E+02  1.42373295E+02 -1.81860481E+02  1.45851678E+01
  10   10   4      Mo   42  --   1.18686542E+02  1.42373295E+02 -1.81860481E+02  1.45851678E+01
  11   11   5      Hf   72  --   1.35264942E+02  1.64320163E+02  1.89555295E+02  1.16132901E+01
  12   12   5      Hf   72  --   1.35264942E+02  1.64320163E+02  1.89555296E+02  1.16132901E+01
  13   13   5      Hf   72  --   1.35263706E+02  1.64320139E+02  1.31335816E+02  1.16132660E+01
  14   14   5      Hf   72  --   1.35263706E+02  1.64320139E+02  1.31335816E+02  1.16132660E+01
  15   15   6      Hf   72  --   1.26256037E+02  6.96832776E+01  8.33115418E+01  1.12337557E+01
  16   16   6      Hf   72  --   1.26256037E+02  6.96832776E+01  8.33115415E+01  1.12337557E+01
  17   17   6      Hf   72  --   1.26254818E+02  6.96832560E+01  3.34715851E-01  1.12337341E+01
  18   18   6      Hf   72  --   1.26256037E+02  6.96832776E+01  8.33115413E+01  1.12337557E+01
  19   19   6      Hf   72  --   1.26254818E+02  6.96832560E+01  3.34715911E-01  1.12337341E+01
  20   20   6      Hf   72  --   1.26256037E+02  6.96832776E+01  8.33115417E+01  1.12337557E+01
  21   21   7      Hf   72  --   1.27761415E+02  7.03921145E+01 -7.91948374E+00  1.13264180E+01
  22   22   6      Hf   72  --   1.26254818E+02  6.96832560E+01  3.34715905E-01  1.12337341E+01
  23   23   7      Hf   72  --   1.27761415E+02  7.03921145E+01 -7.91948399E+00  1.13264180E+01
  24   24   6      Hf   72  --   1.26254818E+02  6.96832560E+01  3.34715848E-01  1.12337341E+01
  25   25   7      Hf   72  --   1.27761415E+02  7.03921145E+01 -7.91948399E+00  1.13264180E+01
  26   26   7      Hf   72  --   1.27761415E+02  7.03921145E+01 -7.91948390E+00  1.13264180E+01
------------------------------------------------------------------------------------------------
  Sum                            3.43781563E+03  2.10257698E+03 -3.25537908E-09  3.29999999E+02
```

critic2 took 6.0 s, reading the grids included, with 16 threads (AMD EPYC).

The basins hold 330.000 of the cell's 330 valence electrons, and fill 509.43 of its 509.43 Å³. An atom's charge is the valence count that the calculation gives it, less the electrons N in its basin. Its radius is that of a sphere of the basin's volume.

| Site | Atoms | Fractional position | Valence | N | Charge (e) | Volume (Å³) | Radius (Å) |
| --- | --- | --- | --- | --- | --- | --- | --- |
| Hf1 | 4 | 0.750 0.896 0.555 | 12 | 11.613 | +0.387 | 20.04 | 1.69 |
| Hf2 | 8 | 0.563 0.211 0.204 | 12 | 11.234 | +0.766 | 18.71 | 1.65 |
| Hf3 | 4 | 0.065 0.799 0.402 | 12 | 11.326 | +0.674 | 18.93 | 1.65 |
| Ga | 2 | 0.250 0.461 0.079 | 13 | 14.078 | -1.078 | 21.53 | 1.73 |
| Mo1 | 4 | 0.250 0.120 0.107 | 14 | 15.083 | -1.083 | 20.54 | 1.70 |
| Mo2 | 2 | 0.250 0.112 0.776 | 14 | 15.356 | -1.356 | 21.73 | 1.73 |
| Mo3 | 2 | 0.000 0.000 0.000 | 14 | 14.585 | -0.585 | 17.59 | 1.61 |

For an error bar the charges were found again in r²SCAN with lighter settings: 500 eV, a 3×3×3 mesh, a grid of 120×120×120 points and no rVV10.

```
* Integrated atomic properties
# Integrable properties 1 to 4
# Id   cp   ncp   Name  Z   mult     Volume            Pop             Lap          electrons
  1    1    1      Ga   31  --   1.45205455E+02  3.11809819E+01  1.50337411E+01  1.40724121E+01
  2    2    1      Ga   31  --   1.45205455E+02  3.11809819E+01  1.50337410E+01  1.40724121E+01
  3    3    2      Mo   42  --   1.38247642E+02  4.37856572E+01 -9.68369314E+00  1.50740709E+01
  4    4    2      Mo   42  --   1.38247642E+02  4.37856572E+01 -9.68369308E+00  1.50740709E+01
  5    5    2      Mo   42  --   1.38253054E+02  4.37858445E+01 -5.93711860E+00  1.50742571E+01
  6    6    2      Mo   42  --   1.38253054E+02  4.37858445E+01 -5.93711869E+00  1.50742571E+01
  7    7    3      Mo   42  --   1.46387855E+02  4.19958304E+01  1.32749585E+01  1.53472915E+01
  8    8    3      Mo   42  --   1.46387855E+02  4.19958304E+01  1.32749586E+01  1.53472915E+01
  9    9    4      Mo   42  --   1.18468703E+02  2.16236833E+02  1.78136118E+02  1.45779506E+01
  10   10   4      Mo   42  --   1.18468703E+02  2.16236833E+02  1.78136119E+02  1.45779506E+01
  11   11   5      Hf   72  --   1.35545052E+02  6.97262003E+01  7.21368922E+00  1.16206111E+01
  12   12   5      Hf   72  --   1.35545052E+02  6.97262003E+01  7.21368882E+00  1.16206111E+01
  13   13   5      Hf   72  --   1.35543524E+02  6.97261697E+01  7.01952640E-01  1.16205809E+01
  14   14   5      Hf   72  --   1.35543524E+02  6.97261697E+01  7.01952660E-01  1.16205809E+01
  15   15   6      Hf   72  --   1.26363138E+02  6.55599081E+01 -1.14771886E+02  1.12376591E+01
  16   16   6      Hf   72  --   1.26363138E+02  6.55599081E+01 -1.14771886E+02  1.12376591E+01
  17   17   6      Hf   72  --   1.26366754E+02  6.55600142E+01 -5.06035663E+00  1.12377643E+01
  18   18   6      Hf   72  --   1.26363138E+02  6.55599081E+01 -1.14771886E+02  1.12376591E+01
  19   19   6      Hf   72  --   1.26366754E+02  6.55600142E+01 -5.06035664E+00  1.12377643E+01
  20   20   6      Hf   72  --   1.26363138E+02  6.55599081E+01 -1.14771886E+02  1.12376591E+01
  21   21   7      Hf   72  --   1.27898374E+02  7.42721449E+01  2.04624187E+01  1.13309902E+01
  22   22   6      Hf   72  --   1.26366754E+02  6.55600142E+01 -5.06035662E+00  1.12377643E+01
  23   23   7      Hf   72  --   1.27898374E+02  7.42721449E+01  2.04624184E+01  1.13309902E+01
  24   24   6      Hf   72  --   1.26366754E+02  6.55600142E+01 -5.06035660E+00  1.12377643E+01
  25   25   7      Hf   72  --   1.27898374E+02  7.42721449E+01  2.04624182E+01  1.13309902E+01
  26   26   7      Hf   72  --   1.27898374E+02  7.42721449E+01  2.04624184E+01  1.13309902E+01
------------------------------------------------------------------------------------------------
  Sum                            3.43781563E+03  1.85444330E+03 -3.08627790E-10  3.30000003E+02
```

critic2 took 7.1 s, reading the grids included, with 16 threads (AMD EPYC).

The error bar is the size of the change in each element's mean. It covers the settings, but neither the functional nor the choice of how to divide space.

| Element | First run (e) | Lighter settings (e) | ± |
| --- | --- | --- | --- |
| Hf | +0.648 | +0.643 | 0.005 |
| Ga | -1.078 | -1.072 | 0.005 |
| Mo | -1.027 | -1.018 | 0.009 |

Hirshfeld's rule divides space otherwise. It shares the density at each point among the atoms in proportion to their free, neutral densities, and usually gives smaller charges. Here it was applied to the smooth valence density of the first run.

```
* Integrated atomic properties
# Integrable properties 1 to 4
# Id   cp   ncp   Name  Z   mult     Volume            Pop             Lap          electrons
  1    1    1      Ga   31  --   1.06699726E+02  3.02938621E+01 -6.66329014E-01  1.30374576E+01
  2    2    1      Ga   31  --   1.06699726E+02  3.02938621E+01 -6.66329014E-01  1.30374576E+01
  3    3    2      Mo   42  --   1.11487160E+02  4.07267463E+01 -1.68703420E-01  1.39596847E+01
  4    4    2      Mo   42  --   1.11487160E+02  4.07267463E+01 -1.68703420E-01  1.39596847E+01
  5    5    2      Mo   42  --   1.11487160E+02  4.07267463E+01 -1.82035815E-01  1.39596847E+01
  6    6    2      Mo   42  --   1.11487160E+02  4.07267463E+01 -1.82035815E-01  1.39596847E+01
  7    7    3      Mo   42  --   1.10977659E+02  4.44267617E+01 -1.61903221E-01  1.39526230E+01
  8    8    3      Mo   42  --   1.10977659E+02  4.44267617E+01 -1.61903221E-01  1.39526230E+01
  9    9    4      Mo   42  --   1.05748844E+02  1.41777467E+02 -5.23994488E-01  1.39655948E+01
  10   10   4      Mo   42  --   1.05748844E+02  1.41777467E+02 -5.23994489E-01  1.39655948E+01
  11   11   5      Hf   72  --   1.44898368E+02  1.64739545E+02 -6.19040835E-01  1.20458796E+01
  12   12   5      Hf   72  --   1.44898368E+02  1.64739545E+02 -6.19040836E-01  1.20458796E+01
  13   13   5      Hf   72  --   1.44898368E+02  1.64739545E+02 -6.06956986E-01  1.20458796E+01
  14   14   5      Hf   72  --   1.44898368E+02  1.64739545E+02 -6.06956937E-01  1.20458796E+01
  15   15   6      Hf   72  --   1.47863450E+02  7.04329436E+01  4.92276469E-01  1.20019215E+01
  16   16   6      Hf   72  --   1.47863450E+02  7.04329436E+01  4.92276468E-01  1.20019215E+01
  17   17   6      Hf   72  --   1.47863450E+02  7.04329436E+01  4.89004962E-01  1.20019215E+01
  18   18   6      Hf   72  --   1.47863450E+02  7.04329436E+01  4.92276468E-01  1.20019215E+01
  19   19   6      Hf   72  --   1.47863450E+02  7.04329436E+01  4.89004962E-01  1.20019215E+01
  20   20   6      Hf   72  --   1.47863450E+02  7.04329436E+01  4.92276469E-01  1.20019215E+01
  21   21   7      Hf   72  --   1.45628367E+02  7.10630208E+01  4.83200442E-01  1.20127549E+01
  22   22   6      Hf   72  --   1.47863450E+02  7.04329436E+01  4.89004962E-01  1.20019215E+01
  23   23   7      Hf   72  --   1.45628367E+02  7.10630208E+01  4.83200442E-01  1.20127549E+01
  24   24   6      Hf   72  --   1.47863450E+02  7.04329436E+01  4.89004962E-01  1.20019215E+01
  25   25   7      Hf   72  --   1.45628367E+02  7.10630208E+01  4.83200442E-01  1.20127549E+01
  26   26   7      Hf   72  --   1.45628367E+02  7.10630208E+01  4.83200442E-01  1.20127549E+01
------------------------------------------------------------------------------------------------
  Sum                            3.43781563E+03  2.10257698E+03 -2.03878767E-08  3.29999999E+02
```

critic2 took 24.6 s, reading the grids included, with 16 threads (AMD EPYC).

| Element | Valence | Mean N | Hirshfeld charge (e) | Bader charge (e) |
| --- | --- | --- | --- | --- |
| Hf | 12 | 12.016 | -0.016 | +0.648 |
| Ga | 13 | 13.037 | -0.037 | -1.078 |
| Mo | 14 | 13.959 | +0.041 | -1.027 |

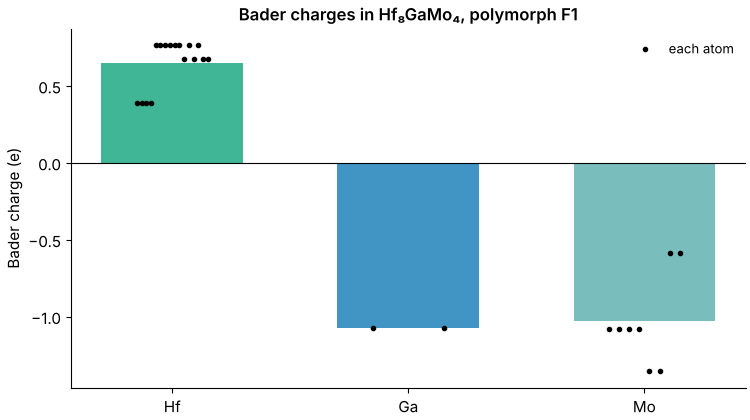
The Bader charge of each atom (dots) and each element's mean (bars).

Neighbours are pairs with no third atom in the sphere that they span, and within 1.2 times either atom's nearest distance, with each distance scaled by the two covalent radii. A contact with under a fifth of the density of the densest one between the same elements is left out, as is one whose line dips twice. Along each pair's straight line the density of all electrons was interpolated, and its least value found. That lies close to the bond critical point of an unbent bond. It is low where closed shells touch, and higher where electrons are shared. Its place divides the distance into two radii.

| Pair | Distance (Å) | In the cell | Least density (e/Å³) | First radius (Å) | Second radius (Å) |
| --- | --- | --- | --- | --- | --- |
| Mo2–Mo3 | 2.642 | 4 | 0.421 | 1.32 | 1.32 |
| Mo1–Mo3 | 2.644 | 8 | 0.422 | 1.32 | 1.32 |
| Mo1–Mo2 | 2.833 | 4 | 0.329 | 1.42 | 1.42 |
| Mo1–Mo1 | 2.906 | 2 | 0.310 | 1.45 | 1.45 |
| Ga–Mo1 | 2.753 | 4 | 0.281 | 1.38 | 1.38 |
| Hf1–Mo1 | 2.797 | 4 | 0.317 | 1.37 | 1.43 |
| Hf1–Mo2 | 2.833 | 4 | 0.297 | 1.39 | 1.44 |
| Hf3–Mo2 | 2.912 | 4 | 0.279 | 1.40 | 1.51 |
| Hf2–Mo1 | 2.924 | 8 | 0.282 | 1.40 | 1.52 |
| Hf2–Mo1 | 2.994 | 8 | 0.253 | 1.44 | 1.56 |
| Hf3–Mo3 | 3.001 | 4 | 0.244 | 1.44 | 1.56 |
| Hf3–Mo1 | 3.024 | 8 | 0.243 | 1.45 | 1.57 |
| Hf2–Mo2 | 3.050 | 8 | 0.238 | 1.46 | 1.59 |
| Hf2–Mo3 | 3.064 | 8 | 0.231 | 1.47 | 1.59 |
| Hf1–Hf1 | 2.921 | 2 | 0.234 | 1.46 | 1.46 |
| Hf3–Hf3 | 3.054 | 2 | 0.187 | 1.53 | 1.53 |
| Hf2–Hf2 | 3.096 | 4 | 0.182 | 1.55 | 1.55 |
| Hf1–Hf2 | 3.135 | 8 | 0.190 | 1.57 | 1.57 |
| Hf2–Hf2 | 3.148 | 4 | 0.172 | 1.57 | 1.57 |
| Hf1–Hf3 | 3.151 | 8 | 0.193 | 1.58 | 1.58 |
| Hf2–Hf2 | 3.165 | 4 | 0.183 | 1.58 | 1.58 |
| Hf2–Hf3 | 3.182 | 8 | 0.183 | 1.59 | 1.59 |
| Hf1–Hf3 | 3.189 | 8 | 0.186 | 1.59 | 1.59 |
| Hf1–Hf2 | 3.226 | 8 | 0.183 | 1.58 | 1.65 |
| Hf2–Hf3 | 3.296 | 8 | 0.161 | 1.65 | 1.65 |
| Hf2–Ga | 3.030 | 8 | 0.193 | 1.45 | 1.58 |
| Hf1–Ga | 3.060 | 4 | 0.188 | 1.47 | 1.59 |
| Hf2–Ga | 3.160 | 8 | 0.166 | 1.52 | 1.64 |

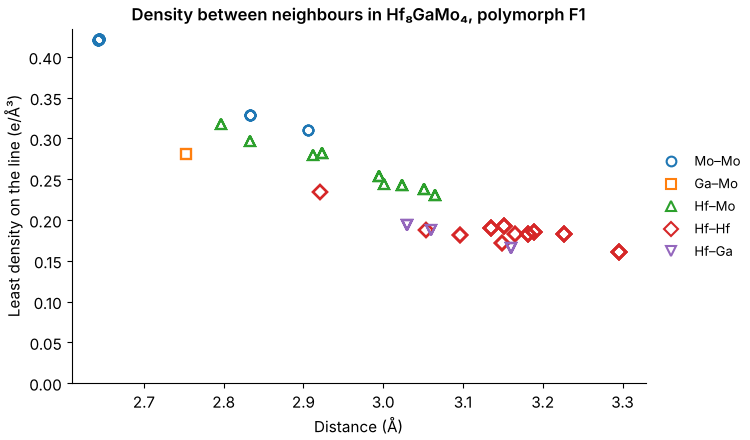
The least electron density on the straight line between each pair of neighbours, against their distance.

This is the density in e/Å³ along the densest contact of each pair of elements, against the share of the way from the first atom to the second.

| Share | Mo–Mo, 2.64 Å | Ga–Mo, 2.75 Å | Hf–Mo, 2.80 Å | Hf–Hf, 2.92 Å | Hf–Ga, 3.03 Å |
| --- | --- | --- | --- | --- | --- |
| 0.15 | 11.6 | 16.7 | 22.2 | 18.6 | 16.1 |
| 0.20 | 6.29 | 4.58 | 7.62 | 6.54 | 5.69 |
| 0.25 | 3.51 | 1.51 | 3.29 | 2.73 | 2.27 |
| 0.30 | 1.79 | 0.695 | 1.46 | 1.17 | 0.916 |
| 0.35 | 0.958 | 0.441 | 0.709 | 0.555 | 0.416 |
| 0.40 | 0.592 | 0.339 | 0.426 | 0.33 | 0.247 |
| 0.45 | 0.453 | 0.295 | 0.332 | 0.252 | 0.199 |
| 0.50 | 0.422 | 0.281 | 0.319 | 0.234 | 0.195 |
| 0.55 | 0.464 | 0.303 | 0.355 | 0.252 | 0.213 |
| 0.60 | 0.614 | 0.398 | 0.46 | 0.33 | 0.25 |
| 0.65 | 0.99 | 0.672 | 0.726 | 0.555 | 0.321 |
| 0.70 | 1.83 | 1.36 | 1.37 | 1.17 | 0.483 |
| 0.75 | 3.56 | 2.9 | 2.82 | 2.73 | 0.961 |
| 0.80 | 6.33 | 5.63 | 5.45 | 6.54 | 2.83 |
| 0.85 | 11.6 | 10.2 | 9.81 | 18.6 | 11.3 |

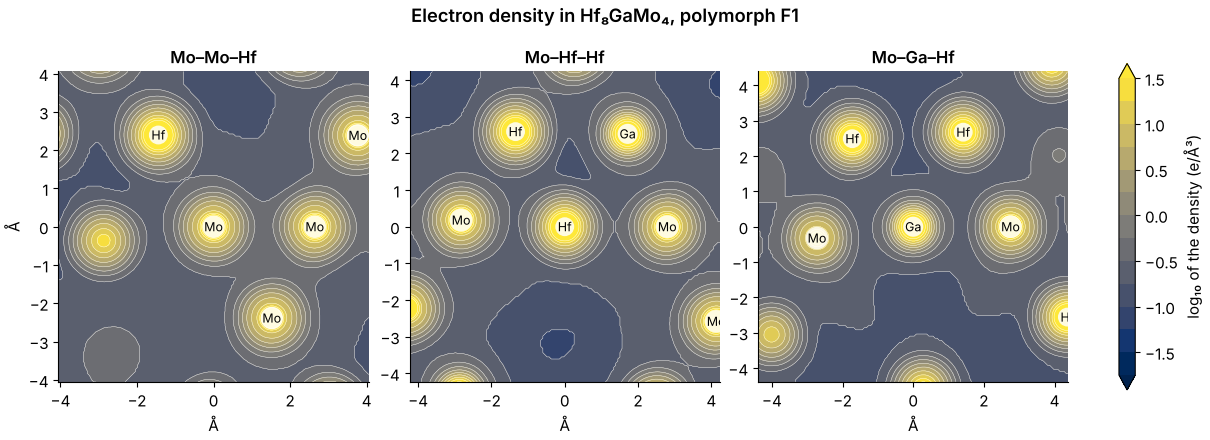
The density of all electrons in planes through Mo–Mo–Hf, Mo–Hf–Hf and Mo–Ga–Hf, with contours a quarter of a decade apart. Atoms within 0.35 Å of a plane are labelled.

The electron localisation function, ELF, is near 1 where electrons pair, 0.5 in a uniform gas, and near 0 between closed shells. It was found from the smooth valence orbitals on a grid of 50×50×54 points, so it is only qualitative near a nucleus, and means nothing inside the cores. These are its values along the same lines.

| Share | Mo–Mo | Ga–Mo | Hf–Mo | Hf–Hf | Hf–Ga |
| --- | --- | --- | --- | --- | --- |
| 0.25 | 0.77 | 0.20 | 0.78 | 0.76 | 0.73 |
| 0.30 | 0.61 | 0.21 | 0.55 | 0.50 | 0.41 |
| 0.35 | 0.39 | 0.26 | 0.28 | 0.24 | 0.16 |
| 0.40 | 0.26 | 0.36 | 0.18 | 0.15 | 0.10 |
| 0.45 | 0.24 | 0.38 | 0.20 | 0.18 | 0.17 |
| 0.50 | 0.25 | 0.26 | 0.24 | 0.21 | 0.32 |
| 0.55 | 0.26 | 0.16 | 0.24 | 0.18 | 0.43 |
| 0.60 | 0.29 | 0.13 | 0.23 | 0.15 | 0.44 |
| 0.65 | 0.42 | 0.24 | 0.30 | 0.24 | 0.31 |
| 0.70 | 0.63 | 0.48 | 0.51 | 0.49 | 0.21 |
| 0.75 | 0.78 | 0.71 | 0.71 | 0.76 | 0.20 |

| Pair | Mean ELF where the density is least |
| --- | --- |
| Mo–Mo | 0.27 |
| Ga–Mo | 0.26 |
| Hf–Mo | 0.27 |
| Hf–Hf | 0.27 |
| Hf–Ga | 0.25 |

Its maxima above 0.6 that lie over 0.45 Å from every nucleus mark bonding pairs, lone pairs, or the closed outer shell of an anion or a cation. One this close to a heavy atom can lie inside its core. In a void with almost no density the function is unreliable. This is the highest beside each site.

| Nearest site | ELF | Fractional position | Distance (Å) | Next nearest | Its distance (Å) |
| --- | --- | --- | --- | --- | --- |
| Hf2 | 0.87 | 0.060 0.860 0.778 | 0.53 | Mo2 | 2.63 |
| Hf3 | 0.87 | 0.560 0.160 0.667 | 0.51 | Mo3 | 2.50 |
| Hf1 | 0.87 | 0.740 0.580 0.593 | 0.51 | Hf1 | 2.52 |
| Mo3 | 0.83 | 0.460 0.040 0.019 | 0.55 | Mo1 | 2.12 |
| Mo1 | 0.82 | 0.260 0.780 0.167 | 0.54 | Hf3 | 2.53 |
| Mo2 | 0.81 | 0.740 0.960 0.185 | 0.53 | Mo1 | 2.37 |

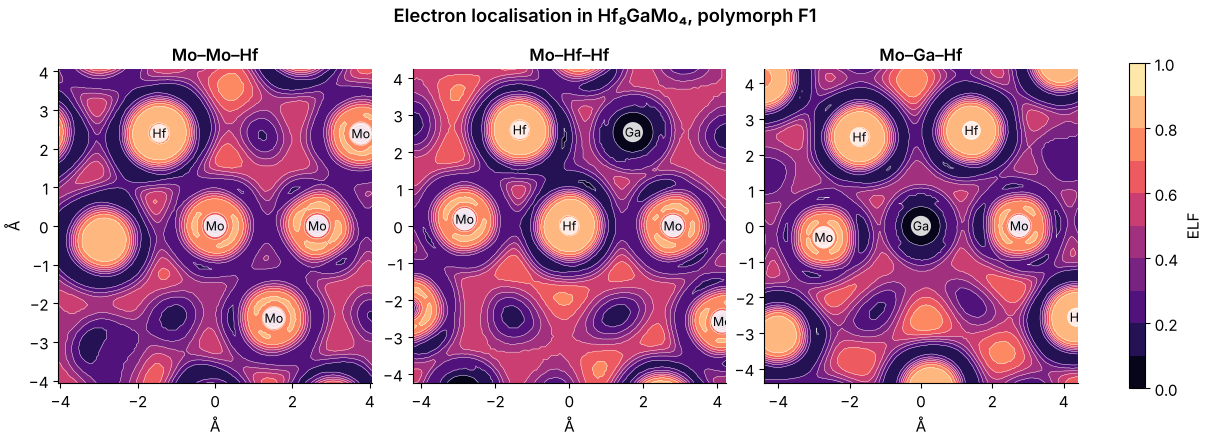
The electron localisation function of the valence electrons in planes through Mo–Mo–Hf, Mo–Hf–Hf and Mo–Ga–Hf. Atoms within 0.35 Å of a plane are labelled, and values inside their cores mean nothing. Any specks or ragged edges where the density is low are numerical noise.

VASP averages an electron's electrostatic energy in the smooth density over a small sphere round each nucleus. Between atoms of one element, a lower energy tends to bind the core electrons more tightly. It isn't a core level, which also feels exchange and correlation, and the true shape of the atom's own shells inside its sphere. So calculated core levels can split by more or less. These are VASP's values in eV, with the atoms in order of atomic number.

```
 average (electrostatic) potential at core
       1-111.1469       2-111.1469       3-103.1853       4-103.1853       5-103.1853
       6-103.1853       7-103.1995       8-103.1995       9-103.3505      10-103.3505
      11 -88.7584      12 -88.7584      13 -88.7584      14 -88.7584      15 -89.0592
      16 -89.0592      17 -89.0592      18 -89.0592      19 -89.0592      20 -89.0592
      21 -88.9071      22 -89.0592      23 -88.9071      24 -89.0592      25 -88.9071
      26 -88.9071
```

| Site | Energy at the core (eV) | Below the element's mean (eV) | Madelung potential of the Bader charges (V) |
| --- | --- | --- | --- |
| Hf1 | -88.758 | -0.19 | +0.06 |
| Hf2 | -89.059 | +0.11 | -5.71 |
| Hf3 | -88.907 | -0.04 | -2.88 |
| Ga | -111.147 | 0.00 | +7.58 |
| Mo1 | -103.185 | -0.04 | +2.93 |
| Mo2 | -103.200 | -0.03 | +6.25 |
| Mo3 | -103.350 | +0.12 | -4.80 |

The Madelung potentials are Ewald sums over point charges at the other nuclei. A higher one binds electrons more tightly, but it leaves out the atom's own charge and the shapes of its neighbours, so it need not follow small shifts. Their energy, E = ½ Σ qV, is -1.60 eV per atom with the Bader charges.

## Vibrations at the zone centre, in DFT: polymorph F1 of Hf8GaMo4

The state of this polymorph that was run is F1-1.

### The relaxed cell

Frequencies are curvatures of the energy at its minimum, and a low one moves a lot with a small error in the structure. So the cell and the atoms were relaxed again with the settings that give the forces: r²SCAN+rVV10 in our DFT code, with projector-augmented waves up to 500 eV and a mesh of 5×5×5 k-points through Γ. All the runs here are without spin polarisation or spin–orbit coupling, so what follows holds for the unpolarised crystal only. Our DFT code's steps follow, between which the energy can also shift slightly as the basis follows the cell. The aim was forces under 0.004 eV/Å and stresses under 0.01 GPa.

| Step | Energy above the lowest (meV/atom) | Largest force component (eV/Å) | Pressure (GPa) |
| --- | --- | --- | --- |
| 1 | 0.170 | 0.0649 | 0.145 |
| 2 | 0.007 | 0.0166 | 0.016 |
| 3 | 0.005 | 0.0123 | -0.020 |
| 4 | 0.003 | 0.0010 | 0.004 |
| 5 | 0.000 | 0.0010 | 0.004 |

The volume went from 19.594 to 19.607 Å³ per atom. The total energy at rest is -11499.8152 eV per atom, which compares only with runs of the same build and settings. The space group is Cmcm and the point group mmm. The primitive cell that it returned, averaged over that symmetry, has these vectors, as rows in Å. They fix the Cartesian axes x, y and z of every tensor below:

```
 0.0000   0.0000  -8.2457
-8.4054   0.0000   0.0000
-4.2027   7.3552   0.0000
```

The conventional cell, to whose axes a, b and c the modes' labels refer, is:

```
 8.4054   0.0000   0.0000
 0.0000  14.7105   0.0000
 0.0000   0.0000   8.2457
```

| Atom | Fractional coordinates in the primitive cell |
| --- | --- |
| Ga1 | 0.75000 0.46039 0.07922 |
| Ga2 | 0.25000 0.53961 0.92078 |
| Mo1 | 0.75000 0.11950 0.10622 |
| Mo2 | 0.25000 0.88050 0.89378 |
| Mo3 | 0.75000 0.77428 0.10622 |
| Mo4 | 0.25000 0.22572 0.89378 |
| Mo5 | 0.75000 0.11210 0.77579 |
| Mo6 | 0.25000 0.88790 0.22421 |
| Mo7 | 0.50000 0.00000 0.00000 |
| Mo8 | 0.00000 0.00000 0.00000 |
| Hf1 | 0.25000 0.89689 0.55433 |
| Hf2 | 0.75000 0.10311 0.44567 |
| Hf3 | 0.25000 0.54878 0.55433 |
| Hf4 | 0.75000 0.45122 0.44567 |
| Hf5 | 0.06262 0.21075 0.20406 |
| Hf6 | 0.93738 0.78925 0.79594 |
| Hf7 | 0.06262 0.58519 0.20406 |
| Hf8 | 0.56262 0.78925 0.79594 |
| Hf9 | 0.93738 0.41481 0.79594 |
| Hf10 | 0.43738 0.21075 0.20406 |
| Hf11 | 0.56508 0.79875 0.40249 |
| Hf12 | 0.56262 0.41481 0.79594 |
| Hf13 | 0.43492 0.20125 0.59751 |
| Hf14 | 0.43738 0.58519 0.20406 |
| Hf15 | 0.06508 0.20125 0.59751 |
| Hf16 | 0.93492 0.79875 0.40249 |

On the 5×5×5 k-mesh, r²SCAN+rVV10 gives this structure no gap. The levels are filled as a metal's, with a Gaussian smearing of 0.1 eV, and the frequencies can depend on both that width and the mesh. The response to an electric field wasn't calculated, as that is done here only for gaps above 0.3 eV.

### Displaced cells and force constants

Each atom that symmetry doesn't relate to an earlier one was moved by 0.015 Å, in as many directions as its site's symmetry needs, and in both senses unless symmetry turns one into the other. That takes 24 cells, where there would be 156 without symmetry. Our DFT code returned these energies in eV (at zero smearing) and forces along x, y and z in eV/Å, with the shifts in Å:

```
at rest; energy -298995.194021
Ga1 0.00000 -0.00054 0.00000
Ga2 0.00000 0.00054 0.00000
Mo1 -0.00009 -0.00012 0.00000
Mo2 0.00009 0.00012 0.00000
Mo3 0.00009 -0.00012 0.00000
Mo4 -0.00009 0.00012 0.00000
Mo5 0.00000 -0.00052 0.00000
Mo6 0.00000 0.00052 0.00000
Mo7 0.00000 0.00000 0.00000
Mo8 0.00000 0.00000 0.00000
Hf1 0.00098 0.00017 0.00000
Hf2 -0.00098 -0.00017 0.00000
Hf3 -0.00098 0.00017 0.00000
Hf4 0.00098 -0.00017 0.00000
Hf5 0.00062 0.00028 -0.00010
Hf6 -0.00062 -0.00028 0.00010
Hf7 -0.00062 0.00028 -0.00010
Hf8 -0.00062 -0.00028 -0.00010
Hf9 0.00062 -0.00028 0.00010
Hf10 0.00062 0.00028 0.00010
Hf11 0.00000 -0.00031 -0.00016
Hf12 0.00062 -0.00028 -0.00010
Hf13 0.00000 0.00031 0.00016
Hf14 -0.00062 0.00028 0.00010
Hf15 0.00000 0.00031 -0.00016
Hf16 0.00000 -0.00031 0.00016

Ga1 moved by -0.00533 0.00933 -0.01046; energy -298995.193461
Ga1 0.04330 -0.05012 0.04210
Ga2 -0.00019 0.00173 -0.00496
Mo1 -0.01325 -0.00038 -0.00210
Mo2 0.00064 0.00039 -0.00047
Mo3 -0.01191 -0.00034 -0.00207
Mo4 -0.00085 -0.00067 -0.00046
Mo5 -0.00002 0.00029 0.00213
Mo6 0.00097 0.00112 -0.00050
Mo7 -0.00107 -0.00086 0.00032
Mo8 -0.00107 0.00018 -0.00074
Hf1 0.00055 -0.00097 -0.00056
Hf2 0.00309 0.00675 0.00076
Hf3 -0.00138 0.00108 -0.00057
Hf4 -0.00511 0.01197 0.00079
Hf5 0.00437 0.00254 -0.00596
Hf6 -0.00454 -0.00156 -0.00380
Hf7 -0.00645 0.00334 -0.00852
Hf8 0.00086 0.00734 -0.00240
Hf9 0.00003 0.00388 0.00041
Hf10 -0.00258 -0.00193 -0.00396
Hf11 -0.00038 -0.00007 0.00083
Hf12 -0.00516 0.01248 -0.00644
Hf13 -0.00008 0.00037 -0.00033
Hf14 0.00069 -0.00129 -0.00174
Hf15 -0.00007 0.00429 -0.00198
Hf16 -0.00039 0.00046 0.00022

Ga1 moved by 0.00533 -0.00933 0.01046; energy -298995.193446
Ga1 -0.04326 0.04912 -0.04236
Ga2 0.00019 -0.00067 0.00500
Mo1 0.01317 0.00026 0.00203
Mo2 -0.00047 -0.00017 0.00048
Mo3 0.01185 0.00014 0.00206
Mo4 0.00070 0.00090 0.00050
Mo5 0.00005 -0.00138 -0.00217
Mo6 -0.00096 -0.00006 0.00051
Mo7 0.00106 0.00086 -0.00032
Mo8 0.00106 -0.00020 0.00075
Hf1 0.00141 0.00134 0.00057
Hf2 -0.00494 -0.00704 -0.00069
Hf3 -0.00058 -0.00073 0.00057
Hf4 0.00674 -0.01177 -0.00066
Hf5 -0.00296 -0.00200 0.00558
Hf6 0.00331 0.00109 0.00406
Hf7 0.00478 -0.00262 0.00768
Hf8 -0.00231 -0.00814 0.00237
Hf9 0.00123 -0.00438 -0.00026
Hf10 0.00394 0.00260 0.00433
Hf11 0.00037 -0.00057 -0.00113
Hf12 0.00706 -0.01392 0.00687
Hf13 0.00007 0.00023 0.00062
Hf14 -0.00194 0.00183 0.00189
Hf15 0.00008 -0.00366 0.00165
Hf16 0.00037 -0.00107 0.00011

Mo1 moved by -0.01071 0.00000 -0.01050; energy -298995.192417
Ga1 -0.02595 0.00013 -0.00197
Ga2 -0.00021 -0.00024 -0.00050
Mo1 0.15873 -0.01373 0.12929
Mo2 0.00323 -0.00302 0.00730
Mo3 -0.03115 -0.00094 -0.01011
Mo4 0.00492 -0.00118 -0.01043
Mo5 -0.01629 0.02185 -0.00529
Mo6 0.00172 -0.00016 -0.01147
Mo7 -0.03168 0.00993 -0.03801
Mo8 0.00084 -0.00008 -0.00324
Hf1 0.00022 0.00204 -0.00401
Hf2 -0.00792 0.00221 -0.00289
Hf3 -0.00019 -0.00086 0.00154
Hf4 -0.00111 0.00015 0.00371
Hf5 -0.01962 0.00627 -0.01818
Hf6 -0.00267 -0.00033 -0.00180
Hf7 -0.00452 0.00326 0.00075
Hf8 -0.00306 -0.00087 0.00442
Hf9 -0.01190 -0.00505 -0.00929
Hf10 0.00445 -0.00418 -0.01104
Hf11 -0.00930 -0.01751 -0.00988
Hf12 -0.00091 0.00093 -0.00647
Hf13 0.00199 0.00439 -0.00042
Hf14 -0.00332 -0.00012 0.00147
Hf15 -0.00211 0.00183 0.00161
Hf16 -0.00421 -0.00471 -0.00509

Mo1 moved by 0.01071 0.00000 0.01050; energy -298995.192567
Ga1 0.02444 -0.00140 0.00217
Ga2 0.00023 0.00129 0.00046
Mo1 -0.15944 0.01411 -0.12958
Mo2 -0.00291 0.00313 -0.00730
Mo3 0.03210 0.00082 0.00950
Mo4 -0.00516 0.00140 0.01083
Mo5 0.01663 -0.02407 0.00497
Mo6 -0.00155 0.00116 0.01177
Mo7 0.03316 -0.01081 0.03975
Mo8 -0.00033 -0.00010 0.00276
Hf1 0.00171 -0.00182 0.00395
Hf2 0.00578 -0.00212 0.00299
Hf3 -0.00177 0.00123 -0.00143
Hf4 0.00310 -0.00037 -0.00371
Hf5 0.02018 -0.00522 0.01655
Hf6 0.00131 -0.00027 0.00203
Hf7 0.00320 -0.00275 -0.00104
Hf8 0.00175 0.00032 -0.00466
Hf9 0.01281 0.00420 0.00919
Hf10 -0.00347 0.00488 0.01179
Hf11 0.00952 0.01790 0.00983
Hf12 0.00208 -0.00168 0.00641
Hf13 -0.00204 -0.00382 0.00067
Hf14 0.00215 0.00065 -0.00121
Hf15 0.00203 -0.00113 -0.00190
Hf16 0.00450 0.00449 0.00521

Mo1 moved by -0.00744 0.01302 0.00000; energy -298995.192352
Ga1 -0.01775 -0.00054 0.00000
Ga2 -0.00147 -0.00033 0.00000
Mo1 0.12713 -0.16730 0.00000
Mo2 0.00599 0.00075 0.00000
Mo3 -0.02265 0.00320 0.00000
Mo4 0.00178 -0.00450 0.00000
Mo5 -0.03200 0.05496 0.00000
Mo6 0.00334 -0.00135 0.00000
Mo7 -0.01694 0.00983 -0.02566
Mo8 -0.01694 0.00983 0.02566
Hf1 -0.00077 0.00149 0.00000
Hf2 -0.01862 0.01923 0.00000
Hf3 0.00222 -0.00073 0.00000
Hf4 0.00097 0.00579 0.00000
Hf5 -0.00797 0.00949 -0.00334
Hf6 -0.00152 0.00160 -0.00501
Hf7 -0.00415 -0.00077 -0.00003
Hf8 -0.00152 0.00160 0.00501
Hf9 0.00862 0.01708 0.00479
Hf10 -0.00797 0.00949 0.00334
Hf11 -0.00021 0.00539 0.00302
Hf12 0.00862 0.01708 -0.00479
Hf13 -0.00192 0.00205 0.00055
Hf14 -0.00415 -0.00077 0.00003
Hf15 -0.00192 0.00205 -0.00055
Hf16 -0.00021 0.00539 -0.00302

Mo1 moved by 0.00744 -0.01302 0.00000; energy -298995.192564
Ga1 0.01707 -0.00081 0.00000
Ga2 0.00144 0.00143 0.00000
Mo1 -0.12781 0.16684 0.00000
Mo2 -0.00575 -0.00043 0.00000
Mo3 0.02345 -0.00285 0.00000
Mo4 -0.00209 0.00481 0.00000
Mo5 0.03265 -0.05731 0.00000
Mo6 -0.00339 0.00268 0.00000
Mo7 0.01782 -0.01027 0.02693
Mo8 0.01782 -0.01027 -0.02693
Hf1 0.00267 -0.00128 0.00000
Hf2 0.01563 -0.01773 0.00000
Hf3 -0.00406 0.00106 0.00000
Hf4 0.00086 -0.00655 0.00000
Hf5 0.00902 -0.00895 0.00240
Hf6 0.00025 -0.00197 0.00513
Hf7 0.00290 0.00129 -0.00015
Hf8 0.00025 -0.00197 -0.00513
Hf9 -0.00786 -0.01796 -0.00492
Hf10 0.00902 -0.00895 -0.00240
Hf11 0.00058 -0.00561 -0.00304
Hf12 -0.00786 -0.01796 0.00492
Hf13 0.00196 -0.00146 -0.00005
Hf14 0.00290 0.00129 0.00015
Hf15 0.00196 -0.00146 0.00005
Hf16 0.00058 -0.00561 0.00304

Mo5 moved by -0.00533 0.00933 -0.01046; energy -298995.192513
Ga1 -0.00006 0.00029 0.00217
Ga2 0.00097 0.00113 -0.00050
Mo1 -0.02869 0.03763 -0.00484
Mo2 0.00162 -0.00194 -0.01178
Mo3 0.01223 0.02041 -0.00486
Mo4 0.00000 -0.00002 -0.01179
Mo5 0.06290 -0.12907 0.13136
Mo6 -0.00123 0.00029 0.00859
Mo7 -0.00054 -0.00576 -0.00263
Mo8 -0.00050 0.03122 -0.04698
Hf1 -0.00083 0.00078 -0.00268
Hf2 -0.00964 0.01205 -0.00355
Hf3 0.00098 0.00037 -0.00268
Hf4 0.00131 0.00560 -0.00348
Hf5 -0.00238 0.00018 0.00005
Hf6 0.00406 0.00235 -0.00532
Hf7 0.00351 -0.00007 -0.00071
Hf8 -0.00968 0.00632 -0.00690
Hf9 -0.02040 -0.00081 -0.01042
Hf10 -0.00033 0.00143 0.00216
Hf11 -0.00159 -0.00045 -0.00056
Hf12 -0.00632 0.00326 -0.00187
Hf13 -0.00266 0.01934 -0.02033
Hf14 0.00148 0.00119 0.00291
Hf15 -0.00263 -0.00773 -0.01015
Hf16 -0.00158 0.00201 0.00481

Mo5 moved by 0.00533 -0.00933 0.01046; energy -298995.192625
Ga1 0.00001 -0.00138 -0.00213
Ga2 -0.00096 -0.00004 0.00052
Mo1 0.02773 -0.03704 0.00537
Mo2 -0.00115 0.00212 0.01137
Mo3 -0.01140 -0.02006 0.00535
Mo4 -0.00048 0.00038 0.01135
Mo5 -0.06280 0.12781 -0.13073
Mo6 0.00123 0.00077 -0.00854
Mo7 0.00051 0.00617 0.00291
Mo8 0.00055 -0.02959 0.04548
Hf1 0.00271 -0.00033 0.00269
Hf2 0.00839 -0.01359 0.00330
Hf3 -0.00279 0.00007 0.00270
Hf4 0.00031 -0.00663 0.00337
Hf5 0.00365 0.00033 -0.00035
Hf6 -0.00498 -0.00283 0.00531
Hf7 -0.00477 0.00060 0.00047
Hf8 0.00887 -0.00672 0.00691
Hf9 0.02077 0.00006 0.01024
Hf10 0.00161 -0.00111 -0.00186
Hf11 0.00162 -0.00016 0.00014
Hf12 0.00726 -0.00374 0.00191
Hf13 0.00259 -0.01953 0.02225
Hf14 -0.00271 -0.00083 -0.00269
Hf15 0.00263 0.00799 0.00907
Hf16 0.00163 -0.00271 -0.00441

Mo7 moved by -0.00744 0.01302 0.00000; energy -298995.192306
Ga1 -0.00150 -0.00098 0.00066
Ga2 -0.00148 0.00004 0.00065
Mo1 -0.01791 0.01006 -0.01882
Mo2 -0.01681 0.01005 -0.01740
Mo3 -0.00450 0.00274 0.00504
Mo4 -0.00500 0.00293 0.00549
Mo5 -0.00077 0.01610 0.02204
Mo6 -0.00068 0.01797 0.02322
Mo7 0.11145 -0.19951 -0.00232
Mo8 -0.00078 -0.00263 -0.00264
Hf1 -0.00658 0.01292 -0.00086
Hf2 -0.00853 0.01252 -0.00091
Hf3 0.00276 0.00519 -0.00039
Hf4 0.00466 0.00468 -0.00034
Hf5 0.00114 0.00047 0.00062
Hf6 -0.00019 0.00008 0.00065
Hf7 -0.00073 -0.00208 -0.00113
Hf8 -0.02454 0.01472 0.00106
Hf9 0.00050 -0.00253 -0.00111
Hf10 -0.02452 0.01559 0.00152
Hf11 -0.00117 0.03934 -0.00279
Hf12 -0.00172 0.00237 -0.00152
Hf13 -0.00152 0.03860 -0.00210
Hf14 -0.00274 0.00307 -0.00124
Hf15 0.00062 -0.00054 -0.00381
Hf16 0.00052 -0.00115 -0.00358

Mo7 moved by 0.00000 0.00000 -0.01500; energy -298995.192199
Ga1 0.00000 -0.00145 -0.00031
Ga2 0.00000 -0.00028 -0.00030
Mo1 -0.02594 0.01623 -0.03059
Mo2 -0.02430 0.01565 -0.02921
Mo3 0.02594 0.01623 -0.03059
Mo4 0.02430 0.01565 -0.02921
Mo5 0.00000 -0.03624 -0.03569
Mo6 0.00000 -0.03361 -0.03456
Mo7 0.00000 0.00267 0.24179
Mo8 0.00000 -0.00303 -0.04244
Hf1 0.00214 0.00154 0.00255
Hf2 0.00023 0.00118 0.00259
Hf3 -0.00214 0.00154 0.00255
Hf4 -0.00023 0.00118 0.00259
Hf5 0.00441 -0.00282 -0.00313
Hf6 0.00325 -0.00339 -0.00304
Hf7 -0.00441 -0.00282 -0.00313
Hf8 0.00473 -0.00299 -0.00172
Hf9 -0.00325 -0.00339 -0.00304
Hf10 0.00574 -0.00241 -0.00161
Hf11 0.00000 0.00675 0.00164
Hf12 -0.00473 -0.00299 -0.00172
Hf13 0.00000 0.00689 0.00182
Hf14 -0.00574 -0.00241 -0.00161
Hf15 0.00000 0.00642 -0.00195
Hf16 0.00000 0.00590 -0.00169

Hf1 moved by -0.01071 0.00000 -0.01050; energy -298995.192878
Ga1 -0.00082 -0.00051 -0.00058
Ga2 -0.00189 -0.00516 0.00070
Mo1 -0.00090 0.00088 -0.00402
Mo2 -0.00665 0.01027 -0.00283
Mo3 0.00091 0.00199 0.00147
Mo4 -0.00221 0.00136 0.00374
Mo5 0.00011 0.00158 -0.00272
Mo6 -0.00852 0.00593 -0.00347
Mo7 -0.00314 0.00517 0.00265
Mo8 -0.00237 0.00411 0.00094
Hf1 0.12620 -0.02392 0.08066
Hf2 0.00114 0.00001 0.00802
Hf3 -0.04752 -0.00280 0.00109
Hf4 0.00112 -0.00066 0.00110
Hf5 -0.00050 0.00036 -0.00414
Hf6 -0.00202 -0.01061 -0.01879
Hf7 0.00005 0.00143 0.00022
Hf8 -0.00409 0.01440 -0.02203
Hf9 0.00407 0.00210 0.00383
Hf10 -0.00979 -0.01417 -0.00662
Hf11 0.00260 -0.00355 -0.00641
Hf12 0.00182 0.00163 0.00097
Hf13 -0.02844 0.00018 -0.01194
Hf14 -0.00158 0.00372 0.00095
Hf15 -0.00587 0.00027 -0.00096
Hf16 -0.01169 0.00598 -0.02183

Hf1 moved by 0.01071 0.00000 0.01050; energy -298995.192971
Ga1 0.00085 -0.00054 0.00056
Ga2 0.00195 0.00624 -0.00075
Mo1 0.00059 -0.00110 0.00394
Mo2 0.00704 -0.01005 0.00306
Mo3 -0.00068 -0.00228 -0.00151
Mo4 0.00199 -0.00113 -0.00368
Mo5 -0.00014 -0.00261 0.00268
Mo6 0.00858 -0.00499 0.00341
Mo7 0.00311 -0.00511 -0.00264
Mo8 0.00242 -0.00415 -0.00096
Hf1 -0.12448 0.02423 -0.08055
Hf2 -0.00302 -0.00039 -0.00781
Hf3 0.04661 0.00338 -0.00143
Hf4 0.00077 0.00032 -0.00108
Hf5 0.00183 0.00025 0.00402
Hf6 0.00072 0.01019 0.01913
Hf7 -0.00123 -0.00094 -0.00038
Hf8 0.00291 -0.01461 0.02138
Hf9 -0.00285 -0.00264 -0.00364
Hf10 0.01096 0.01439 0.00659
Hf11 -0.00270 0.00301 0.00602
Hf12 -0.00055 -0.00212 -0.00113
Hf13 0.02711 0.00051 0.01145
Hf14 0.00032 -0.00330 -0.00076
Hf15 0.00571 0.00038 0.00082
Hf16 0.01217 -0.00696 0.02327

Hf1 moved by -0.00744 0.01302 0.00000; energy -298995.192600
Ga1 0.00194 -0.00072 0.00000
Ga2 0.00488 0.00981 0.00000
Mo1 -0.00294 0.00058 0.00000
Mo2 -0.00796 0.02533 0.00000
Mo3 -0.00066 0.00120 0.00000
Mo4 -0.00133 0.00695 0.00000
Mo5 -0.00048 0.00147 0.00000
Mo6 -0.01347 0.01645 0.00000
Mo7 -0.00873 0.01201 -0.00068
Mo8 -0.00873 0.01201 0.00068
Hf1 0.11742 -0.13927 0.00000
Hf2 0.00019 -0.00148 0.00000
Hf3 -0.03728 -0.00411 0.00000
Hf4 0.00046 -0.00090 0.00000
Hf5 0.00310 0.00596 -0.00443
Hf6 -0.00149 0.01024 0.01973
Hf7 -0.00153 0.00657 -0.00035
Hf8 -0.00149 0.01024 -0.01973
Hf9 0.00002 0.00178 -0.00002
Hf10 0.00310 0.00596 0.00443
Hf11 -0.00726 0.00529 0.01401
Hf12 0.00002 0.00178 0.00002
Hf13 -0.01451 0.00047 -0.00660
Hf14 -0.00153 0.00657 0.00035
Hf15 -0.01451 0.00047 0.00660
Hf16 -0.00726 0.00529 -0.01401

Hf1 moved by 0.00744 -0.01302 0.00000; energy -298995.192757
Ga1 -0.00194 -0.00039 0.00000
Ga2 -0.00460 -0.00845 0.00000
Mo1 0.00279 -0.00087 0.00000
Mo2 0.00685 -0.02275 0.00000
Mo3 0.00078 -0.00142 0.00000
Mo4 0.00096 -0.00676 0.00000
Mo5 0.00036 -0.00242 0.00000
Mo6 0.01482 -0.01760 0.00000
Mo7 0.00874 -0.01208 0.00051
Mo8 0.00874 -0.01208 -0.00051
Hf1 -0.11536 0.13908 0.00000
Hf2 -0.00222 0.00112 0.00000
Hf3 0.03565 0.00500 0.00000
Hf4 0.00140 0.00056 0.00000
Hf5 -0.00201 -0.00558 0.00434
Hf6 0.00029 -0.01067 -0.01915
Hf7 0.00036 -0.00601 0.00018
Hf8 0.00029 -0.01067 0.01915
Hf9 0.00128 -0.00228 0.00025
Hf10 -0.00201 -0.00558 -0.00434
Hf11 0.00746 -0.00595 -0.01489
Hf12 0.00128 -0.00228 -0.00025
Hf13 0.01413 0.00002 0.00678
Hf14 0.00036 -0.00601 -0.00018
Hf15 0.01413 0.00002 -0.00678
Hf16 0.00746 -0.00595 0.01489

Hf5 moved by 0.00000 0.00000 -0.01500; energy -298995.193135
Ga1 0.00307 0.00256 -0.00688
Ga2 -0.00611 -0.00180 -0.00462
Mo1 -0.00402 0.00065 -0.01998
Mo2 -0.00431 0.00335 0.00191
Mo3 0.00042 -0.00034 0.00157
Mo4 0.00186 -0.00672 -0.01118
Mo5 0.00111 0.00151 0.00153
Mo6 0.00717 0.00330 -0.00877
Mo7 0.00184 0.00022 -0.00313
Mo8 -0.00265 -0.00007 -0.00167
Hf1 0.00275 0.00631 -0.00767
Hf2 0.00087 -0.02106 -0.02860
Hf3 -0.00059 0.00024 0.00085
Hf4 -0.00091 0.00107 0.00344
Hf5 0.00092 0.00752 0.12484
Hf6 -0.00095 -0.00191 0.00004
Hf7 0.00261 -0.00195 0.00073
Hf8 -0.00075 -0.00187 0.00156
Hf9 0.00114 0.01079 -0.00472
Hf10 -0.00262 0.00446 -0.03670
Hf11 -0.00039 -0.00059 -0.00600
Hf12 0.00121 -0.00152 -0.00252
Hf13 0.00182 -0.00015 0.00411
Hf14 0.00070 -0.00040 0.00468
Hf15 0.00395 -0.00082 -0.00023
Hf16 -0.00814 -0.00279 -0.00258

Hf5 moved by 0.00000 0.00000 0.01500; energy -298995.193028
Ga1 -0.00347 -0.00379 0.00734
Ga2 0.00589 0.00259 0.00443
Mo1 0.00431 -0.00121 0.02112
Mo2 0.00473 -0.00317 -0.00184
Mo3 -0.00021 0.00015 -0.00162
Mo4 -0.00207 0.00670 0.01122
Mo5 -0.00111 -0.00267 -0.00164
Mo6 -0.00693 -0.00221 0.00875
Mo7 -0.00169 -0.00034 0.00303
Mo8 0.00273 0.00003 0.00166
Hf1 -0.00079 -0.00581 0.00759
Hf2 -0.00297 0.02153 0.02948
Hf3 -0.00137 0.00007 -0.00080
Hf4 0.00285 -0.00139 -0.00340
Hf5 -0.00078 -0.00684 -0.12536
Hf6 -0.00033 0.00132 0.00013
Hf7 -0.00354 0.00246 -0.00091
Hf8 -0.00057 0.00130 -0.00173
Hf9 0.00008 -0.01118 0.00467
Hf10 0.00391 -0.00388 0.03531
Hf11 0.00049 0.00003 0.00569
Hf12 0.00009 0.00097 0.00235
Hf13 -0.00179 0.00070 -0.00383
Hf14 -0.00188 0.00089 -0.00447
Hf15 -0.00394 0.00146 -0.00008
Hf16 0.00833 0.00228 0.00290

Hf5 moved by -0.01500 0.00000 0.00000; energy -298995.192961
Ga1 -0.00276 -0.00245 0.00503
Ga2 -0.00641 -0.00135 -0.00402
Mo1 -0.01122 0.00328 -0.01683
Mo2 -0.00291 -0.00071 0.00025
Mo3 -0.00452 -0.00152 0.00084
Mo4 -0.00987 0.01491 0.00760
Mo5 0.00155 0.00357 -0.00143
Mo6 -0.02205 -0.00836 0.00963
Mo7 0.00037 -0.00034 0.00378
Mo8 -0.02647 0.01256 -0.00506
Hf1 -0.00719 -0.00737 0.00660
Hf2 -0.00434 -0.00108 0.00150
Hf3 -0.00114 -0.00076 -0.00112
Hf4 0.00423 -0.00272 -0.00164
Hf5 0.13732 -0.00287 0.00070
Hf6 0.00202 0.00241 -0.00022
Hf7 -0.03743 -0.00078 -0.00315
Hf8 0.00074 0.00026 0.00001
Hf9 -0.00151 -0.00205 -0.00047
Hf10 -0.00028 -0.00105 0.00329
Hf11 0.00038 -0.00206 -0.00069
Hf12 0.00374 0.00140 0.00047
Hf13 0.00321 0.00006 0.00151
Hf14 0.00405 -0.00191 0.00135
Hf15 -0.00027 0.00729 -0.00075
Hf16 -0.01924 -0.00837 -0.00717

Hf5 moved by 0.01500 0.00000 0.00000; energy -298995.193025
Ga1 0.00270 0.00132 -0.00490
Ga2 0.00630 0.00216 0.00387
Mo1 0.01111 -0.00353 0.01724
Mo2 0.00324 0.00077 -0.00035
Mo3 0.00472 0.00132 -0.00076
Mo4 0.00953 -0.01515 -0.00791
Mo5 -0.00162 -0.00464 0.00150
Mo6 0.02314 0.00983 -0.01016
Mo7 -0.00036 0.00034 -0.00388
Mo8 0.02747 -0.01312 0.00542
Hf1 0.00897 0.00775 -0.00655
Hf2 0.00248 0.00076 -0.00153
Hf3 -0.00070 0.00117 0.00115
Hf4 -0.00227 0.00244 0.00160
Hf5 -0.13681 0.00347 -0.00100
Hf6 -0.00324 -0.00296 0.00039
Hf7 0.03455 0.00131 0.00301
Hf8 -0.00199 -0.00078 -0.00017
Hf9 0.00270 0.00155 0.00058
Hf10 0.00160 0.00161 -0.00324
Hf11 -0.00050 0.00142 0.00038
Hf12 -0.00247 -0.00190 -0.00065
Hf13 -0.00323 0.00057 -0.00117
Hf14 -0.00537 0.00236 -0.00122
Hf15 0.00004 -0.00639 0.00050
Hf16 0.02001 0.00832 0.00786

Hf5 moved by -0.00744 0.01302 0.00000; energy -298995.193142
Ga1 -0.00051 -0.00098 -0.00038
Ga2 0.00342 0.00792 0.00363
Mo1 -0.00628 0.01037 -0.01464
Mo2 -0.00096 0.00177 -0.00024
Mo3 -0.00060 -0.00270 -0.00169
Mo4 -0.00683 0.02568 0.00724
Mo5 0.00047 0.00218 0.00014
Mo6 -0.01477 0.00041 0.00727
Mo7 -0.00209 -0.00117 0.00451
Mo8 -0.02371 0.01503 -0.00476
Hf1 0.00563 0.00721 -0.00560
Hf2 -0.00512 0.00851 0.01637
Hf3 0.00179 0.00430 0.00087
Hf4 0.00515 -0.00089 -0.00111
Hf5 0.07111 -0.10654 -0.00619
Hf6 -0.00167 -0.00346 0.00131
Hf7 -0.01949 -0.00292 0.00033
Hf8 -0.00039 -0.00082 -0.00140
Hf9 -0.00204 0.02124 -0.00948
Hf10 0.00127 -0.00050 0.00535
Hf11 -0.00019 -0.00324 -0.00016
Hf12 0.00355 0.00157 -0.00095
Hf13 0.00362 -0.00301 0.00280
Hf14 -0.00016 0.00023 0.00017
Hf15 -0.01186 0.01940 -0.00329
Hf16 0.00068 0.00040 -0.00010

Hf5 moved by 0.00744 -0.01302 0.00000; energy -298995.192979
Ga1 0.00047 -0.00010 0.00035
Ga2 -0.00359 -0.00690 -0.00373
Mo1 0.00626 -0.01061 0.01499
Mo2 0.00134 -0.00150 0.00016
Mo3 0.00080 0.00259 0.00172
Mo4 0.00683 -0.02659 -0.00781
Mo5 -0.00047 -0.00320 -0.00009
Mo6 0.01502 0.00093 -0.00743
Mo7 0.00207 0.00120 -0.00469
Mo8 0.02482 -0.01558 0.00513
Hf1 -0.00366 -0.00671 0.00565
Hf2 0.00325 -0.00865 -0.01602
Hf3 -0.00370 -0.00406 -0.00088
Hf4 -0.00325 0.00057 0.00110
Hf5 -0.07039 0.10782 0.00544
Hf6 0.00039 0.00286 -0.00119
Hf7 0.01803 0.00337 -0.00045
Hf8 -0.00084 0.00030 0.00127
Hf9 0.00316 -0.02254 0.01012
Hf10 -0.00011 0.00109 -0.00512
Hf11 0.00011 0.00256 -0.00013
Hf12 -0.00239 -0.00204 0.00065
Hf13 -0.00354 0.00366 -0.00246
Hf14 -0.00113 0.00025 0.00001
Hf15 0.01130 -0.01771 0.00304
Hf16 -0.00077 -0.00099 0.00037

Hf11 moved by -0.00744 0.01302 0.00000; energy -298995.193078
Ga1 -0.00049 0.00019 0.00031
Ga2 -0.00011 0.00334 0.00240
Mo1 0.00850 0.01059 0.00623
Mo2 -0.00336 0.00102 -0.00010
Mo3 -0.01786 0.01524 0.00964
Mo4 0.00324 -0.00119 -0.00298
Mo5 -0.00231 0.00100 0.00147
Mo6 -0.00365 0.00860 -0.01677
Mo7 -0.00137 0.03832 -0.00577
Mo8 0.00058 -0.00085 0.00529
Hf1 -0.00431 0.00709 0.01141
Hf2 -0.01261 0.00162 -0.00774
Hf3 -0.00223 0.00228 0.00089
Hf4 -0.01088 -0.00129 0.00789
Hf5 0.00237 -0.00155 -0.00004
Hf6 0.00116 -0.00459 0.00134
Hf7 -0.00191 -0.00195 0.00037
Hf8 -0.00692 0.02201 -0.00300
Hf9 0.00200 -0.00229 -0.00044
Hf10 -0.00188 -0.00085 0.00194
Hf11 0.05913 -0.11174 -0.01310
Hf12 0.00651 0.00845 0.00089
Hf13 0.00283 -0.00220 0.00053
Hf14 -0.01715 0.01090 -0.00602
Hf15 0.00074 0.00216 0.00095
Hf16 -0.00002 -0.00430 0.00442

Hf11 moved by 0.00744 -0.01302 0.00000; energy -298995.193070
Ga1 0.00056 -0.00123 -0.00033
Ga2 0.00009 -0.00230 -0.00246
Mo1 -0.00906 -0.01089 -0.00644
Mo2 0.00348 -0.00081 0.00025
Mo3 0.01884 -0.01629 -0.01020
Mo4 -0.00352 0.00138 0.00316
Mo5 0.00217 -0.00209 -0.00165
Mo6 0.00369 -0.00754 0.01721
Mo7 0.00132 -0.03962 0.00607
Mo8 -0.00055 0.00083 -0.00540
Hf1 0.00602 -0.00667 -0.01101
Hf2 0.01046 -0.00201 0.00770
Hf3 0.00034 -0.00203 -0.00087
Hf4 0.01271 0.00114 -0.00782
Hf5 -0.00109 0.00210 -0.00014
Hf6 -0.00247 0.00409 -0.00118
Hf7 0.00067 0.00256 -0.00061
Hf8 0.00512 -0.02144 0.00288
Hf9 -0.00075 0.00186 0.00062
Hf10 0.00311 0.00144 -0.00183
Hf11 -0.05923 0.11203 0.01210
Hf12 -0.00521 -0.00872 -0.00105
Hf13 -0.00276 0.00284 -0.00022
Hf14 0.01681 -0.01072 0.00656
Hf15 -0.00074 -0.00153 -0.00121
Hf16 -0.00001 0.00362 -0.00412

Hf11 moved by 0.00000 0.00000 -0.01500; energy -298995.192922
Ga1 0.00000 -0.00127 0.00075
Ga2 0.00000 -0.00054 -0.00165
Mo1 -0.00356 -0.00557 -0.01069
Mo2 -0.00147 -0.00120 0.00084
Mo3 0.00356 -0.00557 -0.01069
Mo4 0.00147 -0.00120 0.00084
Mo5 0.00000 0.00339 0.00306
Mo6 0.00000 0.00951 -0.02144
Mo7 0.00000 0.00278 0.00168
Mo8 0.00000 -0.00435 -0.00189
Hf1 0.01215 -0.00968 -0.02012
Hf2 -0.00857 0.00326 -0.00903
Hf3 -0.01215 -0.00968 -0.02012
Hf4 0.00857 0.00326 -0.00903
Hf5 0.00005 -0.00005 -0.00590
Hf6 0.00072 -0.00254 0.00407
Hf7 -0.00005 -0.00005 -0.00590
Hf8 -0.00001 -0.00354 -0.00018
Hf9 -0.00072 -0.00254 0.00407
Hf10 0.00810 0.00425 -0.00269
Hf11 0.00000 0.01455 0.14362
Hf12 0.00001 -0.00354 -0.00018
Hf13 0.00000 -0.00011 0.00188
Hf14 -0.00810 0.00425 -0.00269
Hf15 0.00000 0.00157 0.00090
Hf16 0.00000 0.00459 -0.03949

Hf11 moved by 0.00000 0.00000 0.01500; energy -298995.192965
Ga1 0.00000 0.00021 -0.00074
Ga2 0.00000 0.00161 0.00164
Mo1 0.00303 0.00517 0.01073
Mo2 0.00175 0.00134 -0.00088
Mo3 -0.00303 0.00517 0.01073
Mo4 -0.00175 0.00134 -0.00088
Mo5 0.00000 -0.00459 -0.00305
Mo6 0.00000 -0.00927 0.02286
Mo7 0.00000 -0.00285 -0.00178
Mo8 0.00000 0.00417 0.00174
Hf1 -0.01073 0.01054 0.02095
Hf2 0.00656 -0.00351 0.00893
Hf3 0.01073 0.01054 0.02095
Hf4 -0.00656 -0.00351 0.00893
Hf5 0.00112 0.00053 0.00578
Hf6 -0.00195 0.00199 -0.00387
Hf7 -0.00112 0.00053 0.00578
Hf8 -0.00125 0.00303 -0.00003
Hf9 0.00195 0.00199 -0.00387
Hf10 -0.00692 -0.00379 0.00279
Hf11 0.00000 -0.01447 -0.14465
Hf12 0.00125 0.00303 -0.00003
Hf13 0.00000 0.00075 -0.00164
Hf14 0.00692 -0.00379 0.00279
Hf15 0.00000 -0.00092 -0.00115
Hf16 0.00000 -0.00525 0.03794
```

The force constants are Φ(iα, jβ) = −ΔF(jβ)/Δu(iα), with the forces at rest taken off. In the first cell the force on Ga1 changes by -0.07561 eV/Å along its shift, so its spring that way is 0.07561/0.015 = 5.041 eV/Å² from this one sense. The two senses are averaged, and symmetry supplies the other atoms.

An exact Φ is symmetric, and each row sums to zero over the atoms, since moving the whole crystal costs nothing. The raw one is asymmetric by 0.00017 eV/Å² in root mean square and 0.0013 at most, and its sums miss zero by up to 4.9e-05. Both faults were taken out. That repair, weighted by the masses and applied to a mode's eigenvector, measures the mode's noise, which is taken as no less than the root-mean-square asymmetry divided by the mode's mean mass, weighted by the squared displacements. For the lowest mode its size is 3.01e-06 eV/Å²/amu, which is worth 521.47 × √3.01e-06 = 0.9 cm⁻¹. A mode whose frequency is under its own noise can't be told from zero.

Each site's own block of Φ gives the springs that hold it when all other atoms stand still, and the frequencies at which it would rattle alone:

| Site | Atoms | Principal springs (eV/Å²) | Lone frequencies (cm⁻¹) |
| --- | --- | --- | --- |
| Ga1 | 2 | 4.04 5.32 8.12 | 125 144 178 |
| Mo1 | 4 | 11.57 12.32 15.37 | 181 187 209 |
| Mo5 | 2 | 11.79 12.53 13.76 | 183 188 197 |
| Mo7 | 2 | 14.98 15.28 16.16 | 206 208 214 |
| Hf1 | 4 | 7.67 8.03 13.08 | 108 111 141 |
| Hf5 | 8 | 7.70 8.70 9.18 | 108 115 118 |
| Hf11 | 4 | 7.95 8.01 10.19 | 110 110 125 |

### The modes

Dividing Φ by the square roots of the two masses gives the dynamical matrix, whose eigenvalues are the squared frequencies. Three are the crystal's rigid translations, which leaves 75 optical modes. The matrix was first split by the point group's representations, so that each mode has a label however close two frequencies lie. By symmetry the optical modes are 11Ag + 10B1g + 6B2g + 9B3g, allowed in Raman spectra alone; 10B1u + 12B2u + 10B3u, allowed in infrared spectra alone; 7Au, allowed in neither.

For the highest mode the eigenvalue is 0.2851 eV/Å²/amu, and 521.47 × √0.2851 = 278.4 cm⁻¹. The number of atoms that take part is the inverse of the sum of the squares of their shares of the kinetic energy.

| Mode | cm⁻¹ | THz | Symmetry | Allowed in | Atoms taking part | Kinetic energy and motion |
| --- | --- | --- | --- | --- | --- | --- |
| 1 | 59.2 | 1.78 | B2g | Raman | 15.1 | Hf 96% |
| 2 | 62.6 | 1.88 | Au | silent | 13.3 | Hf 99% |
| 3 | 66.1 | 1.98 | B1g | Raman | 13.1 | Hf 96% |
| 4 | 71.1 | 2.13 | B2g | Raman | 12.3 | Hf 100% |
| 5 | 71.8 | 2.15 | B1u | infrared | 12.4 | Hf 95% |
| 6 | 73.2 | 2.20 | B1g | Raman | 8.6 | Hf 96% |
| 7 | 76.7 | 2.30 | B3g | Raman | 16.1 | Hf 97% |
| 8 | 78.8 | 2.36 | Au | silent | 12.8 | Hf 97% |
| 9 | 80.2 | 2.40 | B3g | Raman | 10.0 | Hf 94% |
| 10 | 83.0 | 2.49 | B2g | Raman | 15.8 | Hf 98% |
| 11 | 85.8 | 2.57 | B1g | Raman | 9.8 | Hf 93% |
| 12 | 86.3 | 2.59 | B3u | infrared | 11.0 | Hf 93% |
| 13 | 89.2 | 2.67 | Ag | Raman | 11.2 | Hf 83% |
| 14 | 95.0 | 2.85 | B1u | infrared | 14.4 | Hf 83% |
| 15 | 96.8 | 2.90 | Ag | Raman | 7.5 | Hf 94% |
| 16 | 102.1 | 3.06 | B3g | Raman | 6.6 | Hf 95% |
| 17 | 103.4 | 3.10 | B3u | infrared | 14.8 | Hf 93% |
| 18 | 104.4 | 3.13 | B2g | Raman | 9.3 | Hf 100% |
| 19 | 104.7 | 3.14 | B2u | infrared | 15.9 | Hf 84% |
| 20 | 106.8 | 3.20 | B3g | Raman | 12.8 | Hf 77%, Ga 23% |
| 21 | 109.9 | 3.30 | B1g | Raman | 10.5 | Hf 90% |
| 22 | 110.3 | 3.31 | B1u | infrared | 17.9 | Mo 46%, Hf 37%, Ga 17% |
| 23 | 112.5 | 3.37 | B2u | infrared | 13.5 | Hf 99% |
| 24 | 113.3 | 3.40 | Ag | Raman | 15.6 | Hf 97% |
| 25 | 118.9 | 3.56 | Au | silent | 7.7 | Hf 99% |
| 26 | 120.1 | 3.60 | B1u | infrared | 17.6 | Hf 63%, Ga 22% |
| 27 | 121.7 | 3.65 | Au | silent | 8.2 | Hf 100% |
| 28 | 122.5 | 3.67 | B2u | infrared | 15.3 | Hf 95% |
| 29 | 123.5 | 3.70 | B3g | Raman | 12.2 | Hf 87% |
| 30 | 124.7 | 3.74 | B1g | Raman | 15.0 | Hf 97% |
| 31 | 125.3 | 3.76 | B3u | infrared | 9.3 | Hf 99% |
| 32 | 125.4 | 3.76 | Ag | Raman | 14.6 | Hf 93% |
| 33 | 126.6 | 3.80 | B1u | infrared | 10.9 | Hf 59%, Ga 35% |
| 34 | 130.9 | 3.92 | B3g | Raman | 16.2 | Hf 80%, Ga 17% |
| 35 | 131.4 | 3.94 | B3u | infrared | 15.6 | Hf 97% |
| 36 | 131.6 | 3.95 | Au | silent | 10.2 | Hf 99% |
| 37 | 132.1 | 3.96 | Ag | Raman | 16.1 | Hf 85% |
| 38 | 133.2 | 3.99 | B2u | infrared | 14.6 | Hf 96% |
| 39 | 135.1 | 4.05 | B1u | infrared | 9.8 | Hf 92% |
| 40 | 137.7 | 4.13 | B1g | Raman | 12.7 | Hf 50%, Ga 29%, Mo 21% |
| 41 | 139.2 | 4.17 | B3u | infrared | 12.9 | Hf 88% |
| 42 | 139.6 | 4.18 | Ag | Raman | 15.4 | Hf 99% |
| 43 | 140.4 | 4.21 | B2u | infrared | 8.3 | Hf 89% |
| 44 | 142.8 | 4.28 | B2g | Raman | 14.1 | Hf 96% |
| 45 | 145.8 | 4.37 | B2u | infrared | 6.2 | Ga 55%, Hf 37% |
| 46 | 146.2 | 4.38 | Ag | Raman | 14.9 | Mo 55%, Hf 32% |
| 47 | 146.6 | 4.40 | B3g | Raman | 6.8 | Hf 50%, Ga 49% |
| 48 | 147.7 | 4.43 | B1g | Raman | 21.2 | Hf 57%, Mo 35% |
| 49 | 148.2 | 4.44 | B1u | infrared | 17.7 | Hf 86% |
| 50 | 154.7 | 4.64 | B2u | infrared | 11.5 | Hf 54%, Ga 27%, Mo 18% |
| 51 | 155.8 | 4.67 | B3u | infrared | 9.5 | Ga 38%, Mo 34%, Hf 28% |
| 52 | 157.3 | 4.72 | Ag | Raman | 5.6 | Ga 57%, Hf 37% |
| 53 | 170.0 | 5.10 | B3u | infrared | 7.4 | Mo 86% |
| 54 | 173.7 | 5.21 | B1g | Raman | 7.5 | Mo 83% |
| 55 | 174.1 | 5.22 | Au | silent | 5.7 | Mo 98% |
| 56 | 175.1 | 5.25 | Ag | Raman | 10.4 | Hf 73%, Mo 26% |
| 57 | 176.0 | 5.28 | B2u | infrared | 9.8 | Hf 54%, Mo 46% |
| 58 | 180.5 | 5.41 | B1u | infrared | 6.5 | Mo 98% |
| 59 | 181.2 | 5.43 | B3g | Raman | 6.2 | Mo 91% |
| 60 | 187.1 | 5.61 | B2g | Raman | 4.9 | Mo 90% |
| 61 | 188.9 | 5.66 | B2u | infrared | 6.5 | Mo 96% |
| 62 | 194.9 | 5.84 | B3u | infrared | 7.8 | Mo 84% |
| 63 | 196.8 | 5.90 | B3g | Raman | 7.0 | Mo 87% |
| 64 | 197.6 | 5.92 | B2u | infrared | 6.8 | Mo 95% |
| 65 | 200.2 | 6.00 | B3u | infrared | 6.5 | Mo 60%, Ga 34% |
| 66 | 203.0 | 6.08 | B1g | Raman | 6.7 | Mo 50%, Ga 44% |
| 67 | 210.0 | 6.30 | Ag | Raman | 6.8 | Mo 92% |
| 68 | 220.8 | 6.62 | B1g | Raman | 7.5 | Mo 88% |
| 69 | 226.6 | 6.79 | B2u | infrared | 3.9 | Mo 93% |
| 70 | 227.6 | 6.82 | B1u | infrared | 4.9 | Mo 97% |
| 71 | 237.1 | 7.11 | B3u | infrared | 7.2 | Mo 92% |
| 72 | 239.2 | 7.17 | Au | silent | 5.7 | Mo 96% |
| 73 | 240.8 | 7.22 | B1u | infrared | 4.3 | Mo 96% |
| 74 | 243.1 | 7.29 | Ag | Raman | 6.0 | Mo 100% |
| 75 | 278.4 | 8.35 | B2u | infrared | 6.8 | Mo 99% |

The eigenvectors of the lowest and highest modes follow, weighted by mass and of unit length, with one partner of any degenerate set:

| Atom | 59 cm⁻¹ (B2g) | 63 cm⁻¹ (Au) | 66 cm⁻¹ (B1g) | 243 cm⁻¹ (Ag) | 278 cm⁻¹ (B2u) |
| --- | --- | --- | --- | --- | --- |
| Ga1 | 0.000 0.000 0.000 | 0.000 0.000 0.000 | 0.038 0.000 0.000 | 0.000 0.009 0.000 | 0.000 0.000 0.000 |
| Ga2 | 0.000 0.000 0.000 | 0.000 0.000 0.000 | -0.038 0.000 0.000 | 0.000 -0.009 0.000 | 0.000 0.000 0.000 |
| Mo1 | 0.000 0.000 0.094 | 0.000 0.000 -0.016 | -0.014 -0.073 0.000 | 0.376 -0.176 0.000 | -0.259 0.156 0.000 |
| Mo2 | 0.000 0.000 -0.094 | 0.000 0.000 -0.016 | 0.014 0.073 0.000 | -0.376 0.176 0.000 | -0.259 0.156 0.000 |
| Mo3 | 0.000 0.000 -0.094 | 0.000 0.000 0.016 | -0.014 0.073 0.000 | -0.376 -0.176 0.000 | 0.259 0.156 0.000 |
| Mo4 | 0.000 0.000 0.094 | 0.000 0.000 0.016 | 0.014 -0.073 0.000 | 0.376 0.176 0.000 | 0.259 0.156 0.000 |
| Mo5 | 0.000 0.000 0.000 | 0.000 0.000 0.000 | 0.085 0.000 0.000 | 0.000 0.393 0.000 | 0.000 -0.310 0.000 |
| Mo6 | 0.000 0.000 0.000 | 0.000 0.000 0.000 | -0.085 0.000 0.000 | 0.000 -0.393 0.000 | 0.000 -0.310 0.000 |
| Mo7 | 0.000 0.000 0.000 | -0.067 0.000 0.000 | 0.000 0.000 0.000 | 0.000 0.000 0.000 | 0.000 -0.003 0.467 |
| Mo8 | 0.000 0.000 0.000 | 0.067 0.000 0.000 | 0.000 0.000 0.000 | 0.000 0.000 0.000 | 0.000 -0.003 -0.467 |
| Hf1 | 0.000 0.000 -0.295 | 0.000 0.000 -0.284 | -0.061 -0.016 0.000 | 0.006 0.001 0.000 | 0.008 0.002 0.000 |
| Hf2 | 0.000 0.000 0.295 | 0.000 0.000 -0.284 | 0.061 0.016 0.000 | -0.006 -0.001 0.000 | 0.008 0.002 0.000 |
| Hf3 | 0.000 0.000 0.295 | 0.000 0.000 0.284 | -0.061 0.016 0.000 | -0.006 0.001 0.000 | -0.008 0.002 0.000 |
| Hf4 | 0.000 0.000 -0.295 | 0.000 0.000 0.284 | 0.061 -0.016 0.000 | 0.006 -0.001 0.000 | -0.008 0.002 0.000 |
| Hf5 | -0.024 -0.003 0.252 | 0.161 -0.046 -0.224 | -0.148 -0.253 0.027 | 0.008 0.002 0.000 | 0.019 -0.013 0.000 |
| Hf6 | 0.024 0.003 -0.252 | 0.161 -0.046 -0.224 | 0.148 0.253 -0.027 | -0.008 -0.002 0.000 | 0.019 -0.013 0.000 |
| Hf7 | -0.024 0.003 -0.252 | 0.161 0.046 0.224 | -0.148 0.253 -0.027 | -0.008 0.002 0.000 | -0.019 -0.013 0.000 |
| Hf8 | -0.024 -0.003 -0.252 | -0.161 0.046 -0.224 | 0.148 0.253 0.027 | -0.008 -0.002 0.000 | 0.019 -0.013 0.000 |
| Hf9 | 0.024 -0.003 0.252 | 0.161 0.046 0.224 | 0.148 -0.253 0.027 | 0.008 -0.002 0.000 | -0.019 -0.013 0.000 |
| Hf10 | 0.024 0.003 0.252 | -0.161 0.046 -0.224 | -0.148 -0.253 -0.027 | 0.008 0.002 0.000 | 0.019 -0.013 0.000 |
| Hf11 | 0.162 0.000 0.000 | -0.102 0.000 0.000 | -0.250 0.000 0.000 | 0.000 -0.020 -0.007 | 0.000 0.024 -0.003 |
| Hf12 | -0.024 0.003 0.252 | -0.161 -0.046 0.224 | 0.148 -0.253 -0.027 | 0.008 -0.002 0.000 | -0.019 -0.013 0.000 |
| Hf13 | -0.162 0.000 0.000 | -0.102 0.000 0.000 | 0.250 0.000 0.000 | 0.000 0.020 0.007 | 0.000 0.024 -0.003 |
| Hf14 | 0.024 -0.003 -0.252 | -0.161 -0.046 0.224 | -0.148 0.253 0.027 | -0.008 0.002 0.000 | -0.019 -0.013 0.000 |
| Hf15 | 0.162 0.000 0.000 | 0.102 0.000 0.000 | 0.250 0.000 0.000 | 0.000 0.020 -0.007 | 0.000 0.024 0.003 |
| Hf16 | -0.162 0.000 0.000 | 0.102 0.000 0.000 | -0.250 0.000 0.000 | 0.000 -0.020 0.007 | 0.000 0.024 0.003 |

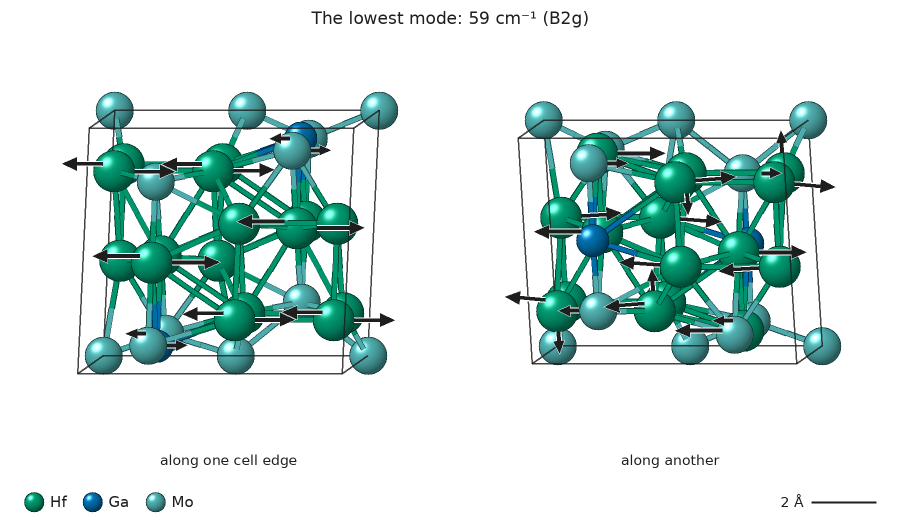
The lowest mode of polymorph F1 of Hf8GaMo4, at 59 cm⁻¹ (B2g). Its kinetic energy and motion: Hf 96%. The arrows give the atoms' displacements, much enlarged and seen along two edges of the cell. Those under 15% of the largest are left out.

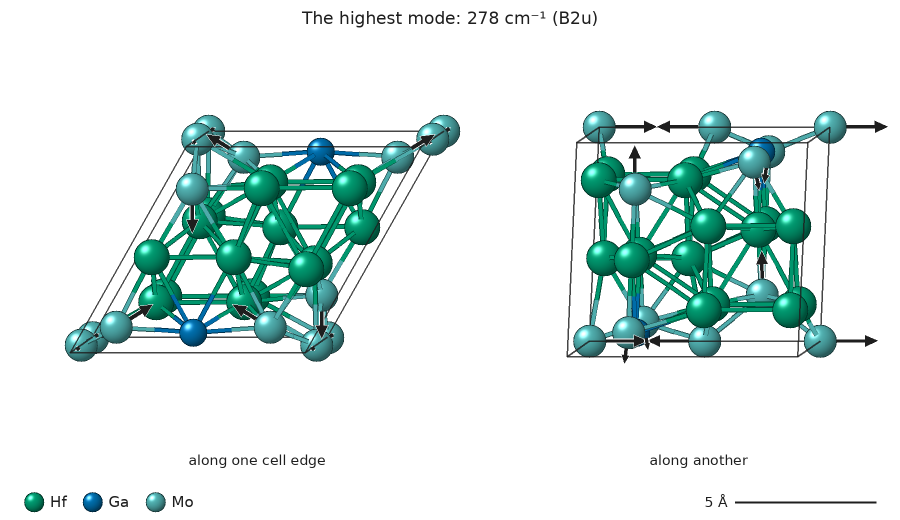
The highest mode of polymorph F1 of Hf8GaMo4, at 278 cm⁻¹ (B2u). Its kinetic energy and motion: Mo 99%. The arrows give the atoms' displacements, much enlarged and seen along two edges of the cell. Those under 15% of the largest are left out.

### Convergence and error bars

To test the settings, a mode was frozen in, by 0.03 Å for the atom that moves most, in both senses. The table has its normal coordinate Q in Å √amu, and the returned forces projected on it, in eV/(Å √amu). The frequency is 521.47 times the root of (F₋ − F₊)/2Q.

| Mode | k-mesh | Cutoff (eV) | Q | F₊ | F₋ | cm⁻¹ |
| --- | --- | --- | --- | --- | --- | --- |
| 59 cm⁻¹ (B2g) | 5×5×5 | 500 | 1.35905 | -0.017515 | 0.017515 | 59.20 |
| 59 cm⁻¹ (B2g) | 7×7×7 | 500 | 1.35905 | -0.017564 | 0.017564 | 59.28 |
| 59 cm⁻¹ (B2g) | 5×5×5 | 650 | 1.35905 | -0.017514 | 0.017514 | 59.20 |
| 278 cm⁻¹ (B2u) | 5×5×5 | 500 | 0.62981 | -0.179829 | 0.179829 | 278.65 |
| 278 cm⁻¹ (B2u) | 7×7×7 | 500 | 0.62981 | -0.179743 | 0.179743 | 278.58 |
| 278 cm⁻¹ (B2u) | 5×5×5 | 650 | 0.62981 | -0.179888 | 0.179888 | 278.69 |

So the mode at 59 cm⁻¹ (B2g) moves by 0.08 for the finer mesh, 0.00 for the higher cutoff, 0.02 for freezing the mode in place of single atoms and 0.01 for the noise in the force constants, which add in quadrature to ±0.1 cm⁻¹.

So the mode at 278 cm⁻¹ (B2u) moves by 0.07 for the finer mesh, 0.05 for the higher cutoff, 0.22 for freezing the mode in place of single atoms and 0.01 for the noise in the force constants, which add in quadrature to ±0.3 cm⁻¹.

The error bars are numerical, and rounded up. They leave out the functional's own error, which is usually the larger, and all effects of temperature.

### Against the learned potential

The search for structures calculated the same modes in its learned interatomic potential, which is neither PET-MAD nor PET-OMat, and returned the frequencies in the last column.

| Place | DFT (cm⁻¹) | Potential (cm⁻¹) |
| --- | --- | --- |
| 1 | 59 | 58 |
| 2 | 63 | 65 |
| 3 | 66 | 66 |
| 4 | 71 | 69 |
| 5 | 72 | 69 |
| 6 | 73 | 69 |
| 7 | 77 | 74 |
| 8 | 79 | 77 |
| 9 | 80 | 78 |
| 10 | 83 | 79 |
| 11 | 86 | 80 |
| 12 | 86 | 85 |
| 13 | 89 | 89 |
| 14 | 95 | 91 |
| 15 | 97 | 95 |
| 16 | 102 | 100 |
| 17 | 103 | 101 |
| 18 | 104 | 101 |
| 19 | 105 | 103 |
| 20 | 107 | 103 |
| 21 | 110 | 107 |
| 22 | 110 | 110 |
| 23 | 113 | 112 |
| 24 | 113 | 113 |
| 25 | 119 | 117 |
| 26 | 120 | 119 |
| 27 | 122 | 119 |
| 28 | 122 | 121 |
| 29 | 123 | 122 |
| 30 | 125 | 122 |
| 31 | 125 | 123 |
| 32 | 125 | 124 |
| 33 | 127 | 124 |
| 34 | 131 | 127 |
| 35 | 131 | 128 |
| 36 | 132 | 129 |
| 37 | 132 | 131 |
| 38 | 133 | 131 |
| 39 | 135 | 131 |
| 40 | 138 | 134 |
| 41 | 139 | 135 |
| 42 | 140 | 136 |
| 43 | 140 | 136 |
| 44 | 143 | 140 |
| 45 | 146 | 140 |
| 46 | 146 | 143 |
| 47 | 147 | 144 |
| 48 | 148 | 144 |
| 49 | 148 | 144 |
| 50 | 155 | 150 |
| 51 | 156 | 151 |
| 52 | 157 | 152 |
| 53 | 170 | 165 |
| 54 | 174 | 166 |
| 55 | 174 | 166 |
| 56 | 175 | 171 |
| 57 | 176 | 173 |
| 58 | 180 | 173 |
| 59 | 181 | 176 |
| 60 | 187 | 179 |
| 61 | 189 | 185 |
| 62 | 195 | 192 |
| 63 | 197 | 196 |
| 64 | 198 | 198 |
| 65 | 200 | 198 |
| 66 | 203 | 199 |
| 67 | 210 | 206 |
| 68 | 221 | 220 |
| 69 | 227 | 225 |
| 70 | 228 | 234 |
| 71 | 237 | 236 |
| 72 | 239 | 240 |
| 73 | 241 | 243 |
| 74 | 243 | 245 |
| 75 | 278 | 276 |

Paired in order of frequency, the learned potential's 75 optical modes differ from DFT's by 3 cm⁻¹ in root mean square, and by 8 at most. Above 100 cm⁻¹ the potential is 1.8% lower at the median. Its lowest is 58 cm⁻¹ and its highest 276. Each method is on its own relaxed cell.

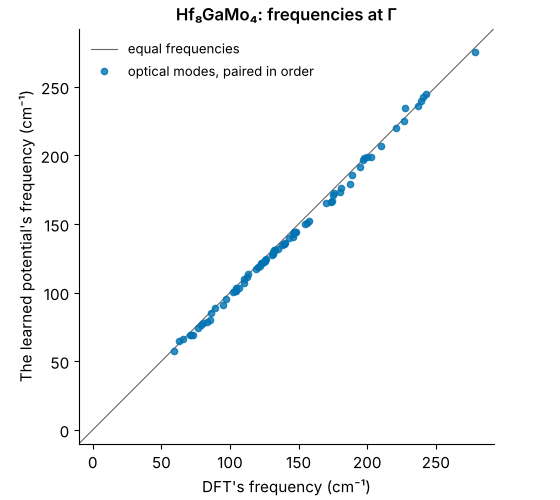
The optical frequencies at Γ of polymorph F1 of Hf8GaMo4, in the learned potential against DFT, paired in order of frequency and not by symmetry. An imaginary frequency is drawn as negative.


```
Our DFT code, r²SCAN+rVV10, a relaxation of the cell and the atoms: 26 atoms (Cmcm at rest), 5×5×5 k-points, 500 eV, 18 s on one NVIDIA GB200 GPU
Our DFT code, r²SCAN+rVV10, the forces and stress at rest: 26 atoms (Cmcm at rest), 5×5×5 k-points, 500 eV, 5 s on one NVIDIA GB200 GPU
Our DFT code, r²SCAN+rVV10, the forces of a displaced cell: 26 atoms (Cmcm at rest), 5×5×5 k-points, 500 eV, 9 s (median of 24 runs) on one NVIDIA GB200 GPU
Our DFT code, r²SCAN+rVV10, the forces of a frozen mode: 26 atoms (Cmcm at rest), 5×5×5 k-points, 500 eV, 5 s (median of 4 runs) on one NVIDIA GB200 GPU
Our DFT code, r²SCAN+rVV10, the forces of a frozen mode: 26 atoms (Cmcm at rest), 7×7×7 k-points, 500 eV, 10 s (median of 4 runs) on one NVIDIA GB200 GPU
Our DFT code, r²SCAN+rVV10, the forces of a frozen mode: 26 atoms (Cmcm at rest), 5×5×5 k-points, 650 eV, 7 s (median of 4 runs) on one NVIDIA GB200 GPU
```

### Limits

Only Γ was calculated, so these modes say nothing of distortions that enlarge the cell. They are harmonic, at 0 K.

## Isotope shifts of the vibrations: polymorph F1 of Hf8GaMo4

The state of this polymorph that was run is F1-1.

The modes are from r²SCAN+rVV10, in our DFT code. The log of the vibrations tells of the occupations.

Changing an isotope changes the masses and leaves the force constants alone, so the shifts show which atoms each line belongs to. The dynamical matrix was built again from the force constants that were calculated for the vibrations at Γ, with each of the elements below in turn given another mass, and modes were paired by the overlap of their eigenvectors. A star marks a pair whose squared overlap is under 0.7, where the new mass mixes neighbouring modes and the shift means little. The masses are physical constants.

| Element | Usual mass (amu) | Substituted mass (amu) |
| --- | --- | --- |
| Ga | 69.723 | 70.925 |
| Mo | 95.950 | 99.907 |

| cm⁻¹ | Symmetry | Ga's share (%), and shift with ⁷¹Ga (cm⁻¹) | Mo's share (%), and shift with ¹⁰⁰Mo (cm⁻¹) |
| --- | --- | --- | --- |
| 59.2 | B2g | 0, 0.00 | 4, -0.04 |
| 62.6 | Au | 0, 0.00 | 1, -0.01 |
| 66.1 | B1g | 0, 0.00 | 4, -0.05 |
| 71.1 | B2g | 0, 0.00 | 0, 0.00 |
| 71.8 | B1u | 0, 0.00 | 5, -0.07 |
| 73.2 | B1g | 1, 0.00 | 3, -0.05 |
| 76.7 | B3g | 0, 0.00 | 3, -0.04 |
| 78.8 | Au | 0, 0.00 | 3, -0.05 |
| 80.2 | B3g | 1, -0.01 | 5, -0.09 |
| 83.0 | B2g | 0, 0.00 | 2, -0.03 |
| 85.8 | B1g | 0, 0.00 | 7, -0.12 |
| 86.3 | B3u | 0, 0.00 | 7, -0.12 |
| 89.2 | Ag | 8, -0.06 | 9, -0.17 |
| 95.0 | B1u | 13, -0.11 | 4, -0.08 |
| 96.8 | Ag | 0, 0.00 | 6, -0.13 |
| 102.1 | B3g | 4, -0.03 | 1, -0.03 |
| 103.4 | B3u | 5, -0.04 | 2, -0.05 |
| 104.4 | B2g | 0, 0.00 | 0, -0.01 |
| 104.7 | B2u | 9, -0.08 | 7, -0.16 |
| 106.8 | B3g | 23, -0.21 | 0, 0.00 |
| 109.9 | B1g | 3, -0.03 | 7, -0.17 |
| 110.3 | B1u | 17, -0.17 | 46, -1.05 |
| 112.5 | B2u | 0, 0.00 | 1, -0.02 |
| 113.3 | Ag | 2, -0.02 | 0, -0.01 |
| 118.9 | Au | 0, 0.00 | 1, -0.02 |
| 120.1 | B1u | 22, -0.24 | 15, -0.34 |
| 121.7 | Au | 0, 0.00 | 0, -0.01 |
| 122.5 | B2u | 1, -0.01 | 3, -0.09 |
| 123.5 | B3g | 5, -0.06 | 8, -0.22 |
| 124.7 | B1g | 0, 0.00 | 3, -0.08 |
| 125.3 | B3u | 0, 0.00 | 1, -0.03 |
| 125.4 | Ag | 7, -0.08 | 1, -0.01 |
| 126.6 | B1u | 35, -0.36 | 6, -0.14 |
| 130.9 | B3g | 17, -0.20 | 3, -0.08 |
| 131.4 | B3u | 2, -0.02 | 1, -0.04 |
| 131.6 | Au | 0, 0.00 | 1, -0.02 |
| 132.1 | Ag | 12, -0.14 | 4, -0.11 |
| 133.2 | B2u | 1, -0.02 | 2, -0.07 |
| 135.1 | B1u | 2, -0.02 | 6, -0.16 |
| 137.7 | B1g | 29, -0.35 | 21, -0.64 |
| 139.2 | B3u | 1, -0.01 | 11, -0.33 |
| 139.6 | Ag | 0, 0.00 | 1, -0.03 |
| 140.4 | B2u | 2, -0.03 | 9, -0.27 |
| 142.8 | B2g | 0, 0.00 | 4, -0.12 |
| 145.8 | B2u | 55, -0.70 | 9, -0.27 |
| 146.2 | Ag | 13, -0.17 | 55, -1.66 |
| 146.6 | B3g | 49, -0.60 | 1, -0.02 |
| 147.7 | B1g | 9, -0.11 | 35, -1.01 |
| 148.2 | B1u | 6, -0.07 | 8, -0.21 |
| 154.7 | B2u | 27, -0.33 | 18, -0.58 |
| 155.8 | B3u | 38, -0.51 | 34, -1.12 |
| 157.3 | Ag | 57, -0.75 | 6, -0.16 |
| 170.0 | B3u | 0, 0.00 | 86, -2.91 |
| 173.7 | B1g | 6, -0.09 | 83, -2.86 |
| 174.1 | Au | 0, 0.00 | 98, -3.43 |
| 175.1 | Ag | 0, -0.01 | 26, -0.86 |
| 176.0 | B2u | 0, 0.00 | 46, -1.57 |
| 180.5 | B1u | 0, 0.00 | 98, -3.52 |
| 181.2 | B3g | 0, -0.01 | 91, -3.31 |
| 187.1 | B2g | 0, 0.00 | 90, -3.37 |
| 188.9 | B2u | 0, -0.01 | 96, -3.64 |
| 194.9 | B3u | 10, -0.19 | 84, -3.39 |
| 196.8 | B3g | 0, 0.00 | 87, -3.42 |
| 197.6 | B2u | 0, 0.00 | 95, -3.73 |
| 200.2 | B3u | 34, -0.56 | 60, -2.26 |
| 203.0 | B1g | 44, -0.76 | 50, -2.00 |
| 210.0 | Ag | 0, 0.00 | 92, -3.87 |
| 220.8 | B1g | 8, -0.14 | 88, -3.85 |
| 226.6 | B2u | 0, 0.00 | 93, -4.23 |
| 227.6 | B1u | 0, 0.00 | 97, -4.41 |
| 237.1 | B3u | 6, -0.13 | 92, -4.35 |
| 239.2 | Au | 0, 0.00 | 96, -4.58 |
| 240.8 | B1u | 0, 0.00 | 96, -4.62 |
| 243.1 | Ag | 0, 0.00 | 100, -4.85 |
| 278.4 | B2u | 0, 0.00 | 99, -5.53 |

For a small change of mass, or a mode that the element dominates, and unless the mode mixes with a near one of its own symmetry, a shift is close to ω[√(1 − s(1 − m/m′)) − 1], where m and m′ are the two masses and s is the element's share of the kinetic energy. That is exact for a diatomic molecule, and for any mode to first order in the change of mass. For the mode at 278 cm⁻¹ (B2u) with ¹⁰⁰Mo that is 278.4 × [√(1 − 0.993 × 0.0396) − 1] = -5.53 cm⁻¹, against -5.53 from the whole matrix. The shifts are harmonic, and leave out the change of volume and the disorder of a mixture of isotopes.

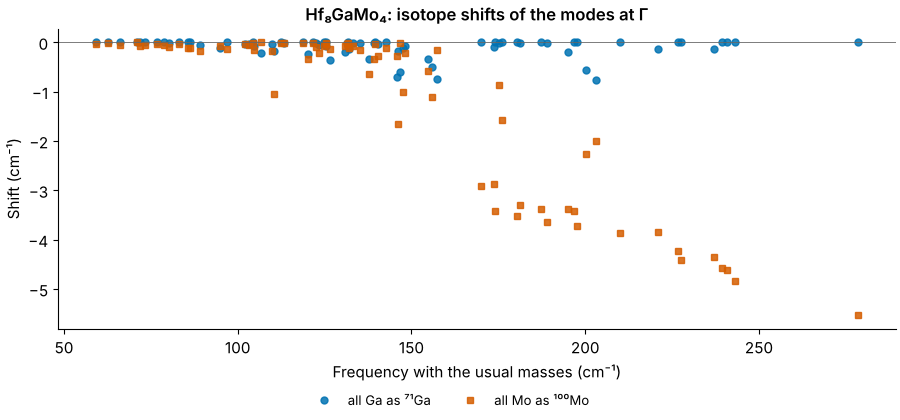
How far each real mode at Γ of polymorph F1 of Hf8GaMo4 moves when all atoms of one element are given another isotope's mass.

## The vibrations under pressure: polymorph F1 of Hf8GaMo4

The state of this polymorph that was run is F1-1.

The modes are from r²SCAN+rVV10, in our DFT code. The log of the vibrations tells of the occupations.

Pressure shortens bonds and usually raises their frequencies, and a mode that falls instead may point to a coming distortion. The elastic constants and the atoms' shifts under strain, from strained cells, gave the cell and the atoms for a small pressure of each sign. Each of those cells then had its force constants calculated as the relaxed one had, by displacements of 0.015 Å in r²SCAN+rVV10, in our DFT code.

The relaxed cell was strained in each of the six ways, in both senses, with the atoms held at their fractional places. The stress in GPa, positive in tension, and the forces in eV/Å are from r²SCAN+rVV10 on a mesh of 5×6×6 k-points. Shears are engineering strains, and tensors are listed as xx, yy, zz, yz, xz and xy. Our DFT code returned:

```
strain xx +1%
stress 2.3765 1.0043 0.9894 0.0000 0.0000 0.0000
Ga1 0.00000 0.00168 0.00000
Ga2 0.00000 -0.00168 0.00000
Mo1 0.02881 -0.04126 0.00000
Mo2 -0.02881 0.04126 0.00000
Mo3 -0.02881 -0.04126 0.00000
Mo4 0.02881 0.04126 0.00000
Mo5 0.00000 0.07518 0.00000
Mo6 0.00000 -0.07518 0.00000
Mo7 0.00000 0.00000 0.00000
Mo8 0.00000 0.00000 0.00000
Hf1 0.00618 -0.01576 0.00000
Hf2 -0.00618 0.01576 0.00000
Hf3 -0.00618 -0.01576 0.00000
Hf4 0.00618 0.01576 0.00000
Hf5 0.05029 0.00650 -0.00812
Hf6 -0.05029 -0.00650 0.00812
Hf7 -0.05029 0.00650 -0.00812
Hf8 -0.05029 -0.00650 -0.00812
Hf9 0.05029 -0.00650 0.00812
Hf10 0.05029 0.00650 0.00812
Hf11 0.00000 -0.03570 -0.02271
Hf12 0.05029 -0.00650 -0.00812
Hf13 0.00000 0.03570 0.02271
Hf14 -0.05029 0.00650 0.00812
Hf15 0.00000 0.03570 -0.02271
Hf16 0.00000 -0.03570 0.02271

strain xx -1%
stress -2.5943 -1.0569 -1.0195 0.0000 0.0000 0.0000
Ga1 0.00000 -0.00736 0.00000
Ga2 0.00000 0.00736 0.00000
Mo1 -0.04043 0.03980 0.00000
Mo2 0.04043 -0.03980 0.00000
Mo3 0.04043 0.03980 0.00000
Mo4 -0.04043 -0.03980 0.00000
Mo5 0.00000 -0.05477 0.00000
Mo6 0.00000 0.05477 0.00000
Mo7 0.00000 0.00000 0.00000
Mo8 0.00000 0.00000 0.00000
Hf1 -0.00021 0.03086 0.00000
Hf2 0.00021 -0.03086 0.00000
Hf3 0.00021 0.03086 0.00000
Hf4 -0.00021 -0.03086 0.00000
Hf5 -0.04915 -0.01268 0.00418
Hf6 0.04915 0.01268 -0.00418
Hf7 0.04915 -0.01268 0.00418
Hf8 0.04915 0.01268 0.00418
Hf9 -0.04915 0.01268 -0.00418
Hf10 -0.04915 -0.01268 -0.00418
Hf11 0.00000 0.04561 0.01171
Hf12 -0.04915 0.01268 0.00418
Hf13 0.00000 -0.04561 -0.01171
Hf14 0.04915 -0.01268 -0.00418
Hf15 0.00000 -0.04561 0.01171
Hf16 0.00000 0.04561 -0.01171

strain yy +1%
stress 0.9528 2.4400 1.0752 0.0000 0.0000 0.0000
Ga1 0.00000 0.00090 0.00000
Ga2 0.00000 -0.00090 0.00000
Mo1 0.02410 0.01550 0.00000
Mo2 -0.02410 -0.01550 0.00000
Mo3 -0.02410 0.01550 0.00000
Mo4 0.02410 -0.01550 0.00000
Mo5 0.00000 0.01365 0.00000
Mo6 0.00000 -0.01365 0.00000
Mo7 0.00000 0.00000 0.00000
Mo8 0.00000 0.00000 0.00000
Hf1 -0.01567 -0.00064 0.00000
Hf2 0.01567 0.00064 0.00000
Hf3 0.01567 -0.00064 0.00000
Hf4 -0.01567 0.00064 0.00000
Hf5 0.06078 -0.05020 0.01976
Hf6 -0.06078 0.05020 -0.01976
Hf7 -0.06078 -0.05020 0.01976
Hf8 -0.06078 0.05020 0.01976
Hf9 0.06078 0.05020 -0.01976
Hf10 0.06078 -0.05020 -0.01976
Hf11 0.00000 -0.05365 0.03784
Hf12 0.06078 0.05020 0.01976
Hf13 0.00000 0.05365 -0.03784
Hf14 -0.06078 -0.05020 -0.01976
Hf15 0.00000 0.05365 0.03784
Hf16 0.00000 -0.05365 -0.03784

strain yy -1%
stress -1.1096 -2.5480 -1.1066 0.0000 0.0000 0.0000
Ga1 0.00000 -0.00923 0.00000
Ga2 0.00000 0.00923 0.00000
Mo1 -0.04053 -0.02012 0.00000
Mo2 0.04053 0.02012 0.00000
Mo3 0.04053 -0.02012 0.00000
Mo4 -0.04053 0.02012 0.00000
Mo5 0.00000 0.01428 0.00000
Mo6 0.00000 -0.01428 0.00000
Mo7 0.00000 0.00000 0.00000
Mo8 0.00000 0.00000 0.00000
Hf1 0.02297 0.01737 0.00000
Hf2 -0.02297 -0.01737 0.00000
Hf3 -0.02297 0.01737 0.00000
Hf4 0.02297 -0.01737 0.00000
Hf5 -0.06068 0.04705 -0.02336
Hf6 0.06068 -0.04705 0.02336
Hf7 0.06068 0.04705 -0.02336
Hf8 0.06068 -0.04705 -0.02336
Hf9 -0.06068 -0.04705 0.02336
Hf10 -0.06068 0.04705 0.02336
Hf11 0.00000 0.06416 -0.05086
Hf12 -0.06068 -0.04705 -0.02336
Hf13 0.00000 -0.06416 0.05086
Hf14 0.06068 0.04705 0.02336
Hf15 0.00000 -0.06416 -0.05086
Hf16 0.00000 0.06416 0.05086

strain zz +1%
stress 0.9311 1.0626 2.5439 0.0000 0.0000 0.0000
Ga1 0.00000 -0.01564 0.00000
Ga2 0.00000 0.01564 0.00000
Mo1 0.05301 -0.02035 0.00000
Mo2 -0.05301 0.02035 0.00000
Mo3 -0.05301 -0.02035 0.00000
Mo4 0.05301 0.02035 0.00000
Mo5 0.00000 0.06697 0.00000
Mo6 0.00000 -0.06697 0.00000
Mo7 0.00000 0.00000 0.00000
Mo8 0.00000 0.00000 0.00000
Hf1 0.01056 0.02652 0.00000
Hf2 -0.01056 -0.02652 0.00000
Hf3 -0.01056 0.02652 0.00000
Hf4 0.01056 -0.02652 0.00000
Hf5 0.07059 -0.01901 0.01751
Hf6 -0.07059 0.01901 -0.01751
Hf7 -0.07059 -0.01901 0.01751
Hf8 -0.07059 0.01901 0.01751
Hf9 0.07059 0.01901 -0.01751
Hf10 0.07059 -0.01901 -0.01751
Hf11 0.00000 -0.05315 0.01229
Hf12 0.07059 0.01901 0.01751
Hf13 0.00000 0.05315 -0.01229
Hf14 -0.07059 -0.01901 -0.01751
Hf15 0.00000 0.05315 0.01229
Hf16 0.00000 -0.05315 -0.01229

strain zz -1%
stress -1.0777 -1.1195 -2.6608 0.0000 0.0000 0.0000
Ga1 0.00000 0.00973 0.00000
Ga2 0.00000 -0.00973 0.00000
Mo1 -0.06983 0.01755 0.00000
Mo2 0.06983 -0.01755 0.00000
Mo3 0.06983 0.01755 0.00000
Mo4 -0.06983 -0.01755 0.00000
Mo5 0.00000 -0.04389 0.00000
Mo6 0.00000 0.04389 0.00000
Mo7 0.00000 0.00000 0.00000
Mo8 0.00000 0.00000 0.00000
Hf1 -0.00426 -0.01077 0.00000
Hf2 0.00426 0.01077 0.00000
Hf3 0.00426 -0.01077 0.00000
Hf4 -0.00426 0.01077 0.00000
Hf5 -0.07080 0.01353 -0.02414
Hf6 0.07080 -0.01353 0.02414
Hf7 0.07080 0.01353 -0.02414
Hf8 0.07080 -0.01353 -0.02414
Hf9 -0.07080 -0.01353 0.02414
Hf10 -0.07080 0.01353 0.02414
Hf11 0.00000 0.06186 -0.02944
Hf12 -0.07080 -0.01353 -0.02414
Hf13 0.00000 -0.06186 0.02944
Hf14 0.07080 0.01353 0.02414
Hf15 0.00000 -0.06186 -0.02944
Hf16 0.00000 0.06186 0.02944

strain yz +2%
stress -0.0654 -0.0193 -0.0308 1.1910 0.0000 0.0000
Ga1 0.00000 0.00180 -0.00997
Ga2 0.00000 -0.00180 0.00997
Mo1 -0.01082 -0.00243 0.02227
Mo2 0.01082 0.00243 -0.02227
Mo3 0.01082 -0.00243 0.02227
Mo4 -0.01082 0.00243 -0.02227
Mo5 0.00000 0.01293 -0.03060
Mo6 0.00000 -0.01293 0.03060
Mo7 0.00000 0.00000 0.00000
Mo8 0.00000 0.00000 0.00000
Hf1 0.00145 0.00838 0.04515
Hf2 -0.00145 -0.00838 -0.04515
Hf3 -0.00145 0.00838 0.04515
Hf4 0.00145 -0.00838 -0.04515
Hf5 -0.03516 0.00530 0.01378
Hf6 0.03516 -0.00530 -0.01378
Hf7 0.03516 0.00530 0.01378
Hf8 -0.03785 0.01572 -0.01764
Hf9 -0.03516 -0.00530 -0.01378
Hf10 0.03785 -0.01572 0.01764
Hf11 0.00000 0.08487 -0.02760
Hf12 0.03785 0.01572 -0.01764
Hf13 0.00000 -0.08487 0.02760
Hf14 -0.03785 -0.01572 0.01764
Hf15 0.00000 0.07463 0.00345
Hf16 0.00000 -0.07463 -0.00345

strain yz -2%
stress -0.0654 -0.0193 -0.0308 -1.1910 0.0000 0.0000
Ga1 0.00000 0.00180 0.00997
Ga2 0.00000 -0.00180 -0.00997
Mo1 -0.01082 -0.00243 -0.02227
Mo2 0.01082 0.00243 0.02227
Mo3 0.01082 -0.00243 -0.02227
Mo4 -0.01082 0.00243 0.02227
Mo5 0.00000 0.01293 0.03060
Mo6 0.00000 -0.01293 -0.03060
Mo7 0.00000 0.00000 0.00000
Mo8 0.00000 0.00000 0.00000
Hf1 0.00145 0.00838 -0.04515
Hf2 -0.00145 -0.00838 0.04515
Hf3 -0.00145 0.00838 -0.04515
Hf4 0.00145 -0.00838 0.04515
Hf5 0.03785 -0.01572 -0.01764
Hf6 -0.03785 0.01572 0.01764
Hf7 -0.03785 -0.01572 -0.01764
Hf8 0.03516 -0.00530 0.01378
Hf9 0.03785 0.01572 0.01764
Hf10 -0.03516 0.00530 -0.01378
Hf11 0.00000 -0.07463 0.00345
Hf12 -0.03516 -0.00530 0.01378
Hf13 0.00000 0.07463 -0.00345
Hf14 0.03516 0.00530 -0.01378
Hf15 0.00000 -0.08487 -0.02760
Hf16 0.00000 0.08487 0.02760

strain xz +2%
stress -0.0676 -0.0081 -0.0392 0.0000 1.1063 0.0000
Ga1 0.00000 -0.00182 0.00000
Ga2 0.00000 0.00182 0.00000
Mo1 -0.01037 -0.00014 -0.01243
Mo2 0.01037 0.00014 0.01243
Mo3 0.01037 -0.00014 0.01243
Mo4 -0.01037 0.00014 -0.01243
Mo5 0.00000 0.00874 0.00000
Mo6 0.00000 -0.00874 0.00000
Mo7 0.00000 0.00000 0.00000
Mo8 0.00000 0.00000 0.00000
Hf1 0.00549 0.00649 -0.00356
Hf2 -0.00549 -0.00649 0.00356
Hf3 -0.00549 0.00649 0.00356
Hf4 0.00549 -0.00649 -0.00356
Hf5 -0.00026 -0.02519 0.06376
Hf6 0.00026 0.02519 -0.06376
Hf7 0.00231 0.02108 -0.07215
Hf8 0.00231 -0.02108 -0.07215
Hf9 -0.00231 -0.02108 0.07215
Hf10 -0.00231 0.02108 0.07215
Hf11 -0.02470 0.00462 -0.00814
Hf12 -0.00026 0.02519 0.06376
Hf13 0.02470 -0.00462 0.00814
Hf14 0.00026 -0.02519 -0.06376
Hf15 -0.02470 -0.00462 -0.00814
Hf16 0.02470 0.00462 0.00814

strain xz -2%
stress -0.0676 -0.0081 -0.0392 0.0000 -1.1063 0.0000
Ga1 0.00000 -0.00182 0.00000
Ga2 0.00000 0.00182 0.00000
Mo1 -0.01037 -0.00014 0.01243
Mo2 0.01037 0.00014 -0.01243
Mo3 0.01037 -0.00014 -0.01243
Mo4 -0.01037 0.00014 0.01243
Mo5 0.00000 0.00874 0.00000
Mo6 0.00000 -0.00874 0.00000
Mo7 0.00000 0.00000 0.00000
Mo8 0.00000 0.00000 0.00000
Hf1 0.00549 0.00649 0.00356
Hf2 -0.00549 -0.00649 -0.00356
Hf3 -0.00549 0.00649 -0.00356
Hf4 0.00549 -0.00649 0.00356
Hf5 -0.00231 0.02108 -0.07215
Hf6 0.00231 -0.02108 0.07215
Hf7 0.00026 -0.02519 0.06376
Hf8 0.00026 0.02519 0.06376
Hf9 -0.00026 0.02519 -0.06376
Hf10 -0.00026 -0.02519 -0.06376
Hf11 0.02470 0.00462 -0.00814
Hf12 -0.00231 -0.02108 -0.07215
Hf13 -0.02470 -0.00462 0.00814
Hf14 0.00231 0.02108 0.07215
Hf15 0.02470 -0.00462 -0.00814
Hf16 -0.02470 0.00462 0.00814

strain xy +2%
stress -0.0393 -0.0292 -0.0210 0.0000 0.0000 1.1778
Ga1 0.00589 -0.00309 0.00000
Ga2 -0.00589 0.00309 0.00000
Mo1 0.00675 -0.06713 0.00000
Mo2 -0.00675 0.06713 0.00000
Mo3 0.02333 0.06079 0.00000
Mo4 -0.02333 -0.06079 0.00000
Mo5 -0.05710 0.01262 0.00000
Mo6 0.05710 -0.01262 0.00000
Mo7 0.00000 0.00000 0.00000
Mo8 0.00000 0.00000 0.00000
Hf1 -0.01254 -0.03404 0.00000
Hf2 0.01254 0.03404 0.00000
Hf3 -0.01255 0.04324 0.00000
Hf4 0.01255 -0.04324 0.00000
Hf5 -0.00686 0.04742 -0.04554
Hf6 0.00686 -0.04742 0.04554
Hf7 -0.00291 -0.05785 0.04473
Hf8 0.00686 -0.04742 -0.04554
Hf9 0.00291 0.05785 -0.04473
Hf10 -0.00686 0.04742 0.04554
Hf11 -0.07166 0.00234 -0.00599
Hf12 0.00291 0.05785 0.04473
Hf13 0.07166 -0.00234 0.00599
Hf14 -0.00291 -0.05785 -0.04473
Hf15 0.07166 -0.00234 -0.00599
Hf16 -0.07166 0.00234 0.00599

strain xy -2%
stress -0.0393 -0.0292 -0.0210 0.0000 0.0000 -1.1778
Ga1 -0.00589 -0.00309 0.00000
Ga2 0.00589 0.00309 0.00000
Mo1 -0.02333 0.06079 0.00000
Mo2 0.02333 -0.06079 0.00000
Mo3 -0.00675 -0.06713 0.00000
Mo4 0.00675 0.06713 0.00000
Mo5 0.05710 0.01262 0.00000
Mo6 -0.05710 -0.01262 0.00000
Mo7 0.00000 0.00000 0.00000
Mo8 0.00000 0.00000 0.00000
Hf1 0.01255 0.04324 0.00000
Hf2 -0.01255 -0.04324 0.00000
Hf3 0.01254 -0.03404 0.00000
Hf4 -0.01254 0.03404 0.00000
Hf5 0.00291 -0.05785 0.04473
Hf6 -0.00291 0.05785 -0.04473
Hf7 0.00686 0.04742 -0.04554
Hf8 -0.00291 0.05785 0.04473
Hf9 -0.00686 -0.04742 0.04554
Hf10 0.00291 -0.05785 -0.04473
Hf11 0.07166 0.00234 -0.00599
Hf12 -0.00686 -0.04742 -0.04554
Hf13 -0.07166 -0.00234 0.00599
Hf14 0.00686 0.04742 0.04554
Hf15 -0.07166 -0.00234 -0.00599
Hf16 0.07166 0.00234 0.00599
```

### The squeezed cell

Its vectors, as rows in Å, are:

```
 0.0000   0.0000  -8.2133
-8.3727   0.0000   0.0000
-4.1863   7.3245   0.0000
```

It returned this stress in GPa, positive in tension:

```
-1.7238   0.0000   0.0000
 0.0000  -1.7279   0.0000
 0.0000   0.0000  -1.7223
```

So its pressure is +1.7206 GPa from the relaxed cell's 0.0040, at a volume -1.20% from it. The largest force left on an atom is 2.7 meV/Å. Its displaced cells returned these forces in eV/Å, with the shifts in Å:

```
at rest
Ga1 0.00000 -0.00003 0.00000
Ga2 0.00000 0.00003 0.00000
Mo1 0.00076 -0.00002 0.00000
Mo2 -0.00076 0.00002 0.00000
Mo3 -0.00076 -0.00002 0.00000
Mo4 0.00076 0.00002 0.00000
Mo5 0.00000 -0.00120 0.00000
Mo6 0.00000 0.00120 0.00000
Mo7 0.00000 0.00000 0.00000
Mo8 0.00000 0.00000 0.00000
Hf1 0.00084 -0.00049 0.00000
Hf2 -0.00084 0.00049 0.00000
Hf3 -0.00084 -0.00049 0.00000
Hf4 0.00084 0.00049 0.00000
Hf5 0.00268 -0.00023 -0.00014
Hf6 -0.00268 0.00023 0.00014
Hf7 -0.00268 -0.00023 -0.00014
Hf8 -0.00268 0.00023 -0.00014
Hf9 0.00268 0.00023 0.00014
Hf10 0.00268 -0.00023 0.00014
Hf11 0.00000 -0.00187 0.00021
Hf12 0.00268 0.00023 -0.00014
Hf13 0.00000 0.00187 -0.00021
Hf14 -0.00268 -0.00023 0.00014
Hf15 0.00000 0.00187 0.00021
Hf16 0.00000 -0.00187 -0.00021

Ga1 moved by -0.00533 0.00933 -0.01046
Ga1 0.04588 -0.05226 0.04414
Ga2 -0.00018 0.00120 -0.00503
Mo1 -0.01309 -0.00054 -0.00197
Mo2 -0.00018 0.00038 -0.00051
Mo3 -0.01390 -0.00039 -0.00194
Mo4 0.00000 -0.00072 -0.00050
Mo5 -0.00004 -0.00025 0.00219
Mo6 0.00100 0.00172 -0.00056
Mo7 -0.00112 -0.00091 0.00037
Mo8 -0.00112 0.00020 -0.00079
Hf1 0.00041 -0.00166 -0.00056
Hf2 0.00334 0.00768 0.00082
Hf3 -0.00127 0.00045 -0.00057
Hf4 -0.00550 0.01328 0.00085
Hf5 0.00670 0.00225 -0.00642
Hf6 -0.00658 -0.00125 -0.00376
Hf7 -0.00886 0.00312 -0.00913
Hf8 -0.00058 0.00851 -0.00291
Hf9 0.00186 0.00455 0.00072
Hf10 -0.00070 -0.00259 -0.00420
Hf11 -0.00038 -0.00160 0.00120
Hf12 -0.00392 0.01399 -0.00722
Hf13 -0.00007 0.00194 -0.00069
Hf14 -0.00126 -0.00188 -0.00185
Hf15 -0.00006 0.00589 -0.00159
Hf16 -0.00039 -0.00112 -0.00009

Ga1 moved by 0.00533 -0.00933 0.01046
Ga1 -0.04584 0.05229 -0.04441
Ga2 0.00018 -0.00116 0.00507
Mo1 0.01469 0.00061 0.00190
Mo2 -0.00134 -0.00035 0.00052
Mo3 0.01214 0.00036 0.00193
Mo4 0.00153 0.00076 0.00053
Mo5 0.00006 -0.00220 -0.00224
Mo6 -0.00099 0.00069 0.00057
Mo7 0.00111 0.00091 -0.00037
Mo8 0.00111 -0.00022 0.00080
Hf1 0.00128 0.00070 0.00057
Hf2 -0.00492 -0.00665 -0.00074
Hf3 -0.00041 -0.00142 0.00056
Hf4 0.00684 -0.01174 -0.00072
Hf5 -0.00115 -0.00272 0.00595
Hf6 0.00122 0.00179 0.00411
Hf7 0.00304 -0.00341 0.00818
Hf8 -0.00503 -0.00830 0.00281
Hf9 0.00353 -0.00404 -0.00050
Hf10 0.00620 0.00226 0.00465
Hf11 0.00037 -0.00216 -0.00077
Hf12 0.01000 -0.01447 0.00760
Hf13 0.00006 0.00179 0.00025
Hf14 -0.00412 0.00141 0.00208
Hf15 0.00007 -0.00214 0.00198
Hf16 0.00037 -0.00262 -0.00031

Mo1 moved by -0.01071 0.00000 -0.01050
Ga1 -0.02780 0.00037 -0.00183
Ga2 -0.00018 -0.00076 -0.00054
Mo1 0.16463 -0.01428 0.13298
Mo2 0.00255 -0.00325 0.00763
Mo3 -0.03330 -0.00083 -0.01030
Mo4 0.00583 -0.00118 -0.01064
Mo5 -0.01660 0.02178 -0.00530
Mo6 0.00159 0.00040 -0.01163
Mo7 -0.03307 0.01063 -0.03961
Mo8 0.00136 -0.00025 -0.00343
Hf1 0.00007 0.00150 -0.00411
Hf2 -0.00783 0.00355 -0.00266
Hf3 -0.00003 -0.00150 0.00165
Hf4 -0.00126 0.00085 0.00378
Hf5 -0.01802 0.00590 -0.01941
Hf6 -0.00471 0.00025 -0.00183
Hf7 -0.00665 0.00284 0.00077
Hf8 -0.00506 -0.00051 0.00432
Hf9 -0.01028 -0.00519 -0.00961
Hf10 0.00685 -0.00481 -0.01113
Hf11 -0.00966 -0.01963 -0.00997
Hf12 0.00111 0.00144 -0.00658
Hf13 0.00205 0.00600 -0.00072
Hf14 -0.00545 -0.00067 0.00160
Hf15 -0.00209 0.00350 0.00197
Hf16 -0.00405 -0.00614 -0.00541

Mo1 moved by 0.01071 0.00000 0.01050
Ga1 0.02623 -0.00063 0.00205
Ga2 0.00020 0.00079 0.00050
Mo1 -0.16367 0.01489 -0.13332
Mo2 -0.00391 0.00318 -0.00763
Mo3 0.03258 0.00090 0.00968
Mo4 -0.00438 0.00121 0.01106
Mo5 0.01695 -0.02537 0.00497
Mo6 -0.00142 0.00196 0.01193
Mo7 0.03459 -0.01154 0.04140
Mo8 -0.00085 0.00008 0.00295
Hf1 0.00159 -0.00259 0.00404
Hf2 0.00597 -0.00215 0.00277
Hf3 -0.00166 0.00056 -0.00154
Hf4 0.00297 0.00025 -0.00378
Hf5 0.02270 -0.00585 0.01768
Hf6 -0.00078 0.00017 0.00214
Hf7 0.00119 -0.00335 -0.00114
Hf8 -0.00038 0.00097 -0.00464
Hf9 0.01532 0.00535 0.00959
Hf10 -0.00174 0.00449 0.01196
Hf11 0.00989 0.01690 0.01065
Hf12 0.00419 -0.00117 0.00644
Hf13 -0.00210 -0.00231 0.00024
Hf14 0.00015 0.00017 -0.00126
Hf15 0.00200 0.00033 -0.00154
Hf16 0.00435 0.00279 0.00480

Mo1 moved by -0.00744 0.01302 0.00000
Ga1 -0.01888 -0.00049 0.00000
Ga2 -0.00150 -0.00075 0.00000
Mo1 0.13230 -0.17182 0.00000
Mo2 0.00542 0.00067 0.00000
Mo3 -0.02439 0.00338 0.00000
Mo4 0.00279 -0.00446 0.00000
Mo5 -0.03302 0.05586 0.00000
Mo6 0.00324 -0.00067 0.00000
Mo7 -0.01767 0.00982 -0.02675
Mo8 -0.01767 0.00982 0.02675
Hf1 -0.00081 0.00090 0.00000
Hf2 -0.01953 0.02176 0.00000
Hf3 0.00248 -0.00139 0.00000
Hf4 0.00093 0.00642 0.00000
Hf5 -0.00618 0.00884 -0.00413
Hf6 -0.00358 0.00202 -0.00499
Hf7 -0.00623 -0.00133 -0.00012
Hf8 -0.00358 0.00202 0.00499
Hf9 0.01094 0.01804 0.00525
Hf10 -0.00618 0.00884 0.00413
Hf11 0.00012 0.00428 0.00355
Hf12 0.01094 0.01804 -0.00525
Hf13 -0.00192 0.00364 0.00030
Hf14 -0.00623 -0.00133 0.00012
Hf15 -0.00192 0.00364 -0.00030
Hf16 0.00012 0.00428 -0.00355

Mo1 moved by 0.00744 -0.01302 0.00000
Ga1 0.01818 0.00014 0.00000
Ga2 0.00146 0.00084 0.00000
Mo1 -0.13135 0.17159 0.00000
Mo2 -0.00688 -0.00054 0.00000
Mo3 0.02351 -0.00283 0.00000
Mo4 -0.00141 0.00459 0.00000
Mo5 0.03371 -0.05963 0.00000
Mo6 -0.00330 0.00337 0.00000
Mo7 0.01857 -0.01026 0.02805
Mo8 0.01857 -0.01026 -0.02805
Hf1 0.00244 -0.00202 0.00000
Hf2 0.01679 -0.01889 0.00000
Hf3 -0.00404 0.00040 0.00000
Hf4 0.00063 -0.00587 0.00000
Hf5 0.01136 -0.00931 0.00309
Hf6 -0.00183 -0.00138 0.00520
Hf7 0.00086 0.00084 -0.00014
Hf8 -0.00183 -0.00138 -0.00520
Hf9 -0.00604 -0.01791 -0.00530
Hf10 0.01136 -0.00931 -0.00309
Hf11 0.00026 -0.00763 -0.00283
Hf12 -0.00604 -0.01791 0.00530
Hf13 0.00195 0.00007 -0.00053
Hf14 0.00086 0.00084 0.00014
Hf15 0.00195 0.00007 0.00053
Hf16 0.00026 -0.00763 0.00283

Mo5 moved by -0.00533 0.00933 -0.01046
Ga1 -0.00008 0.00094 0.00224
Ga2 0.00100 0.00055 -0.00055
Mo1 -0.02855 0.03893 -0.00484
Mo2 0.00082 -0.00197 -0.01195
Mo3 0.01177 0.02102 -0.00486
Mo4 0.00067 -0.00006 -0.01196
Mo5 0.06431 -0.13406 0.13478
Mo6 -0.00125 0.00104 0.00895
Mo7 -0.00037 -0.00645 -0.00267
Mo8 -0.00033 0.03289 -0.04885
Hf1 -0.00110 -0.00001 -0.00282
Hf2 -0.01022 0.01391 -0.00334
Hf3 0.00124 -0.00031 -0.00282
Hf4 0.00163 0.00698 -0.00326
Hf5 -0.00032 -0.00028 0.00003
Hf6 0.00209 0.00281 -0.00533
Hf7 0.00148 -0.00056 -0.00076
Hf8 -0.01250 0.00669 -0.00707
Hf9 -0.01903 -0.00041 -0.01062
Hf10 0.00178 0.00100 0.00226
Hf11 -0.00162 -0.00200 -0.00031
Hf12 -0.00410 0.00357 -0.00186
Hf13 -0.00258 0.02112 -0.02184
Hf14 -0.00060 0.00073 0.00304
Hf15 -0.00253 -0.00648 -0.00998
Hf16 -0.00161 0.00041 0.00437

Mo5 moved by 0.00533 -0.00933 0.01046
Ga1 0.00002 -0.00101 -0.00219
Ga2 -0.00099 -0.00048 0.00058
Mo1 0.02925 -0.03811 0.00538
Mo2 -0.00203 0.00197 0.01153
Mo3 -0.01261 -0.02046 0.00537
Mo4 0.00053 0.00024 0.01151
Mo5 -0.06420 0.13137 -0.13408
Mo6 0.00124 0.00138 -0.00891
Mo7 0.00035 0.00687 0.00294
Mo8 0.00038 -0.03120 0.04729
Hf1 0.00270 -0.00085 0.00283
Hf2 0.00925 -0.01415 0.00306
Hf3 -0.00277 -0.00057 0.00284
Hf4 -0.00028 -0.00670 0.00314
Hf5 0.00573 -0.00023 -0.00040
Hf6 -0.00713 -0.00228 0.00540
Hf7 -0.00688 0.00006 0.00045
Hf8 0.00756 -0.00607 0.00700
Hf9 0.02351 0.00067 0.01051
Hf10 0.00363 -0.00170 -0.00188
Hf11 0.00165 -0.00174 0.00062
Hf12 0.00917 -0.00303 0.00181
Hf13 0.00249 -0.01819 0.02305
Hf14 -0.00477 -0.00139 -0.00274
Hf15 0.00254 0.00986 0.00961
Hf16 0.00166 -0.00424 -0.00470

Mo7 moved by -0.00744 0.01302 0.00000
Ga1 -0.00157 -0.00049 0.00070
Ga2 -0.00155 -0.00050 0.00069
Mo1 -0.01771 0.01020 -0.02007
Mo2 -0.01829 0.01000 -0.01862
Mo3 -0.00533 0.00239 0.00518
Mo4 -0.00413 0.00239 0.00563
Mo5 -0.00054 0.01608 0.02348
Mo6 -0.00045 0.01932 0.02469
Mo7 0.11379 -0.20324 -0.00246
Mo8 -0.00076 -0.00269 -0.00269
Hf1 -0.00692 0.01261 -0.00094
Hf2 -0.00858 0.01354 -0.00097
Hf3 0.00303 0.00461 -0.00039
Hf4 0.00466 0.00541 -0.00034
Hf5 0.00319 0.00001 0.00064
Hf6 -0.00227 0.00064 0.00075
Hf7 -0.00280 -0.00269 -0.00126
Hf8 -0.02732 0.01539 0.00112
Hf9 0.00257 -0.00212 -0.00117
Hf10 -0.02319 0.01525 0.00167
Hf11 -0.00114 0.03882 -0.00253
Hf12 0.00041 0.00285 -0.00153
Hf13 -0.00150 0.04118 -0.00257
Hf14 -0.00474 0.00255 -0.00117
Hf15 0.00063 0.00111 -0.00367
Hf16 0.00053 -0.00262 -0.00417

Mo7 moved by 0.00000 0.00000 -0.01500
Ga1 0.00000 -0.00102 -0.00031
Ga2 0.00000 -0.00086 -0.00030
Mo1 -0.02613 0.01703 -0.03191
Mo2 -0.02614 0.01624 -0.03049
Mo3 0.02613 0.01703 -0.03191
Mo4 0.02614 0.01624 -0.03049
Mo5 0.00000 -0.03840 -0.03705
Mo6 0.00000 -0.03436 -0.03588
Mo7 0.00000 0.00283 0.25036
Mo8 0.00000 -0.00310 -0.04378
Hf1 0.00197 0.00089 0.00249
Hf2 0.00032 0.00184 0.00253
Hf3 -0.00197 0.00089 0.00249
Hf4 -0.00032 0.00184 0.00253
Hf5 0.00655 -0.00339 -0.00312
Hf6 0.00126 -0.00294 -0.00295
Hf7 -0.00655 -0.00339 -0.00312
Hf8 0.00275 -0.00248 -0.00173
Hf9 -0.00126 -0.00294 -0.00295
Hf10 0.00789 -0.00291 -0.00153
Hf11 0.00000 0.00537 0.00217
Hf12 -0.00275 -0.00248 -0.00173
Hf13 0.00000 0.00864 0.00161
Hf14 -0.00789 -0.00291 -0.00153
Hf15 0.00000 0.00798 -0.00148
Hf16 0.00000 0.00435 -0.00195

Hf1 moved by -0.01071 0.00000 -0.01050
Ga1 -0.00085 -0.00001 -0.00058
Ga2 -0.00202 -0.00588 0.00076
Mo1 -0.00007 0.00089 -0.00412
Mo2 -0.00754 0.01099 -0.00259
Mo3 0.00008 0.00216 0.00157
Mo4 -0.00138 0.00135 0.00382
Mo5 0.00009 0.00105 -0.00286
Mo6 -0.00879 0.00729 -0.00325
Mo7 -0.00324 0.00533 0.00258
Mo8 -0.00236 0.00422 0.00093
Hf1 0.12963 -0.02578 0.08263
Hf2 0.00148 0.00065 0.00835
Hf3 -0.04880 -0.00370 0.00132
Hf4 0.00101 0.00000 0.00115
Hf5 0.00166 -0.00027 -0.00424
Hf6 -0.00392 -0.01055 -0.01934
Hf7 -0.00191 0.00081 0.00013
Hf8 -0.00624 0.01552 -0.02286
Hf9 0.00624 0.00262 0.00398
Hf10 -0.00819 -0.01543 -0.00671
Hf11 0.00282 -0.00519 -0.00622
Hf12 0.00396 0.00218 0.00102
Hf13 -0.02980 0.00173 -0.01283
Hf14 -0.00352 0.00325 0.00099
Hf15 -0.00611 0.00192 -0.00038
Hf16 -0.01223 0.00486 -0.02324

Hf1 moved by 0.01071 0.00000 0.01050
Ga1 0.00087 -0.00002 0.00056
Ga2 0.00208 0.00594 -0.00081
Mo1 0.00145 -0.00092 0.00403
Mo2 0.00626 -0.01097 0.00284
Mo3 -0.00154 -0.00227 -0.00162
Mo4 0.00285 -0.00130 -0.00375
Mo5 -0.00012 -0.00343 0.00282
Mo6 0.00884 -0.00498 0.00318
Mo7 0.00321 -0.00527 -0.00257
Mo8 0.00241 -0.00426 -0.00095
Hf1 -0.12818 0.02477 -0.08252
Hf2 -0.00308 0.00028 -0.00814
Hf3 0.04818 0.00297 -0.00168
Hf4 0.00060 0.00097 -0.00112
Hf5 0.00381 -0.00013 0.00404
Hf6 -0.00152 0.01115 0.01976
Hf7 -0.00340 -0.00133 -0.00037
Hf8 0.00093 -0.01470 0.02211
Hf9 -0.00089 -0.00215 -0.00371
Hf10 0.01349 0.01463 0.00677
Hf11 -0.00292 0.00154 0.00656
Hf12 0.00144 -0.00165 -0.00127
Hf13 0.02842 0.00209 0.01160
Hf14 -0.00187 -0.00385 -0.00072
Hf15 0.00595 0.00186 0.00098
Hf16 0.01272 -0.00898 0.02398

Hf1 moved by -0.00744 0.01302 0.00000
Ga1 0.00198 -0.00021 0.00000
Ga2 0.00524 0.00980 0.00000
Mo1 -0.00225 0.00061 0.00000
Mo2 -0.00968 0.02722 0.00000
Mo3 -0.00147 0.00134 0.00000
Mo4 -0.00044 0.00686 0.00000
Mo5 -0.00034 0.00079 0.00000
Mo6 -0.01422 0.01891 0.00000
Mo7 -0.00900 0.01232 -0.00071
Mo8 -0.00900 0.01232 0.00071
Hf1 0.12124 -0.14588 0.00000
Hf2 0.00048 -0.00084 0.00000
Hf3 -0.03845 -0.00529 0.00000
Hf4 0.00034 -0.00030 0.00000
Hf5 0.00550 0.00581 -0.00471
Hf6 -0.00353 0.01111 0.02067
Hf7 -0.00357 0.00618 -0.00035
Hf8 -0.00353 0.01111 -0.02067
Hf9 0.00220 0.00227 -0.00001
Hf10 0.00550 0.00581 0.00471
Hf11 -0.00764 0.00394 0.01503
Hf12 0.00220 0.00227 0.00001
Hf13 -0.01518 0.00187 -0.00732
Hf14 -0.00357 0.00618 0.00035
Hf15 -0.01518 0.00187 0.00732
Hf16 -0.00764 0.00394 -0.01503

Hf1 moved by 0.00744 -0.01302 0.00000
Ga1 -0.00198 0.00012 0.00000
Ga2 -0.00496 -0.00944 0.00000
Mo1 0.00379 -0.00071 0.00000
Mo2 0.00685 -0.02475 0.00000
Mo3 -0.00010 -0.00138 0.00000
Mo4 0.00176 -0.00686 0.00000
Mo5 0.00022 -0.00309 0.00000
Mo6 0.01561 -0.01877 0.00000
Mo7 0.00902 -0.01240 0.00053
Mo8 0.00902 -0.01240 -0.00053
Hf1 -0.11945 0.14435 0.00000
Hf2 -0.00224 0.00180 0.00000
Hf3 0.03708 0.00490 0.00000
Hf4 0.00124 0.00128 0.00000
Hf5 -0.00029 -0.00644 0.00454
Hf6 -0.00179 -0.01053 -0.01999
Hf7 -0.00173 -0.00663 0.00010
Hf8 -0.00179 -0.01053 0.01999
Hf9 0.00324 -0.00176 0.00033
Hf10 -0.00029 -0.00644 -0.00454
Hf11 0.00786 -0.00771 -0.01520
Hf12 0.00324 -0.00176 -0.00033
Hf13 0.01479 0.00175 0.00677
Hf14 -0.00173 -0.00663 -0.00010
Hf15 0.01479 0.00175 -0.00677
Hf16 0.00786 -0.00771 0.01520

Hf5 moved by 0.00000 0.00000 -0.01500
Ga1 0.00326 0.00328 -0.00737
Ga2 -0.00650 -0.00291 -0.00497
Mo1 -0.00391 0.00118 -0.02091
Mo2 -0.00516 0.00327 0.00182
Mo3 -0.00040 -0.00020 0.00167
Mo4 0.00291 -0.00741 -0.01148
Mo5 0.00115 0.00089 0.00158
Mo6 0.00743 0.00407 -0.00889
Mo7 0.00200 0.00024 -0.00308
Mo8 -0.00272 0.00001 -0.00163
Hf1 0.00267 0.00596 -0.00781
Hf2 0.00114 -0.02134 -0.02956
Hf3 -0.00043 -0.00049 0.00081
Hf4 -0.00105 0.00177 0.00358
Hf5 0.00279 0.00764 0.12908
Hf6 -0.00305 -0.00142 0.00006
Hf7 0.00062 -0.00252 0.00111
Hf8 -0.00278 -0.00135 0.00164
Hf9 0.00328 0.01171 -0.00487
Hf10 -0.00027 0.00395 -0.03860
Hf11 -0.00040 -0.00216 -0.00563
Hf12 0.00332 -0.00094 -0.00257
Hf13 0.00174 0.00139 0.00388
Hf14 -0.00142 -0.00088 0.00479
Hf15 0.00397 0.00075 0.00029
Hf16 -0.00819 -0.00448 -0.00295

Hf5 moved by 0.00000 0.00000 0.01500
Ga1 -0.00368 -0.00351 0.00785
Ga2 0.00628 0.00266 0.00477
Mo1 0.00589 -0.00155 0.02206
Mo2 0.00390 -0.00328 -0.00175
Mo3 -0.00108 0.00020 -0.00173
Mo4 -0.00142 0.00721 0.01153
Mo5 -0.00115 -0.00341 -0.00170
Mo6 -0.00719 -0.00161 0.00888
Mo7 -0.00185 -0.00036 0.00298
Mo8 0.00281 -0.00005 0.00163
Hf1 -0.00097 -0.00677 0.00773
Hf2 -0.00297 0.02315 0.03046
Hf3 -0.00127 -0.00053 -0.00077
Hf4 0.00273 -0.00077 -0.00354
Hf5 0.00147 -0.00794 -0.12967
Hf6 -0.00236 0.00184 0.00019
Hf7 -0.00564 0.00202 -0.00136
Hf8 -0.00268 0.00180 -0.00189
Hf9 0.00206 -0.01109 0.00490
Hf10 0.00570 -0.00438 0.03723
Hf11 0.00050 -0.00153 0.00605
Hf12 0.00210 0.00141 0.00231
Hf13 -0.00170 0.00228 -0.00433
Hf14 -0.00390 0.00036 -0.00450
Hf15 -0.00396 0.00301 0.00013
Hf16 0.00838 0.00084 0.00253

Hf5 moved by -0.01500 0.00000 0.00000
Ga1 -0.00286 -0.00206 0.00536
Ga2 -0.00671 -0.00257 -0.00447
Mo1 -0.01047 0.00364 -0.01740
Mo2 -0.00369 -0.00078 0.00022
Mo3 -0.00545 -0.00140 0.00084
Mo4 -0.00937 0.01531 0.00788
Mo5 0.00160 0.00289 -0.00147
Mo6 -0.02287 -0.00762 0.01023
Mo7 0.00035 -0.00033 0.00386
Mo8 -0.02712 0.01301 -0.00514
Hf1 -0.00759 -0.00857 0.00700
Hf2 -0.00415 -0.00042 0.00168
Hf3 -0.00084 -0.00149 -0.00111
Hf4 0.00422 -0.00201 -0.00166
Hf5 0.14460 -0.00392 0.00048
Hf6 0.00007 0.00299 -0.00021
Hf7 -0.04228 -0.00123 -0.00324
Hf8 -0.00134 0.00080 -0.00007
Hf9 0.00069 -0.00158 -0.00052
Hf10 0.00216 -0.00159 0.00304
Hf11 0.00039 -0.00374 -0.00021
Hf12 0.00587 0.00199 0.00047
Hf13 0.00324 0.00155 0.00118
Hf14 0.00193 -0.00250 0.00134
Hf15 -0.00063 0.00975 -0.00034
Hf16 -0.01975 -0.01012 -0.00773

Hf5 moved by 0.01500 0.00000 0.00000
Ga1 0.00281 0.00194 -0.00522
Ga2 0.00660 0.00234 0.00431
Mo1 0.01204 -0.00370 0.01781
Mo2 0.00234 0.00066 -0.00032
Mo3 0.00396 0.00139 -0.00076
Mo4 0.01072 -0.01573 -0.00819
Mo5 -0.00167 -0.00532 0.00154
Mo6 0.02400 0.01046 -0.01077
Mo7 -0.00034 0.00033 -0.00395
Mo8 0.02814 -0.01358 0.00551
Hf1 0.00910 0.00763 -0.00695
Hf2 0.00256 0.00142 -0.00172
Hf3 -0.00073 0.00058 0.00114
Hf4 -0.00253 0.00305 0.00163
Hf5 -0.13992 0.00353 -0.00084
Hf6 -0.00542 -0.00252 0.00047
Hf7 0.03519 0.00074 0.00303
Hf8 -0.00405 -0.00032 -0.00017
Hf9 0.00463 0.00209 0.00071
Hf10 0.00331 0.00114 -0.00293
Hf11 -0.00051 -0.00003 0.00062
Hf12 -0.00047 -0.00148 -0.00074
Hf13 -0.00326 0.00221 -0.00158
Hf14 -0.00739 0.00193 -0.00114
Hf15 0.00040 -0.00571 0.00083
Hf16 0.02052 0.00695 0.00769

Hf5 moved by -0.00744 0.01302 0.00000
Ga1 -0.00048 -0.00044 -0.00045
Ga2 0.00371 0.00764 0.00395
Mo1 -0.00549 0.01045 -0.01508
Mo2 -0.00173 0.00163 -0.00039
Mo3 -0.00146 -0.00267 -0.00177
Mo4 -0.00654 0.02649 0.00777
Mo5 0.00046 0.00157 0.00013
Mo6 -0.01526 0.00094 0.00751
Mo7 -0.00223 -0.00119 0.00460
Mo8 -0.02419 0.01533 -0.00479
Hf1 0.00589 0.00694 -0.00580
Hf2 -0.00505 0.00948 0.01712
Hf3 0.00196 0.00375 0.00098
Hf4 0.00510 -0.00023 -0.00111
Hf5 0.07625 -0.11071 -0.00685
Hf6 -0.00374 -0.00312 0.00135
Hf7 -0.02287 -0.00365 0.00032
Hf8 -0.00250 -0.00032 -0.00145
Hf9 0.00006 0.02239 -0.00984
Hf10 0.00355 -0.00124 0.00525
Hf11 -0.00023 -0.00492 0.00026
Hf12 0.00573 0.00218 -0.00091
Hf13 0.00369 -0.00155 0.00247
Hf14 -0.00232 -0.00026 0.00021
Hf15 -0.01289 0.02274 -0.00296
Hf16 0.00056 -0.00125 -0.00051

Hf5 moved by 0.00744 -0.01302 0.00000
Ga1 0.00043 0.00038 0.00042
Ga2 -0.00389 -0.00765 -0.00405
Mo1 0.00716 -0.01050 0.01543
Mo2 0.00042 -0.00154 0.00031
Mo3 -0.00004 0.00275 0.00180
Mo4 0.00824 -0.02763 -0.00836
Mo5 -0.00046 -0.00395 -0.00008
Mo6 0.01552 0.00176 -0.00767
Mo7 0.00220 0.00122 -0.00477
Mo8 0.02533 -0.01589 0.00517
Hf1 -0.00419 -0.00776 0.00584
Hf2 0.00346 -0.00830 -0.01676
Hf3 -0.00361 -0.00482 -0.00098
Hf4 -0.00348 0.00124 0.00110
Hf5 -0.07139 0.11095 0.00603
Hf6 -0.00167 0.00354 -0.00114
Hf7 0.01727 0.00306 -0.00052
Hf8 -0.00287 0.00081 0.00124
Hf9 0.00520 -0.02269 0.01057
Hf10 0.00175 0.00081 -0.00494
Hf11 0.00015 0.00111 0.00018
Hf12 -0.00043 -0.00164 0.00053
Hf13 -0.00361 0.00533 -0.00287
Hf14 -0.00310 -0.00027 0.00005
Hf15 0.01230 -0.01786 0.00344
Hf16 -0.00067 -0.00246 0.00005

Hf11 moved by -0.00744 0.01302 0.00000
Ga1 -0.00049 0.00071 0.00028
Ga2 -0.00010 0.00286 0.00242
Mo1 0.00952 0.01106 0.00647
Mo2 -0.00427 0.00091 -0.00006
Mo3 -0.01902 0.01615 0.01025
Mo4 0.00421 -0.00132 -0.00296
Mo5 -0.00235 0.00031 0.00144
Mo6 -0.00353 0.00922 -0.01709
Mo7 -0.00135 0.03934 -0.00593
Mo8 0.00059 -0.00077 0.00530
Hf1 -0.00478 0.00666 0.01202
Hf2 -0.01306 0.00216 -0.00807
Hf3 -0.00199 0.00153 0.00095
Hf4 -0.01152 -0.00088 0.00833
Hf5 0.00454 -0.00209 -0.00008
Hf6 -0.00082 -0.00418 0.00136
Hf7 -0.00407 -0.00254 0.00033
Hf8 -0.00995 0.02434 -0.00304
Hf9 0.00402 -0.00182 -0.00034
Hf10 0.00009 -0.00144 0.00190
Hf11 0.06090 -0.11730 -0.01361
Hf12 0.00917 0.00978 0.00087
Hf13 0.00302 -0.00082 0.00014
Hf14 -0.01963 0.01048 -0.00611
Hf15 0.00080 0.00388 0.00138
Hf16 0.00007 -0.00625 0.00386

Hf11 moved by 0.00744 -0.01302 0.00000
Ga1 0.00056 -0.00073 -0.00030
Ga2 0.00008 -0.00284 -0.00248
Mo1 -0.00840 -0.01118 -0.00668
Mo2 0.00270 -0.00089 0.00020
Mo3 0.01834 -0.01704 -0.01082
Mo4 -0.00280 0.00132 0.00314
Mo5 0.00221 -0.00275 -0.00162
Mo6 0.00356 -0.00680 0.01753
Mo7 0.00129 -0.04066 0.00624
Mo8 -0.00056 0.00075 -0.00541
Hf1 0.00622 -0.00756 -0.01161
Hf2 0.01118 -0.00124 0.00802
Hf3 0.00037 -0.00261 -0.00094
Hf4 0.01309 0.00206 -0.00827
Hf5 0.00087 0.00163 -0.00018
Hf6 -0.00463 0.00470 -0.00112
Hf7 -0.00130 0.00213 -0.00066
Hf8 0.00399 -0.02270 0.00285
Hf9 0.00137 0.00240 0.00060
Hf10 0.00526 0.00101 -0.00170
Hf11 -0.06097 0.11445 0.01335
Hf12 -0.00373 -0.00904 -0.00111
Hf13 -0.00295 0.00459 -0.00056
Hf14 0.01517 -0.01132 0.00673
Hf15 -0.00080 -0.00013 -0.00091
Hf16 -0.00010 0.00244 -0.00429

Hf11 moved by 0.00000 0.00000 -0.01500
Ga1 0.00000 -0.00073 0.00079
Ga2 0.00000 -0.00102 -0.00162
Mo1 -0.00306 -0.00587 -0.01098
Mo2 -0.00226 -0.00139 0.00089
Mo3 0.00306 -0.00587 -0.01098
Mo4 0.00226 -0.00139 0.00089
Mo5 0.00000 0.00274 0.00293
Mo6 0.00000 0.01096 -0.02239
Mo7 0.00000 0.00290 0.00184
Mo8 0.00000 -0.00460 -0.00179
Hf1 0.01262 -0.01074 -0.02099
Hf2 -0.00895 0.00403 -0.00925
Hf3 -0.01262 -0.01074 -0.02099
Hf4 0.00895 0.00403 -0.00925
Hf5 0.00223 -0.00055 -0.00594
Hf6 -0.00130 -0.00206 0.00424
Hf7 -0.00223 -0.00055 -0.00594
Hf8 -0.00211 -0.00310 -0.00006
Hf9 0.00130 -0.00206 0.00424
Hf10 0.01036 0.00380 -0.00265
Hf11 0.00000 0.01400 0.14872
Hf12 0.00211 -0.00310 -0.00006
Hf13 0.00000 0.00148 0.00167
Hf14 -0.01036 0.00380 -0.00265
Hf15 0.00000 0.00321 0.00141
Hf16 0.00000 0.00279 -0.04206

Hf11 moved by 0.00000 0.00000 0.01500
Ga1 0.00000 0.00068 -0.00078
Ga2 0.00000 0.00109 0.00161
Mo1 0.00423 0.00565 0.01103
Mo2 0.00086 0.00135 -0.00093
Mo3 -0.00423 0.00565 0.01103
Mo4 -0.00086 0.00135 -0.00093
Mo5 0.00000 -0.00530 -0.00292
Mo6 0.00000 -0.00937 0.02383
Mo7 0.00000 -0.00298 -0.00194
Mo8 0.00000 0.00442 0.00163
Hf1 -0.01149 0.01030 0.02184
Hf2 0.00720 -0.00296 0.00916
Hf3 0.01149 0.01030 0.02184
Hf4 -0.00720 -0.00296 0.00916
Hf5 0.00306 0.00002 0.00574
Hf6 -0.00406 0.00252 -0.00396
Hf7 -0.00306 0.00002 0.00574
Hf8 -0.00328 0.00360 -0.00023
Hf9 0.00406 0.00252 -0.00396
Hf10 -0.00505 -0.00436 0.00283
Hf11 0.00000 -0.01704 -0.14899
Hf12 0.00328 0.00360 -0.00023
Hf13 0.00000 0.00229 -0.00217
Hf14 0.00505 -0.00436 0.00283
Hf15 0.00000 0.00057 -0.00092
Hf16 0.00000 -0.00659 0.03969
```

### The stretched cell

Its vectors, as rows in Å, are:

```
 0.0000   0.0000  -8.2781
-8.4381   0.0000   0.0000
-4.2190   7.3860   0.0000
```

It returned this stress in GPa, positive in tension:

```
1.6365  0.0000  0.0000
0.0000  1.6372  0.0000
0.0000  0.0000  1.6398
```

So its pressure is -1.6419 GPa from the relaxed cell's 0.0040, at a volume +1.20% from it. The largest force left on an atom is 2.6 meV/Å. Its displaced cells returned these forces in eV/Å, with the shifts in Å:

```
at rest
Ga1 0.00000 -0.00020 0.00000
Ga2 0.00000 0.00020 0.00000
Mo1 -0.00014 0.00046 0.00000
Mo2 0.00014 -0.00046 0.00000
Mo3 0.00014 0.00046 0.00000
Mo4 -0.00014 -0.00046 0.00000
Mo5 0.00000 -0.00070 0.00000
Mo6 0.00000 0.00070 0.00000
Mo7 0.00000 0.00000 0.00000
Mo8 0.00000 0.00000 0.00000
Hf1 0.00111 0.00051 0.00000
Hf2 -0.00111 -0.00051 0.00000
Hf3 -0.00111 0.00051 0.00000
Hf4 0.00111 -0.00051 0.00000
Hf5 0.00249 -0.00048 0.00068
Hf6 -0.00249 0.00048 -0.00068
Hf7 -0.00249 -0.00048 0.00068
Hf8 -0.00249 0.00048 0.00068
Hf9 0.00249 0.00048 -0.00068
Hf10 0.00249 -0.00048 -0.00068
Hf11 0.00000 -0.00190 0.00007
Hf12 0.00249 0.00048 0.00068
Hf13 0.00000 0.00190 -0.00007
Hf14 -0.00249 -0.00048 -0.00068
Hf15 0.00000 0.00190 0.00007
Hf16 0.00000 -0.00190 -0.00007

Ga1 moved by -0.00533 0.00933 -0.01046
Ga1 0.04082 -0.04726 0.04014
Ga2 -0.00019 0.00141 -0.00488
Mo1 -0.01265 0.00043 -0.00221
Mo2 0.00066 -0.00026 -0.00043
Mo3 -0.01078 0.00035 -0.00219
Mo4 -0.00091 -0.00128 -0.00042
Mo5 -0.00001 -0.00003 0.00206
Mo6 0.00094 0.00136 -0.00045
Mo7 -0.00102 -0.00081 0.00028
Mo8 -0.00102 0.00016 -0.00070
Hf1 0.00068 -0.00062 -0.00056
Hf2 0.00284 0.00616 0.00071
Hf3 -0.00148 0.00138 -0.00056
Hf4 -0.00473 0.01102 0.00073
Hf5 0.00599 0.00159 -0.00477
Hf6 -0.00642 -0.00062 -0.00456
Hf7 -0.00799 0.00232 -0.00718
Hf8 -0.00160 0.00747 -0.00119
Hf9 0.00212 0.00447 -0.00061
Hf10 -0.00053 -0.00254 -0.00448
Hf11 -0.00038 -0.00169 0.00106
Hf12 -0.00250 0.01228 -0.00497
Hf13 -0.00009 0.00197 -0.00058
Hf14 -0.00129 -0.00195 -0.00240
Hf15 -0.00008 0.00584 -0.00178
Hf16 -0.00038 -0.00112 -0.00006

Ga1 moved by 0.00533 -0.00933 0.01046
Ga1 -0.04078 0.04689 -0.04038
Ga2 0.00019 -0.00101 0.00492
Mo1 0.01247 0.00060 0.00215
Mo2 -0.00040 -0.00067 0.00045
Mo3 0.01082 0.00060 0.00217
Mo4 0.00066 0.00036 0.00046
Mo5 0.00003 -0.00142 -0.00210
Mo6 -0.00093 0.00007 0.00045
Mo7 0.00101 0.00081 -0.00028
Mo8 0.00101 -0.00018 0.00071
Hf1 0.00154 0.00165 0.00057
Hf2 -0.00496 -0.00711 -0.00064
Hf3 -0.00074 -0.00036 0.00056
Hf4 0.00663 -0.01151 -0.00062
Hf5 -0.00085 -0.00254 0.00597
Hf6 0.00144 0.00165 0.00325
Hf7 0.00259 -0.00311 0.00794
Hf8 -0.00358 -0.00675 0.00271
Hf9 0.00289 -0.00347 -0.00080
Hf10 0.00563 0.00170 0.00327
Hf11 0.00037 -0.00214 -0.00090
Hf12 0.00811 -0.01216 0.00694
Hf13 0.00008 0.00183 0.00040
Hf14 -0.00370 0.00099 0.00098
Hf15 0.00009 -0.00203 0.00191
Hf16 0.00037 -0.00268 -0.00008

Mo1 moved by -0.01071 0.00000 -0.01050
Ga1 -0.02418 0.00070 -0.00209
Ga2 -0.00024 -0.00056 -0.00046
Mo1 0.15374 -0.01251 0.12563
Mo2 0.00313 -0.00345 0.00697
Mo3 -0.02983 -0.00038 -0.00991
Mo4 0.00482 -0.00185 -0.01021
Mo5 -0.01598 0.02108 -0.00526
Mo6 0.00184 0.00014 -0.01130
Mo7 -0.03033 0.00926 -0.03645
Mo8 0.00035 0.00007 -0.00306
Hf1 0.00037 0.00226 -0.00391
Hf2 -0.00800 0.00121 -0.00311
Hf3 -0.00034 -0.00053 0.00144
Hf4 -0.00095 -0.00023 0.00363
Hf5 -0.01730 0.00538 -0.01624
Hf6 -0.00456 0.00036 -0.00252
Hf7 -0.00632 0.00242 0.00148
Hf8 -0.00500 0.00003 0.00526
Hf9 -0.00960 -0.00368 -0.00972
Hf10 0.00600 -0.00482 -0.01168
Hf11 -0.00896 -0.01857 -0.00920
Hf12 0.00103 0.00168 -0.00562
Hf13 0.00194 0.00593 -0.00072
Hf14 -0.00514 -0.00084 0.00059
Hf15 -0.00213 0.00331 0.00183
Hf16 -0.00436 -0.00642 -0.00536

Mo1 moved by 0.01071 0.00000 0.01050
Ga1 0.02274 -0.00132 0.00227
Ga2 0.00026 0.00095 0.00042
Mo1 -0.15452 0.01398 -0.12588
Mo2 -0.00272 0.00242 -0.00698
Mo3 0.03084 0.00140 0.00932
Mo4 -0.00515 0.00091 0.01060
Mo5 0.01631 -0.02363 0.00495
Mo6 -0.00167 0.00122 0.01159
Mo7 0.03177 -0.01010 0.03814
Mo8 0.00015 -0.00025 0.00257
Hf1 0.00183 -0.00138 0.00386
Hf2 0.00558 -0.00178 0.00321
Hf3 -0.00188 0.00156 -0.00134
Hf4 0.00320 -0.00066 -0.00364
Hf5 0.02160 -0.00584 0.01621
Hf6 -0.00055 0.00054 0.00117
Hf7 0.00126 -0.00341 -0.00019
Hf8 -0.00005 0.00092 -0.00393
Hf9 0.01426 0.00434 0.00806
Hf10 -0.00127 0.00403 0.01087
Hf11 0.00916 0.01575 0.00961
Hf12 0.00389 -0.00093 0.00713
Hf13 -0.00198 -0.00216 0.00052
Hf14 0.00023 -0.00014 -0.00189
Hf15 0.00205 0.00057 -0.00166
Hf16 0.00465 0.00300 0.00502

Mo1 moved by -0.00744 0.01302 0.00000
Ga1 -0.01668 0.00022 0.00000
Ga2 -0.00145 -0.00073 0.00000
Mo1 0.12283 -0.16211 0.00000
Mo2 0.00576 0.00015 0.00000
Mo3 -0.02172 0.00370 0.00000
Mo4 0.00159 -0.00519 0.00000
Mo5 -0.03100 0.05322 0.00000
Mo6 0.00343 -0.00114 0.00000
Mo7 -0.01623 0.00983 -0.02460
Mo8 -0.01623 0.00983 0.02460
Hf1 -0.00071 0.00175 0.00000
Hf2 -0.01771 0.01706 0.00000
Hf3 0.00196 -0.00038 0.00000
Hf4 0.00103 0.00547 0.00000
Hf5 -0.00583 0.00887 -0.00185
Hf6 -0.00341 0.00243 -0.00575
Hf7 -0.00600 -0.00148 0.00081
Hf8 -0.00341 0.00243 0.00575
Hf9 0.01025 0.01738 0.00359
Hf10 -0.00583 0.00887 0.00185
Hf11 -0.00052 0.00335 0.00307
Hf12 0.01025 0.01738 -0.00359
Hf13 -0.00192 0.00361 0.00021
Hf14 -0.00600 -0.00148 -0.00081
Hf15 -0.00192 0.00361 -0.00021
Hf16 -0.00052 0.00335 -0.00307

Mo1 moved by 0.00744 -0.01302 0.00000
Ga1 0.01602 -0.00089 0.00000
Ga2 0.00142 0.00117 0.00000
Mo1 -0.12355 0.16275 0.00000
Mo2 -0.00544 -0.00098 0.00000
Mo3 0.02260 -0.00221 0.00000
Mo4 -0.00198 0.00435 0.00000
Mo5 0.03161 -0.05586 0.00000
Mo6 -0.00348 0.00282 0.00000
Mo7 0.01710 -0.01027 0.02585
Mo8 0.01710 -0.01027 -0.02585
Hf1 0.00288 -0.00088 0.00000
Hf2 0.01449 -0.01628 0.00000
Hf3 -0.00408 0.00138 0.00000
Hf4 0.00107 -0.00688 0.00000
Hf5 0.01063 -0.00981 0.00251
Hf6 -0.00161 -0.00130 0.00431
Hf7 0.00100 0.00049 0.00059
Hf8 -0.00161 -0.00130 -0.00431
Hf9 -0.00574 -0.01675 -0.00528
Hf10 0.01063 -0.00981 -0.00251
Hf11 0.00088 -0.00678 -0.00264
Hf12 -0.00574 -0.01675 0.00528
Hf13 0.00196 0.00017 -0.00018
Hf14 0.00100 0.00049 -0.00059
Hf15 0.00196 0.00017 0.00018
Hf16 0.00088 -0.00678 0.00264

Mo5 moved by -0.00533 0.00933 -0.01046
Ga1 -0.00005 0.00049 0.00210
Ga2 0.00094 0.00086 -0.00044
Mo1 -0.02804 0.03702 -0.00482
Mo2 0.00162 -0.00255 -0.01160
Mo3 0.01190 0.02047 -0.00484
Mo4 0.00012 -0.00063 -0.01161
Mo5 0.06149 -0.12500 0.12795
Mo6 -0.00120 0.00039 0.00825
Mo7 -0.00070 -0.00510 -0.00260
Mo8 -0.00065 0.02959 -0.04515
Hf1 -0.00057 0.00125 -0.00255
Hf2 -0.00908 0.01058 -0.00376
Hf3 0.00074 0.00072 -0.00255
Hf4 0.00101 0.00459 -0.00369
Hf5 -0.00049 -0.00062 0.00081
Hf6 0.00211 0.00314 -0.00604
Hf7 0.00159 -0.00085 0.00008
Hf8 -0.01083 0.00720 -0.00599
Hf9 -0.01786 0.00004 -0.01096
Hf10 0.00151 0.00061 0.00131
Hf11 -0.00156 -0.00207 -0.00022
Hf12 -0.00459 0.00420 -0.00115
Hf13 -0.00274 0.02070 -0.01945
Hf14 -0.00039 0.00039 0.00203
Hf15 -0.00271 -0.00585 -0.00971
Hf16 -0.00155 0.00044 0.00462

Mo5 moved by 0.00533 -0.00933 0.01046
Ga1 -0.00001 -0.00090 -0.00206
Ga2 -0.00093 -0.00043 0.00046
Mo1 0.02702 -0.03532 0.00534
Mo2 -0.00107 0.00158 0.01120
Mo3 -0.01099 -0.01898 0.00532
Mo4 -0.00068 -0.00016 0.01118
Mo5 -0.06140 0.12346 -0.12738
Mo6 0.00121 0.00103 -0.00820
Mo7 0.00067 0.00552 0.00289
Mo8 0.00070 -0.02803 0.04370
Hf1 0.00272 -0.00013 0.00256
Hf2 0.00755 -0.01275 0.00352
Hf3 -0.00283 0.00038 0.00256
Hf4 0.00089 -0.00627 0.00359
Hf5 0.00550 -0.00038 0.00045
Hf6 -0.00678 -0.00213 0.00447
Hf7 -0.00659 -0.00013 0.00125
Hf8 0.00625 -0.00611 0.00757
Hf9 0.02198 0.00070 0.00921
Hf10 0.00351 -0.00179 -0.00257
Hf11 0.00159 -0.00174 0.00027
Hf12 0.00928 -0.00319 0.00275
Hf13 0.00268 -0.01768 0.02087
Hf14 -0.00459 -0.00153 -0.00338
Hf15 0.00271 0.00930 0.00911
Hf16 0.00160 -0.00433 -0.00469

Mo7 moved by -0.00744 0.01302 0.00000
Ga1 -0.00143 -0.00063 0.00061
Ga2 -0.00141 -0.00027 0.00061
Mo1 -0.01731 0.01059 -0.01762
Mo2 -0.01614 0.00942 -0.01624
Mo3 -0.00447 0.00374 0.00490
Mo4 -0.00506 0.00278 0.00536
Mo5 -0.00099 0.01527 0.02066
Mo6 -0.00090 0.01749 0.02181
Mo7 0.10913 -0.19580 -0.00218
Mo8 -0.00080 -0.00257 -0.00259
Hf1 -0.00625 0.01291 -0.00080
Hf2 -0.00847 0.01184 -0.00085
Hf3 0.00250 0.00544 -0.00040
Hf4 0.00467 0.00427 -0.00035
Hf5 0.00303 -0.00033 0.00134
Hf6 -0.00204 0.00078 -0.00018
Hf7 -0.00260 -0.00275 -0.00026
Hf8 -0.02571 0.01530 0.00175
Hf9 0.00237 -0.00170 -0.00179
Hf10 -0.02193 0.01466 0.00064
Hf11 -0.00120 0.03671 -0.00244
Hf12 0.00010 0.00314 -0.00076
Hf13 -0.00154 0.03920 -0.00223
Hf14 -0.00467 0.00234 -0.00205
Hf15 0.00061 0.00099 -0.00337
Hf16 0.00051 -0.00281 -0.00359

Mo7 moved by 0.00000 0.00000 -0.01500
Ga1 0.00000 -0.00104 -0.00031
Ga2 0.00000 -0.00054 -0.00030
Mo1 -0.02499 0.01612 -0.02930
Mo2 -0.02330 0.01442 -0.02797
Mo3 0.02499 0.01612 -0.02930
Mo4 0.02330 0.01442 -0.02797
Mo5 0.00000 -0.03496 -0.03436
Mo6 0.00000 -0.03202 -0.03327
Mo7 0.00000 0.00251 0.23338
Mo8 0.00000 -0.00298 -0.04106
Hf1 0.00230 0.00188 0.00260
Hf2 0.00013 0.00086 0.00263
Hf3 -0.00230 0.00188 0.00260
Hf4 -0.00013 0.00086 0.00263
Hf5 0.00621 -0.00352 -0.00240
Hf6 0.00130 -0.00259 -0.00387
Hf7 -0.00621 -0.00352 -0.00240
Hf8 0.00278 -0.00225 -0.00097
Hf9 -0.00130 -0.00259 -0.00387
Hf10 0.00754 -0.00317 -0.00242
Hf11 0.00000 0.00496 0.00172
Hf12 -0.00278 -0.00225 -0.00097
Hf13 0.00000 0.00830 0.00144
Hf14 -0.00754 -0.00317 -0.00242
Hf15 0.00000 0.00800 -0.00181
Hf16 0.00000 0.00429 -0.00202

Hf1 moved by -0.01071 0.00000 -0.01050
Ga1 -0.00079 -0.00016 -0.00058
Ga2 -0.00176 -0.00528 0.00065
Mo1 -0.00093 0.00152 -0.00392
Mo2 -0.00656 0.00889 -0.00305
Mo3 0.00093 0.00247 0.00137
Mo4 -0.00224 0.00071 0.00367
Mo5 0.00012 0.00127 -0.00259
Mo6 -0.00826 0.00546 -0.00369
Mo7 -0.00305 0.00501 0.00270
Mo8 -0.00237 0.00400 0.00095
Hf1 0.12280 -0.02239 0.07868
Hf2 0.00082 -0.00031 0.00771
Hf3 -0.04625 -0.00224 0.00088
Hf4 0.00122 -0.00099 0.00105
Hf5 0.00129 -0.00029 -0.00329
Hf6 -0.00405 -0.00943 -0.01899
Hf7 -0.00193 0.00079 0.00105
Hf8 -0.00588 0.01456 -0.02048
Hf9 0.00583 0.00283 0.00293
Hf10 -0.00745 -0.01420 -0.00726
Hf11 0.00239 -0.00505 -0.00599
Hf12 0.00362 0.00235 0.00166
Hf13 -0.02713 0.00179 -0.01166
Hf14 -0.00359 0.00293 0.00016
Hf15 -0.00563 0.00179 -0.00091
Hf16 -0.01116 0.00397 -0.02106

Hf1 moved by 0.01071 0.00000 0.01050
Ga1 0.00082 -0.00023 0.00056
Ga2 0.00182 0.00570 -0.00070
Mo1 0.00053 -0.00060 0.00385
Mo2 0.00702 -0.00981 0.00327
Mo3 -0.00061 -0.00162 -0.00141
Mo4 0.00192 -0.00162 -0.00360
Mo5 -0.00015 -0.00266 0.00255
Mo6 0.00832 -0.00415 0.00363
Mo7 0.00302 -0.00495 -0.00270
Mo8 0.00243 -0.00403 -0.00097
Hf1 -0.12082 0.02337 -0.07858
Hf2 -0.00296 -0.00073 -0.00750
Hf3 0.04507 0.00347 -0.00120
Hf4 0.00093 -0.00001 -0.00103
Hf5 0.00379 -0.00061 0.00474
Hf6 -0.00099 0.01051 0.01776
Hf7 -0.00299 -0.00180 0.00036
Hf8 0.00095 -0.01326 0.02140
Hf9 -0.00086 -0.00186 -0.00432
Hf10 0.01236 0.01292 0.00567
Hf11 -0.00248 0.00132 0.00608
Hf12 0.00139 -0.00133 -0.00025
Hf13 0.02584 0.00209 0.01072
Hf14 -0.00143 -0.00401 -0.00155
Hf15 0.00547 0.00205 0.00124
Hf16 0.01163 -0.00813 0.02199

Hf1 moved by -0.00744 0.01302 0.00000
Ga1 0.00189 -0.00038 0.00000
Ga2 0.00453 0.00902 0.00000
Mo1 -0.00284 0.00121 0.00000
Mo2 -0.00703 0.02282 0.00000
Mo3 -0.00063 0.00173 0.00000
Mo4 -0.00141 0.00636 0.00000
Mo5 -0.00060 0.00130 0.00000
Mo6 -0.01272 0.01492 0.00000
Mo7 -0.00847 0.01171 -0.00066
Mo8 -0.00847 0.01171 0.00066
Hf1 0.11364 -0.13309 0.00000
Hf2 -0.00009 -0.00180 0.00000
Hf3 -0.03615 -0.00328 0.00000
Hf4 0.00057 -0.00117 0.00000
Hf5 0.00465 0.00486 -0.00343
Hf6 -0.00339 0.01064 0.01809
Hf7 -0.00343 0.00570 0.00040
Hf8 -0.00339 0.01064 -0.01809
Hf9 0.00179 0.00254 -0.00078
Hf10 0.00465 0.00486 0.00343
Hf11 -0.00688 0.00350 0.01361
Hf12 0.00179 0.00254 0.00078
Hf13 -0.01385 0.00223 -0.00650
Hf14 -0.00343 0.00570 -0.00040
Hf15 -0.01385 0.00223 0.00650
Hf16 -0.00688 0.00350 -0.01361

Hf1 moved by 0.00744 -0.01302 0.00000
Ga1 -0.00189 -0.00006 0.00000
Ga2 -0.00427 -0.00832 0.00000
Mo1 0.00261 -0.00036 0.00000
Mo2 0.00606 -0.02146 0.00000
Mo3 0.00085 -0.00081 0.00000
Mo4 0.00096 -0.00731 0.00000
Mo5 0.00048 -0.00262 0.00000
Mo6 0.01404 -0.01565 0.00000
Mo7 0.00848 -0.01177 0.00050
Mo8 0.00848 -0.01177 -0.00050
Hf1 -0.11132 0.13358 0.00000
Hf2 -0.00221 0.00078 0.00000
Hf3 0.03425 0.00480 0.00000
Hf4 0.00156 0.00017 0.00000
Hf5 0.00019 -0.00598 0.00490
Hf6 -0.00156 -0.00957 -0.01908
Hf7 -0.00149 -0.00664 0.00100
Hf8 -0.00156 -0.00957 0.01908
Hf9 0.00325 -0.00153 -0.00057
Hf10 0.00019 -0.00598 -0.00490
Hf11 0.00709 -0.00736 -0.01400
Hf12 0.00325 -0.00153 0.00057
Hf13 0.01348 0.00147 0.00621
Hf14 -0.00149 -0.00664 -0.00100
Hf15 0.01348 0.00147 -0.00621
Hf16 0.00709 -0.00736 0.01400

Hf5 moved by 0.00000 0.00000 -0.01500
Ga1 0.00288 0.00268 -0.00641
Ga2 -0.00573 -0.00157 -0.00429
Mo1 -0.00338 0.00083 -0.01907
Mo2 -0.00425 0.00274 0.00200
Mo3 0.00043 0.00018 0.00146
Mo4 0.00161 -0.00670 -0.01088
Mo5 0.00108 0.00127 0.00147
Mo6 0.00691 0.00338 -0.00864
Mo7 0.00170 0.00020 -0.00318
Mo8 -0.00258 -0.00014 -0.00170
Hf1 0.00283 0.00635 -0.00752
Hf2 0.00062 -0.02049 -0.02764
Hf3 -0.00075 0.00063 0.00088
Hf4 -0.00077 0.00070 0.00329
Hf5 0.00302 0.00618 0.12140
Hf6 -0.00278 -0.00114 -0.00071
Hf7 0.00066 -0.00263 0.00116
Hf8 -0.00265 -0.00111 0.00223
Hf9 0.00292 0.01113 -0.00532
Hf10 -0.00100 0.00370 -0.03563
Hf11 -0.00038 -0.00218 -0.00576
Hf12 0.00302 -0.00083 -0.00174
Hf13 0.00189 0.00147 0.00375
Hf14 -0.00114 -0.00117 0.00381
Hf15 0.00393 0.00078 -0.00014
Hf16 -0.00808 -0.00428 -0.00282

Hf5 moved by 0.00000 0.00000 0.01500
Ga1 -0.00327 -0.00323 0.00685
Ga2 0.00552 0.00172 0.00410
Mo1 0.00356 -0.00024 0.02020
Mo2 0.00476 -0.00371 -0.00193
Mo3 -0.00014 0.00077 -0.00151
Mo4 -0.00192 0.00553 0.01092
Mo5 -0.00107 -0.00279 -0.00158
Mo6 -0.00667 -0.00193 0.00862
Mo7 -0.00154 -0.00031 0.00308
Mo8 0.00267 0.00010 0.00169
Hf1 -0.00060 -0.00520 0.00745
Hf2 -0.00297 0.02027 0.02850
Hf3 -0.00147 0.00034 -0.00083
Hf4 0.00298 -0.00168 -0.00326
Hf5 0.00089 -0.00703 -0.12037
Hf6 -0.00224 0.00205 -0.00069
Hf7 -0.00536 0.00163 0.00023
Hf8 -0.00241 0.00205 -0.00082
Hf9 0.00206 -0.01002 0.00370
Hf10 0.00601 -0.00462 0.03273
Hf11 0.00048 -0.00157 0.00592
Hf12 0.00202 0.00178 0.00315
Hf13 -0.00185 0.00227 -0.00393
Hf14 -0.00379 0.00016 -0.00517
Hf15 -0.00392 0.00306 0.00029
Hf16 0.00827 0.00057 0.00267

Hf5 moved by -0.01500 0.00000 0.00000
Ga1 -0.00266 -0.00201 0.00472
Ga2 -0.00613 -0.00102 -0.00360
Mo1 -0.01117 0.00360 -0.01628
Mo2 -0.00292 -0.00129 0.00028
Mo3 -0.00439 -0.00097 0.00084
Mo4 -0.00957 0.01387 0.00734
Mo5 0.00151 0.00338 -0.00140
Mo6 -0.02124 -0.00823 0.00905
Mo7 0.00039 -0.00035 0.00370
Mo8 -0.02583 0.01213 -0.00499
Hf1 -0.00679 -0.00651 0.00621
Hf2 -0.00453 -0.00141 0.00133
Hf3 -0.00144 -0.00037 -0.00113
Hf4 0.00424 -0.00310 -0.00161
Hf5 0.13414 -0.00309 0.00168
Hf6 0.00003 0.00310 -0.00097
Hf7 -0.03665 -0.00159 -0.00230
Hf8 -0.00114 0.00097 0.00083
Hf9 0.00025 -0.00126 -0.00116
Hf10 0.00127 -0.00176 0.00275
Hf11 0.00037 -0.00355 -0.00058
Hf12 0.00554 0.00206 0.00120
Hf13 0.00318 0.00174 0.00123
Hf14 0.00221 -0.00259 0.00061
Hf15 0.00008 0.00805 -0.00055
Hf16 -0.01876 -0.00978 -0.00721

Hf5 moved by 0.01500 0.00000 0.00000
Ga1 0.00260 0.00154 -0.00459
Ga2 0.00601 0.00119 0.00345
Mo1 0.01098 -0.00270 0.01668
Mo2 0.00335 0.00022 -0.00039
Mo3 0.00468 0.00192 -0.00075
Mo4 0.00914 -0.01524 -0.00765
Mo5 -0.00158 -0.00481 0.00146
Mo6 0.02230 0.01007 -0.00957
Mo7 -0.00039 0.00035 -0.00381
Mo8 0.02680 -0.01267 0.00534
Hf1 0.00884 0.00755 -0.00616
Hf2 0.00239 0.00043 -0.00136
Hf3 -0.00066 0.00143 0.00116
Hf4 -0.00202 0.00215 0.00157
Hf5 -0.12991 0.00217 -0.00044
Hf6 -0.00501 -0.00214 -0.00043
Hf7 0.03011 0.00061 0.00372
Hf8 -0.00386 0.00001 0.00059
Hf9 0.00468 0.00226 -0.00030
Hf10 0.00379 0.00082 -0.00426
Hf11 -0.00050 -0.00028 0.00073
Hf12 -0.00053 -0.00106 0.00019
Hf13 -0.00318 0.00208 -0.00136
Hf14 -0.00727 0.00154 -0.00204
Hf15 -0.00030 -0.00397 0.00076
Hf16 0.01952 0.00654 0.00743

Hf5 moved by -0.00744 0.01302 0.00000
Ga1 -0.00054 -0.00067 -0.00031
Ga2 0.00314 0.00736 0.00334
Mo1 -0.00627 0.01095 -0.01422
Mo2 -0.00099 0.00125 -0.00009
Mo3 -0.00054 -0.00207 -0.00162
Mo4 -0.00633 0.02422 0.00674
Mo5 0.00048 0.00192 0.00014
Mo6 -0.01429 0.00072 0.00704
Mo7 -0.00197 -0.00116 0.00443
Mo8 -0.02322 0.01474 -0.00473
Hf1 0.00539 0.00716 -0.00542
Hf2 -0.00518 0.00787 0.01564
Hf3 0.00162 0.00452 0.00077
Hf4 0.00518 -0.00121 -0.00110
Hf5 0.06999 -0.10371 -0.00480
Hf6 -0.00354 -0.00253 0.00053
Hf7 -0.02012 -0.00348 0.00108
Hf8 -0.00223 -0.00006 -0.00059
Hf9 -0.00019 0.02136 -0.00987
Hf10 0.00295 -0.00103 0.00468
Hf11 -0.00015 -0.00473 0.00002
Hf12 0.00531 0.00223 -0.00025
Hf13 0.00355 -0.00130 0.00252
Hf14 -0.00195 -0.00053 -0.00062
Hf15 -0.01087 0.01930 -0.00302
Hf16 0.00077 -0.00112 -0.00029

Hf5 moved by 0.00744 -0.01302 0.00000
Ga1 0.00049 0.00026 0.00028
Ga2 -0.00331 -0.00700 -0.00343
Mo1 0.00616 -0.01004 0.01457
Mo2 0.00146 -0.00211 0.00001
Mo3 0.00084 0.00310 0.00165
Mo4 0.00623 -0.02624 -0.00729
Mo5 -0.00048 -0.00331 -0.00009
Mo6 0.01453 0.00097 -0.00720
Mo7 0.00194 0.00119 -0.00460
Mo8 0.02432 -0.01528 0.00510
Hf1 -0.00316 -0.00600 0.00546
Hf2 0.00304 -0.00868 -0.01530
Hf3 -0.00380 -0.00362 -0.00078
Hf4 -0.00301 0.00023 0.00109
Hf5 -0.06554 0.10351 0.00562
Hf6 -0.00149 0.00344 -0.00197
Hf7 0.01491 0.00243 0.00036
Hf8 -0.00275 0.00104 0.00203
Hf9 0.00506 -0.02115 0.00893
Hf10 0.00195 0.00011 -0.00602
Hf11 0.00007 0.00086 0.00016
Hf12 -0.00041 -0.00119 0.00152
Hf13 -0.00347 0.00514 -0.00264
Hf14 -0.00308 -0.00049 -0.00077
Hf15 0.01035 -0.01448 0.00323
Hf16 -0.00086 -0.00267 0.00009

Hf11 moved by -0.00744 0.01302 0.00000
Ga1 -0.00049 0.00051 0.00034
Ga2 -0.00013 0.00298 0.00238
Mo1 0.00826 0.01079 0.00599
Mo2 -0.00323 0.00045 -0.00015
Mo3 -0.01749 0.01502 0.00906
Mo4 0.00307 -0.00172 -0.00300
Mo5 -0.00227 0.00082 0.00150
Mo6 -0.00377 0.00881 -0.01644
Mo7 -0.00140 0.03732 -0.00561
Mo8 0.00057 -0.00092 0.00528
Hf1 -0.00386 0.00719 0.01081
Hf2 -0.01216 0.00141 -0.00742
Hf3 -0.00245 0.00268 0.00083
Hf4 -0.01025 -0.00138 0.00745
Hf5 0.00415 -0.00227 0.00075
Hf6 -0.00080 -0.00374 0.00058
Hf7 -0.00369 -0.00261 0.00114
Hf8 -0.00788 0.02103 -0.00222
Hf9 0.00393 -0.00151 -0.00127
Hf10 0.00008 -0.00153 0.00123
Hf11 0.05739 -0.10944 -0.01201
Hf12 0.00783 0.00841 0.00165
Hf13 0.00264 -0.00042 0.00032
Hf14 -0.01863 0.01005 -0.00668
Hf15 0.00068 0.00360 0.00112
Hf16 -0.00010 -0.00553 0.00436

Hf11 moved by 0.00744 -0.01302 0.00000
Ga1 0.00056 -0.00089 -0.00036
Ga2 0.00010 -0.00261 -0.00243
Mo1 -0.00891 -0.00995 -0.00621
Mo2 0.00345 -0.00139 0.00030
Mo3 0.01855 -0.01489 -0.00960
Mo4 -0.00343 0.00077 0.00318
Mo5 0.00213 -0.00227 -0.00168
Mo6 0.00380 -0.00739 0.01688
Mo7 0.00135 -0.03859 0.00590
Mo8 -0.00055 0.00090 -0.00540
Hf1 0.00584 -0.00611 -0.01042
Hf2 0.00976 -0.00245 0.00738
Hf3 0.00029 -0.00177 -0.00082
Hf4 0.01235 0.00057 -0.00739
Hf5 0.00087 0.00132 0.00064
Hf6 -0.00425 0.00474 -0.00198
Hf7 -0.00128 0.00172 0.00019
Hf8 0.00237 -0.01902 0.00365
Hf9 0.00107 0.00257 -0.00012
Hf10 0.00490 0.00061 -0.00268
Hf11 -0.05752 0.10655 0.01148
Hf12 -0.00279 -0.00719 -0.00026
Hf13 -0.00257 0.00426 -0.00047
Hf14 0.01453 -0.01137 0.00564
Hf15 -0.00068 0.00021 -0.00092
Hf16 0.00007 0.00167 -0.00452

Hf11 moved by 0.00000 0.00000 -0.01500
Ga1 0.00000 -0.00098 0.00072
Ga2 0.00000 -0.00088 -0.00168
Mo1 -0.00326 -0.00461 -0.01041
Mo2 -0.00147 -0.00168 0.00079
Mo3 0.00326 -0.00461 -0.01041
Mo4 0.00147 -0.00168 0.00079
Mo5 0.00000 0.00316 0.00317
Mo6 0.00000 0.00894 -0.02051
Mo7 0.00000 0.00266 0.00153
Mo8 0.00000 -0.00410 -0.00199
Hf1 0.01170 -0.00895 -0.01927
Hf2 -0.00821 0.00282 -0.00881
Hf3 -0.01170 -0.00895 -0.01927
Hf4 0.00821 0.00282 -0.00881
Hf5 0.00181 -0.00080 -0.00511
Hf6 -0.00119 -0.00176 0.00316
Hf7 -0.00181 -0.00080 -0.00511
Hf8 -0.00185 -0.00273 0.00046
Hf9 0.00119 -0.00176 0.00316
Hf10 0.00978 0.00344 -0.00348
Hf11 0.00000 0.01196 0.13921
Hf12 0.00185 -0.00273 0.00046
Hf13 0.00000 0.00146 0.00150
Hf14 -0.00978 0.00344 -0.00348
Hf15 0.00000 0.00310 0.00102
Hf16 0.00000 0.00320 -0.03762

Hf11 moved by 0.00000 0.00000 0.01500
Ga1 0.00000 0.00058 -0.00070
Ga2 0.00000 0.00129 0.00167
Mo1 0.00265 0.00534 0.01044
Mo2 0.00185 0.00067 -0.00082
Mo3 -0.00265 0.00534 0.01044
Mo4 -0.00185 0.00067 -0.00082
Mo5 0.00000 -0.00472 -0.00315
Mo6 0.00000 -0.00833 0.02190
Mo7 0.00000 -0.00273 -0.00163
Mo8 0.00000 0.00392 0.00184
Hf1 -0.00999 0.01047 0.02008
Hf2 0.00596 -0.00373 0.00871
Hf3 0.00999 0.01047 0.02008
Hf4 -0.00596 -0.00373 0.00871
Hf5 0.00311 -0.00022 0.00656
Hf6 -0.00378 0.00270 -0.00452
Hf7 -0.00311 -0.00022 0.00656
Hf8 -0.00316 0.00372 0.00089
Hf9 0.00378 0.00270 -0.00452
Hf10 -0.00485 -0.00448 0.00201
Hf11 0.00000 -0.01508 -0.13980
Hf12 0.00316 0.00372 0.00089
Hf13 0.00000 0.00237 -0.00173
Hf14 0.00485 -0.00448 0.00201
Hf15 0.00000 0.00075 -0.00079
Hf16 0.00000 -0.00703 0.03568
```

### The modes' shifts

Each relaxed mode's eigenvector was applied to the two cells' dynamical matrices, which gives its frequency in each to first order and keeps the modes paired. The bulk modulus from the two cells is 3.3625/0.02400 = 140.1 GPa. For the highest mode the slope is (283.23 − 273.62)/3.3625 = 2.86 cm⁻¹ per GPa, and its Grüneisen parameter, the modulus times the slope over the frequency, is 140.1 × 2.86/278.4 = 1.44. An error bar is half the difference between the slopes from squeezing and from stretching, so it holds both the noise and the curvature.

| cm⁻¹ | Symmetry | Squeezed | Stretched | Slope (cm⁻¹ per GPa) | Grüneisen parameter | Kinetic energy and motion |
| --- | --- | --- | --- | --- | --- | --- |
| 59.22 | B2g | 58.77 | 59.57 | -0.24 ± 0.03 | -0.56 | Hf 96% |
| 62.59 | Au | 63.10 | 62.07 | 0.31 ± 0.02 | 0.68 | Hf 99% |
| 66.15 | B1g | 66.69 | 65.58 | 0.33 ± 0.02 | 0.70 | Hf 96% |
| 71.10 | B2g | 71.45 | 70.72 | 0.22 ± 0.02 | 0.43 | Hf 100% |
| 71.81 | B1u | 72.31 | 71.29 | 0.30 ± 0.02 | 0.59 | Hf 95% |
| 73.25 | B1g | 73.74 | 72.75 | 0.29 ± 0.01 | 0.56 | Hf 96% |
| 76.68 | B3g | 77.68 | 75.67 | 0.60 ± 0.02 | 1.10 | Hf 97% |
| 78.79 | Au | 79.53 | 78.02 | 0.45 ± 0.02 | 0.80 | Hf 97% |
| 80.19 | B3g | 80.39 | 79.95 | 0.13 ± 0.02 | 0.23 | Hf 94% |
| 83.03 | B2g | 83.76 | 82.26 | 0.44 ± 0.03 | 0.75 | Hf 98% |
| 85.77 | B1g | 87.17 | 84.38 | 0.83 ± 0.02 | 1.35 | Hf 93% |
| 86.25 | B3u | 87.33 | 85.17 | 0.64 ± 0.02 | 1.04 | Hf 93% |
| 89.18 | Ag | 90.35 | 88.02 | 0.69 ± 0.02 | 1.09 | Hf 83% |
| 95.04 | B1u | 96.06 | 94.01 | 0.61 ± 0.02 | 0.90 | Hf 83% |
| 96.78 | Ag | 98.26 | 95.31 | 0.88 ± 0.02 | 1.27 | Hf 94% |
| 102.10 | B3g | 103.30 | 100.90 | 0.71 ± 0.03 | 0.98 | Hf 95% |
| 103.39 | B3u | 104.65 | 102.11 | 0.76 ± 0.03 | 1.02 | Hf 93% |
| 104.44 | B2g | 105.66 | 103.20 | 0.73 ± 0.03 | 0.98 | Hf 100% |
| 104.70 | B2u | 105.85 | 103.52 | 0.69 ± 0.03 | 0.93 | Hf 84% |
| 106.83 | B3g | 108.16 | 105.49 | 0.79 ± 0.03 | 1.04 | Hf 77%, Ga 23% |
| 109.91 | B1g | 111.41 | 108.39 | 0.90 ± 0.03 | 1.14 | Hf 90% |
| 110.31 | B1u | 111.82 | 108.80 | 0.90 ± 0.02 | 1.14 | Mo 46%, Hf 37%, Ga 17% |
| 112.52 | B2u | 115.20 | 109.90 | 1.57 ± 0.02 | 1.96 | Hf 99% |
| 113.26 | Ag | 115.39 | 111.13 | 1.27 ± 0.03 | 1.57 | Hf 97% |
| 118.85 | Au | 120.62 | 117.08 | 1.05 ± 0.03 | 1.24 | Hf 99% |
| 120.14 | B1u | 122.42 | 117.89 | 1.35 ± 0.03 | 1.57 | Hf 63%, Ga 22% |
| 121.74 | Au | 123.48 | 120.01 | 1.03 ± 0.03 | 1.19 | Hf 100% |
| 122.50 | B2u | 124.79 | 120.23 | 1.35 ± 0.03 | 1.55 | Hf 95% |
| 123.47 | B3g | 125.58 | 121.37 | 1.25 ± 0.03 | 1.42 | Hf 87% |
| 124.68 | B1g | 126.69 | 122.70 | 1.19 ± 0.03 | 1.33 | Hf 97% |
| 125.30 | B3u | 127.29 | 123.29 | 1.19 ± 0.04 | 1.33 | Hf 99% |
| 125.43 | Ag | 127.78 | 123.11 | 1.39 ± 0.03 | 1.55 | Hf 93% |
| 126.59 | B1u | 129.09 | 124.12 | 1.48 ± 0.03 | 1.63 | Hf 59%, Ga 35% |
| 130.90 | B3g | 133.32 | 128.48 | 1.44 ± 0.04 | 1.54 | Hf 80%, Ga 17% |
| 131.38 | B3u | 133.76 | 129.01 | 1.42 ± 0.03 | 1.51 | Hf 97% |
| 131.62 | Au | 133.33 | 129.88 | 1.03 ± 0.04 | 1.09 | Hf 99% |
| 132.10 | Ag | 135.61 | 128.65 | 2.07 ± 0.03 | 2.19 | Hf 85% |
| 133.18 | B2u | 136.06 | 130.34 | 1.70 ± 0.03 | 1.79 | Hf 96% |
| 135.08 | B1u | 137.60 | 132.56 | 1.50 ± 0.04 | 1.55 | Hf 92% |
| 137.66 | B1g | 140.12 | 135.20 | 1.46 ± 0.04 | 1.49 | Hf 50%, Ga 29%, Mo 21% |
| 139.25 | B3u | 141.19 | 137.30 | 1.16 ± 0.03 | 1.16 | Hf 88% |
| 139.59 | Ag | 142.20 | 136.99 | 1.55 ± 0.04 | 1.55 | Hf 99% |
| 140.38 | B2u | 142.84 | 137.94 | 1.46 ± 0.04 | 1.46 | Hf 89% |
| 142.76 | B2g | 144.97 | 140.55 | 1.32 ± 0.04 | 1.29 | Hf 96% |
| 145.84 | B2u | 149.52 | 142.22 | 2.17 ± 0.04 | 2.09 | Ga 55%, Hf 37% |
| 146.24 | Ag | 148.12 | 144.36 | 1.12 ± 0.03 | 1.07 | Mo 55%, Hf 32% |
| 146.64 | B3g | 150.21 | 143.11 | 2.11 ± 0.04 | 2.02 | Hf 50%, Ga 49% |
| 147.69 | B1g | 149.54 | 145.84 | 1.10 ± 0.03 | 1.04 | Hf 57%, Mo 35% |
| 148.18 | B1u | 151.19 | 145.19 | 1.78 ± 0.04 | 1.69 | Hf 86% |
| 154.73 | B2u | 157.26 | 152.22 | 1.50 ± 0.04 | 1.36 | Hf 54%, Ga 27%, Mo 18% |
| 155.82 | B3u | 158.16 | 153.50 | 1.39 ± 0.03 | 1.25 | Ga 38%, Mo 34%, Hf 28% |
| 157.33 | Ag | 161.05 | 153.68 | 2.19 ± 0.04 | 1.95 | Ga 57%, Hf 37% |
| 169.99 | B3u | 172.36 | 167.59 | 1.42 ± 0.05 | 1.17 | Mo 86% |
| 173.70 | B1g | 176.07 | 171.30 | 1.42 ± 0.05 | 1.14 | Mo 83% |
| 174.10 | Au | 174.99 | 173.14 | 0.55 ± 0.04 | 0.44 | Mo 98% |
| 175.12 | Ag | 179.08 | 171.17 | 2.35 ± 0.06 | 1.88 | Hf 73%, Mo 26% |
| 175.98 | B2u | 179.37 | 172.58 | 2.02 ± 0.05 | 1.61 | Hf 54%, Mo 46% |
| 180.50 | B1u | 181.27 | 179.65 | 0.48 ± 0.04 | 0.37 | Mo 98% |
| 181.25 | B3g | 183.64 | 178.83 | 1.43 ± 0.05 | 1.11 | Mo 91% |
| 187.14 | B2g | 189.85 | 184.42 | 1.62 ± 0.05 | 1.21 | Mo 90% |
| 188.88 | B2u | 191.48 | 186.25 | 1.56 ± 0.05 | 1.15 | Mo 96% |
| 194.92 | B3u | 197.93 | 191.90 | 1.79 ± 0.05 | 1.29 | Mo 84% |
| 196.76 | B3g | 199.53 | 193.98 | 1.65 ± 0.04 | 1.18 | Mo 87% |
| 197.58 | B2u | 200.35 | 194.83 | 1.64 ± 0.04 | 1.16 | Mo 95% |
| 200.21 | B3u | 203.92 | 196.55 | 2.19 ± 0.04 | 1.53 | Mo 60%, Ga 34% |
| 202.97 | B1g | 207.92 | 198.07 | 2.93 ± 0.06 | 2.02 | Mo 50%, Ga 44% |
| 210.04 | Ag | 213.12 | 206.96 | 1.83 ± 0.05 | 1.22 | Mo 92% |
| 220.84 | B1g | 224.13 | 217.54 | 1.96 ± 0.05 | 1.24 | Mo 88% |
| 226.56 | B2u | 229.55 | 223.57 | 1.78 ± 0.04 | 1.10 | Mo 93% |
| 227.63 | B1u | 231.69 | 223.59 | 2.41 ± 0.05 | 1.48 | Mo 97% |
| 237.07 | B3u | 240.93 | 233.24 | 2.29 ± 0.05 | 1.35 | Mo 92% |
| 239.24 | Au | 243.01 | 235.47 | 2.24 ± 0.06 | 1.31 | Mo 96% |
| 240.78 | B1u | 244.69 | 236.89 | 2.32 ± 0.05 | 1.35 | Mo 96% |
| 243.05 | Ag | 246.96 | 239.13 | 2.33 ± 0.06 | 1.34 | Mo 100% |
| 278.42 | B2u | 283.23 | 273.62 | 2.86 ± 0.07 | 1.44 | Mo 99% |

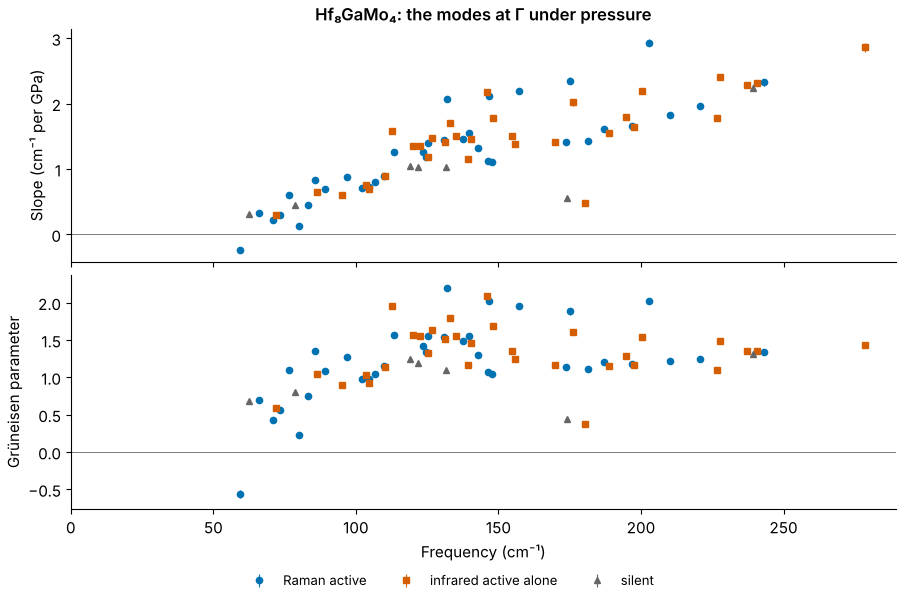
The slope with pressure (top) and the Grüneisen parameter (bottom) of each mode at Γ of polymorph F1 of Hf8GaMo4. An error bar is half the difference between the slopes from squeezing and from stretching.

The error bars are numerical, and rounded up. They leave out the functional's own error, which is usually the larger, and all effects of temperature.


```
Our DFT code, r²SCAN+rVV10, the stress and forces of a strained cell: 26 atoms (Cmcm at rest), 5×6×6 k-points, 500 eV, 6 s (median of 12 runs) on one NVIDIA GB200 GPU
Our DFT code, r²SCAN+rVV10, the forces in the squeezed cell: 26 atoms (Cmcm at rest), 5×5×5 k-points, 500 eV, 9 s (median of 25 runs) on one NVIDIA GB200 GPU
Our DFT code, r²SCAN+rVV10, the forces in the stretched cell: 26 atoms (Cmcm at rest), 5×5×5 k-points, 500 eV, 9 s (median of 25 runs) on one NVIDIA GB200 GPU
```

## Thermal expansion and heat capacity of polymorph F1

The phonons here are calculated in the learned interatomic potential that was used for the structure search.

A harmonic crystal doesn't expand. A real one does because its frequencies change with strain, so that straining it can lower the phonons' free energy at the cost of some elastic energy. Two routes are taken. The first expands to first order about the static structure, which gives every direction. The second finds the least of the free energy over several volumes, which also gives the bulk modulus against temperature, but it keeps the static shape of the cell at each volume. Neither includes the change of frequency that the phonons' own amplitudes bring.

Polymorph F1's values are those of ordering F1-1 (Cmcm, 26 atoms) alone. It stands for 100% of the weight at 300 K, which is its own and that of any other orderings that weren't calculated and are assigned to it. It is periodic, so disorder among the sites isn't included.

### Polymorph F1

The ordering (Cmcm, 26 atoms) was taken from DFT and relaxed again in the learned potential, since phonons need a structure at rest in the forces that are used. Its volume went from 19.593 to 19.827 Å³ per atom, a change of 1.2%, and the furthest that an atom moved within the cell was 0.024 Å. The conventional cell is then a = 8.425, b = 14.792 and c = 8.273 Å, with α = 90.0°, β = 90.0° and γ = 90.0°.

The force constants come from moving each of the 26 atoms of the primitive cell by ±0.02 Å along three axes, in a supercell of 2210 atoms whose shortest repeat is 37.8 Å. On a mesh of 8×10×8 wave vectors, which avoids Γ, the frequencies reach 8.32 THz and average 4.07 THz. The lowest is 0.23 THz, so none is imaginary.

The mesh's modes are spread as follows, per atom of the crystal. Each mode is divided among the elements by their shares of its kinetic energy.

| Frequency (THz) | All | Ga | Mo | Hf |
| --- | --- | --- | --- | --- |
| 0.00 to 0.28 | 0.0005 | 0.0000 | 0.0001 | 0.0004 |
| 0.28 to 0.55 | 0.0029 | 0.0001 | 0.0006 | 0.0022 |
| 0.55 to 0.83 | 0.0079 | 0.0003 | 0.0015 | 0.0062 |
| 0.83 to 1.11 | 0.0151 | 0.0005 | 0.0027 | 0.0120 |
| 1.11 to 1.39 | 0.0322 | 0.0008 | 0.0049 | 0.0265 |
| 1.39 to 1.66 | 0.0589 | 0.0012 | 0.0066 | 0.0511 |
| 1.66 to 1.94 | 0.1032 | 0.0016 | 0.0084 | 0.0933 |
| 1.94 to 2.22 | 0.1204 | 0.0015 | 0.0066 | 0.1123 |
| 2.22 to 2.50 | 0.1385 | 0.0020 | 0.0068 | 0.1297 |
| 2.50 to 2.77 | 0.1661 | 0.0029 | 0.0071 | 0.1560 |
| 2.77 to 3.05 | 0.1829 | 0.0068 | 0.0078 | 0.1683 |
| 3.05 to 3.33 | 0.1837 | 0.0115 | 0.0130 | 0.1592 |
| 3.33 to 3.61 | 0.2558 | 0.0292 | 0.0151 | 0.2115 |
| 3.61 to 3.88 | 0.2603 | 0.0170 | 0.0155 | 0.2279 |
| 3.88 to 4.16 | 0.2238 | 0.0249 | 0.0171 | 0.1818 |
| 4.16 to 4.44 | 0.2145 | 0.0551 | 0.0271 | 0.1323 |
| 4.44 to 4.72 | 0.1320 | 0.0275 | 0.0379 | 0.0666 |
| 4.72 to 4.99 | 0.0874 | 0.0104 | 0.0565 | 0.0206 |
| 4.99 to 5.27 | 0.1757 | 0.0055 | 0.1224 | 0.0478 |
| 5.27 to 5.55 | 0.1244 | 0.0046 | 0.1073 | 0.0125 |
| 5.55 to 5.83 | 0.0385 | 0.0058 | 0.0291 | 0.0035 |
| 5.83 to 6.10 | 0.0788 | 0.0052 | 0.0666 | 0.0071 |
| 6.10 to 6.38 | 0.0791 | 0.0056 | 0.0679 | 0.0056 |
| 6.38 to 6.66 | 0.0519 | 0.0059 | 0.0435 | 0.0026 |
| 6.66 to 6.94 | 0.0430 | 0.0013 | 0.0397 | 0.0020 |
| 6.94 to 7.21 | 0.1361 | 0.0021 | 0.1277 | 0.0063 |
| 7.21 to 7.49 | 0.0151 | 0.0003 | 0.0146 | 0.0003 |
| 7.49 to 7.77 | 0.0173 | 0.0006 | 0.0165 | 0.0002 |
| 7.77 to 8.05 | 0.0202 | 0.0004 | 0.0196 | 0.0002 |
| 8.05 to 8.32 | 0.0337 | 0.0004 | 0.0330 | 0.0003 |

#### Heat capacity and entropy

With x = hν/kT, a mode adds k·x²eˣ/(eˣ − 1)² to the heat capacity, k[x/(eˣ − 1) − ln(1 − e⁻ˣ)] to the entropy, and hν/2 + kT ln(1 − e⁻ˣ) to the free energy. These are averaged over the mesh, and given per atom. The mean square frequency is 19.13 THz², which corresponds to a Debye temperature of (h/k)·√(5⟨ν²⟩/3) = 271 K.

| T (K) | Free energy (meV) | Energy (meV) | Entropy (k) | Cv (k) | Cv (J/(g K)) |
| --- | --- | --- | --- | --- | --- |
| 0 | 25.28 | 25.28 | 0.0000 | 0.0000 | 0.0000 |
| 30 | 25.17 | 25.59 | 0.1609 | 0.4403 | 0.0253 |
| 40 | 24.96 | 26.12 | 0.3350 | 0.7898 | 0.0454 |
| 50 | 24.58 | 26.94 | 0.5482 | 1.1284 | 0.0648 |
| 75 | 22.77 | 30.13 | 1.1390 | 1.7808 | 0.1023 |
| 100 | 19.69 | 34.43 | 1.7108 | 2.1798 | 0.1252 |
| 125 | 15.44 | 39.41 | 2.2255 | 2.4223 | 0.1392 |
| 150 | 10.14 | 44.81 | 2.6817 | 2.5756 | 0.1480 |
| 200 | −3.12 | 56.32 | 3.4491 | 2.7466 | 0.1578 |
| 250 | −19.37 | 68.36 | 4.0722 | 2.8330 | 0.1628 |
| 300 | −38.07 | 80.68 | 4.5935 | 2.8822 | 0.1656 |
| 350 | −58.85 | 93.17 | 5.0402 | 2.9126 | 0.1673 |
| 400 | −81.42 | 105.76 | 5.4305 | 2.9326 | 0.1685 |
| 450 | −105.58 | 118.43 | 5.7768 | 2.9465 | 0.1693 |
| 500 | −131.15 | 131.15 | 6.0878 | 2.9566 | 0.1699 |
| 600 | −186.01 | 156.69 | 6.6281 | 2.9697 | 0.1706 |
| 700 | −245.15 | 182.32 | 7.0865 | 2.9777 | 0.1711 |
| 800 | −307.97 | 208.00 | 7.4845 | 2.9829 | 0.1714 |
| 900 | −374.01 | 233.72 | 7.8360 | 2.9865 | 0.1716 |
| 1000 | −442.92 | 259.47 | 8.1508 | 2.9890 | 0.1717 |

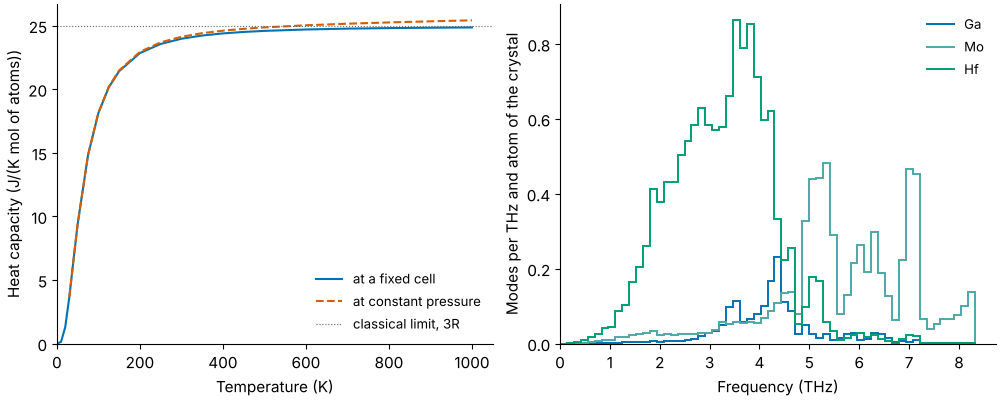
The lattice's heat capacity in F1 (left), and the density of the phonons from which it comes, divided among the elements by their shares of each mode's kinetic energy (right).

#### Stiffness

The cell was strained by ±0.6% in each of the six Voigt directions, with shears as engineering strains, and its atoms were relaxed each time. x, y and z are the Cartesian axes in which the conventional cell's unit vectors are a = (1.000, 0.000, 0.000), b = (0.000, 1.000, 0.000), c = (0.000, 0.000, 1.000). Stresses are in GPa, and positive in tension.

| Strain | xx | yy | zz | yz | xz | xy | Energy (meV/atom) | Largest shift (Å) |
| --- | --- | --- | --- | --- | --- | --- | --- | --- |
| +xx | 1.418 | 0.534 | 0.515 | 0.000 | 0.000 | 0.000 | 0.529 | 0.003 |
| −xx | −1.456 | −0.550 | −0.530 | 0.000 | 0.000 | 0.000 | 0.537 | 0.003 |
| +yy | 0.533 | 1.259 | 0.555 | 0.000 | 0.000 | 0.000 | 0.469 | 0.004 |
| −yy | −0.552 | −1.296 | −0.576 | 0.000 | 0.000 | 0.000 | 0.478 | 0.004 |
| +zz | 0.517 | 0.558 | 1.327 | 0.000 | 0.000 | 0.000 | 0.494 | 0.004 |
| −zz | −0.530 | −0.572 | −1.368 | 0.000 | 0.000 | 0.000 | 0.504 | 0.004 |
| +yz | −0.001 | −0.001 | −0.003 | 0.322 | 0.000 | 0.000 | 0.119 | 0.003 |
| −yz | −0.001 | −0.001 | −0.003 | −0.322 | 0.000 | 0.000 | 0.119 | 0.003 |
| +xz | 0.002 | 0.001 | −0.003 | 0.000 | 0.238 | 0.000 | 0.087 | 0.007 |
| −xz | 0.002 | 0.001 | −0.003 | 0.000 | −0.238 | 0.000 | 0.087 | 0.007 |
| +xy | 0.001 | −0.004 | −0.002 | 0.000 | 0.000 | 0.324 | 0.120 | 0.002 |
| −xy | 0.001 | −0.004 | −0.002 | 0.000 | 0.000 | −0.324 | 0.120 | 0.002 |

Each column of the stiffness is the difference between two such stresses over 0.012. So C₁₁ = (1.418 − (−1.456))/0.012 = 239.5 GPa. Making the matrix symmetric and giving it the relaxed structure's symmetry changes no entry by more than 0.1 GPa.

| C (GPa) | xx | yy | zz | yz | xz | xy |
| --- | --- | --- | --- | --- | --- | --- |
| xx | 239.5 | 90.4 | 87.2 | 0.0 | 0.0 | 0.0 |
| yy | 90.4 | 212.9 | 94.2 | 0.0 | 0.0 | 0.0 |
| zz | 87.2 | 94.2 | 224.6 | 0.0 | 0.0 | 0.0 |
| yz | 0.0 | 0.0 | 0.0 | 53.6 | 0.0 | 0.0 |
| xz | 0.0 | 0.0 | 0.0 | 0.0 | 39.6 | 0.0 |
| xy | 0.0 | 0.0 | 0.0 | 0.0 | 0.0 | 54.1 |

Its least eigenvalue is 39.6 GPa, so it resists every strain. Its inverse is the compliance S, and one over the sum of S's upper left nine entries is the static bulk modulus under even pressure, 135.4 GPa.

#### Grüneisen parameters

The force constants were calculated again in each of the twelve strained cells. A mode with eigenvector e and angular frequency ω then has γᵢ = −⟨e|∂D/∂εᵢ|e⟩/(2ω²) = −∂ln ω/∂εᵢ, where D is the dynamical matrix, and its volume parameter is the mean of γ along x, y and z. The optical modes at Γ are these. Each tensor is given the relaxed structure's symmetry, since a supercell can have less. Modes within 0.005 THz share their mean.

| Mode | THz | Mostly | γ xx | γ yy | γ zz | γ volume |
| --- | --- | --- | --- | --- | --- | --- |
| 4 | 1.73 | Hf 97% | −1.47 | −0.49 | 0.95 | −0.34 |
| 5 | 1.94 | Hf 95% | 0.09 | −0.51 | 1.32 | 0.30 |
| 6 | 1.99 | Hf 99% | 0.86 | −0.77 | 2.17 | 0.75 |
| 7 | 2.06 | Hf 95% | −0.12 | 0.36 | 0.83 | 0.36 |
| 8 | 2.07 | Hf 96% | 0.34 | 0.30 | 0.49 | 0.37 |
| 9 | 2.08 | Hf 100% | 0.34 | 0.30 | 0.49 | 0.37 |
| 10 | 2.23 | Hf 97% | 1.62 | 0.05 | 0.94 | 0.87 |
| 11 | 2.30 | Hf 95% | 0.42 | −0.40 | 1.88 | 0.63 |
| 12 | 2.34 | Hf 96% | 1.47 | −0.76 | 0.47 | 0.39 |
| 13 | 2.36 | Hf 97% | 0.02 | 1.20 | 1.14 | 0.79 |
| 14 | 2.41 | Hf 92% | −0.17 | 2.72 | 0.72 | 1.09 |
| 15 | 2.56 | Hf 95% | 0.92 | 1.80 | 0.72 | 1.14 |
| 16 | 2.67 | Hf 81% | 0.67 | 0.91 | 1.26 | 0.95 |
| 17 | 2.73 | Hf 83% | 0.49 | 0.79 | 1.57 | 0.95 |
| 18 | 2.86 | Hf 95% | 1.01 | 1.52 | 0.68 | 1.07 |
| 19 | 3.01 | Hf 100% | 1.60 | 1.00 | 0.19 | 0.93 |
| 20 | 3.03 | Hf 81% | 1.16 | 1.23 | 0.61 | 1.00 |
| 21 | 3.03 | Hf 80% | 1.16 | 1.23 | 0.61 | 1.00 |
| 22 | 3.09 | Hf 93% | 1.26 | 1.09 | 0.24 | 0.86 |
| 23 | 3.10 | Hf 93% | 0.73 | 1.58 | 0.23 | 0.85 |
| 24 | 3.21 | Mo 45% | 0.85 | 0.35 | 1.26 | 0.82 |
| 25 | 3.29 | Hf 86% | 0.62 | 1.15 | 1.56 | 1.11 |
| 26 | 3.35 | Hf 95% | 0.45 | 1.46 | 2.01 | 1.31 |
| 27 | 3.40 | Hf 96% | 1.56 | 1.77 | 2.04 | 1.79 |
| 28 | 3.52 | Hf 65% | 1.82 | 0.96 | 1.95 | 1.57 |
| 29 | 3.56 | Hf 99% | 2.38 | 1.24 | 0.43 | 1.35 |
| 30 | 3.57 | Hf 84% | 2.33 | 1.19 | 1.22 | 1.58 |
| 31 | 3.64 | Hf 99% | 0.58 | 2.60 | 0.32 | 1.17 |
| 32 | 3.65 | Hf 57% | 1.47 | 1.35 | 1.70 | 1.51 |
| 33 | 3.66 | Hf 95% | 1.47 | 1.35 | 1.70 | 1.51 |
| 34 | 3.69 | Hf 89% | 0.39 | 1.17 | 2.75 | 1.44 |
| 35 | 3.72 | Hf 96% | 0.83 | 0.97 | 2.37 | 1.39 |
| 36 | 3.73 | Hf 97% | 0.83 | 0.97 | 2.37 | 1.39 |
| 37 | 3.82 | Hf 81% | 1.09 | 1.47 | 2.40 | 1.65 |
| 38 | 3.84 | Hf 100% | 0.90 | 0.95 | 1.61 | 1.16 |
| 39 | 3.88 | Hf 97% | 0.88 | 2.67 | 1.04 | 1.53 |
| 40 | 3.92 | Hf 95% | 0.56 | 1.53 | 2.66 | 1.58 |
| 41 | 3.94 | Hf 94% | 2.72 | 1.18 | 1.22 | 1.71 |
| 42 | 3.94 | Hf 89% | 2.72 | 1.18 | 1.22 | 1.71 |
| 43 | 4.03 | Hf 53% | 1.05 | 1.48 | 1.65 | 1.40 |
| 44 | 4.05 | Hf 100% | 1.42 | 1.98 | 1.51 | 1.63 |
| 45 | 4.07 | Hf 84% | 2.06 | 0.39 | 1.04 | 1.16 |
| 46 | 4.08 | Hf 79% | 0.69 | 1.76 | 2.35 | 1.60 |
| 47 | 4.19 | Mo 43% | 0.83 | 1.34 | 1.43 | 1.20 |
| 48 | 4.21 | Hf 95% | 1.76 | 1.31 | 1.28 | 1.45 |
| 49 | 4.27 | Hf 52% | 2.30 | 2.31 | 1.56 | 2.06 |
| 50 | 4.32 | Hf 52% | 1.32 | 1.31 | 1.94 | 1.52 |
| 51 | 4.32 | Hf 83% | 1.32 | 1.31 | 1.94 | 1.52 |
| 52 | 4.32 | Ga 50% | 1.32 | 1.31 | 1.94 | 1.52 |
| 53 | 4.49 | Hf 61% | 1.95 | 1.34 | 0.89 | 1.39 |
| 54 | 4.51 | Ga 39% | 1.06 | 1.24 | 1.09 | 1.13 |
| 55 | 4.57 | Hf 48% | 1.76 | 2.39 | 1.53 | 1.89 |
| 56 | 4.94 | Mo 99% | 0.96 | −0.25 | 0.54 | 0.42 |
| 57 | 4.97 | Mo 79% | 1.57 | 1.52 | 0.76 | 1.28 |
| 58 | 4.99 | Mo 75% | 1.47 | 1.68 | 0.72 | 1.29 |
| 59 | 5.13 | Mo 97% | 0.20 | 0.32 | 0.40 | 0.31 |
| 60 | 5.18 | Hf 52% | 1.73 | 2.22 | 1.04 | 1.66 |
| 61 | 5.20 | Hf 68% | 2.16 | 2.04 | 1.61 | 1.94 |
| 62 | 5.29 | Mo 90% | 0.63 | 0.61 | 1.62 | 0.96 |
| 63 | 5.36 | Mo 89% | 1.25 | 0.46 | 2.04 | 1.25 |
| 64 | 5.56 | Mo 98% | 0.85 | 1.11 | 1.69 | 1.22 |
| 65 | 5.75 | Mo 88% | 1.69 | 1.25 | 0.70 | 1.22 |
| 66 | 5.89 | Mo 88% | 1.01 | 0.43 | 1.98 | 1.14 |
| 67 | 5.93 | Mo 58% | 3.48 | 0.69 | 0.74 | 1.64 |
| 68 | 5.95 | Mo 54% | 3.50 | 1.23 | 0.98 | 1.90 |
| 69 | 5.97 | Mo 94% | 1.42 | 1.23 | 0.88 | 1.17 |
| 70 | 6.19 | Mo 94% | 1.78 | 1.17 | 0.90 | 1.28 |
| 71 | 6.59 | Mo 85% | 1.90 | 1.07 | 1.05 | 1.34 |
| 72 | 6.75 | Mo 94% | 0.97 | 1.63 | 0.87 | 1.16 |
| 73 | 7.03 | Mo 94% | 0.98 | 1.05 | 1.57 | 1.20 |
| 74 | 7.07 | Mo 92% | 2.25 | 0.79 | 1.03 | 1.35 |
| 75 | 7.19 | Mo 95% | 1.55 | 0.62 | 1.35 | 1.17 |
| 76 | 7.27 | Mo 100% | 1.59 | 1.48 | 0.85 | 1.30 |
| 77 | 7.33 | Mo 99% | 1.30 | 1.57 | 1.79 | 1.55 |
| 78 | 8.26 | Mo 99% | 1.54 | 1.36 | 1.60 | 1.50 |

Over the whole mesh, with the branches numbered by frequency at each wave vector:

| Branch | Range (THz) | Mean γ | Its standard deviation | Heat capacity at 300 K (k) | Mostly |
| --- | --- | --- | --- | --- | --- |
| 1 | 0.23 to 1.68 | 0.61 | 0.26 | 0.997 | Hf 82% |
| 2 | 0.25 to 1.75 | 0.76 | 0.12 | 0.997 | Hf 83% |
| 3 | 0.44 to 1.82 | 0.75 | 0.28 | 0.995 | Hf 88% |
| 4 | 1.41 to 1.88 | 0.68 | 0.27 | 0.994 | Hf 87% |
| 5 | 1.61 to 1.96 | 0.69 | 0.21 | 0.993 | Hf 90% |
| 6 | 1.79 to 2.08 | 0.64 | 0.23 | 0.992 | Hf 93% |
| 7 | 1.86 to 2.20 | 0.64 | 0.25 | 0.991 | Hf 92% |
| 8 | 1.95 to 2.27 | 0.59 | 0.21 | 0.991 | Hf 94% |
| 9 | 1.99 to 2.34 | 0.76 | 0.24 | 0.990 | Hf 93% |
| 10 | 2.13 to 2.40 | 0.82 | 0.19 | 0.989 | Hf 94% |
| 11 | 2.20 to 2.46 | 0.88 | 0.13 | 0.988 | Hf 94% |
| 12 | 2.30 to 2.56 | 0.86 | 0.15 | 0.987 | Hf 94% |
| 13 | 2.35 to 2.61 | 0.85 | 0.17 | 0.987 | Hf 94% |
| 14 | 2.42 to 2.65 | 0.91 | 0.17 | 0.986 | Hf 94% |
| 15 | 2.50 to 2.72 | 0.89 | 0.13 | 0.985 | Hf 94% |
| 16 | 2.62 to 2.77 | 0.96 | 0.12 | 0.985 | Hf 94% |
| 17 | 2.71 to 2.85 | 0.97 | 0.10 | 0.984 | Hf 94% |
| 18 | 2.74 to 2.89 | 0.94 | 0.11 | 0.983 | Hf 93% |
| 19 | 2.80 to 2.99 | 0.94 | 0.10 | 0.983 | Hf 93% |
| 20 | 2.86 to 3.02 | 0.97 | 0.13 | 0.982 | Hf 92% |
| 21 | 2.90 to 3.06 | 0.99 | 0.14 | 0.981 | Hf 90% |
| 22 | 2.94 to 3.16 | 1.01 | 0.13 | 0.980 | Hf 91% |
| 23 | 3.02 to 3.19 | 1.06 | 0.15 | 0.980 | Hf 89% |
| 24 | 3.08 to 3.28 | 1.14 | 0.17 | 0.979 | Hf 84% |
| 25 | 3.13 to 3.35 | 1.13 | 0.14 | 0.978 | Hf 86% |
| 26 | 3.17 to 3.39 | 1.19 | 0.16 | 0.977 | Hf 83% |
| 27 | 3.24 to 3.44 | 1.25 | 0.14 | 0.977 | Hf 82% |
| 28 | 3.30 to 3.51 | 1.25 | 0.12 | 0.976 | Hf 83% |
| 29 | 3.33 to 3.55 | 1.27 | 0.10 | 0.975 | Hf 82% |
| 30 | 3.36 to 3.60 | 1.32 | 0.09 | 0.975 | Hf 84% |
| 31 | 3.39 to 3.64 | 1.39 | 0.10 | 0.974 | Hf 82% |
| 32 | 3.40 to 3.64 | 1.41 | 0.07 | 0.974 | Hf 86% |
| 33 | 3.51 to 3.66 | 1.42 | 0.11 | 0.973 | Hf 84% |
| 34 | 3.53 to 3.70 | 1.42 | 0.10 | 0.972 | Hf 86% |
| 35 | 3.61 to 3.73 | 1.44 | 0.12 | 0.972 | Hf 88% |
| 36 | 3.66 to 3.77 | 1.45 | 0.10 | 0.971 | Hf 88% |
| 37 | 3.69 to 3.83 | 1.49 | 0.11 | 0.970 | Hf 88% |
| 38 | 3.75 to 3.85 | 1.43 | 0.11 | 0.970 | Hf 89% |
| 39 | 3.77 to 3.91 | 1.46 | 0.10 | 0.969 | Hf 87% |
| 40 | 3.81 to 3.93 | 1.48 | 0.09 | 0.969 | Hf 85% |
| 41 | 3.86 to 3.99 | 1.50 | 0.11 | 0.968 | Hf 86% |
| 42 | 3.91 to 4.01 | 1.52 | 0.09 | 0.967 | Hf 85% |
| 43 | 3.95 to 4.07 | 1.50 | 0.11 | 0.966 | Hf 80% |
| 44 | 3.97 to 4.13 | 1.52 | 0.11 | 0.966 | Hf 76% |
| 45 | 4.04 to 4.19 | 1.51 | 0.08 | 0.965 | Hf 81% |
| 46 | 4.07 to 4.22 | 1.53 | 0.09 | 0.964 | Hf 75% |
| 47 | 4.09 to 4.28 | 1.57 | 0.12 | 0.963 | Hf 73% |
| 48 | 4.19 to 4.29 | 1.57 | 0.13 | 0.962 | Hf 73% |
| 49 | 4.23 to 4.40 | 1.62 | 0.16 | 0.961 | Hf 62% |
| 50 | 4.26 to 4.41 | 1.65 | 0.14 | 0.961 | Hf 52% |
| 51 | 4.30 to 4.48 | 1.65 | 0.23 | 0.960 | Hf 43% |
| 52 | 4.32 to 4.61 | 1.42 | 0.14 | 0.958 | Hf 47% |
| 53 | 4.44 to 4.65 | 1.39 | 0.13 | 0.957 | Hf 51% |
| 54 | 4.49 to 4.73 | 1.45 | 0.14 | 0.956 | Hf 52% |
| 55 | 4.54 to 4.86 | 1.47 | 0.14 | 0.954 | Hf 45% |
| 56 | 4.73 to 5.00 | 1.22 | 0.29 | 0.950 | Mo 68% |
| 57 | 4.91 to 5.02 | 1.17 | 0.23 | 0.949 | Mo 72% |
| 58 | 4.94 to 5.13 | 1.10 | 0.25 | 0.948 | Mo 75% |
| 59 | 5.01 to 5.18 | 1.36 | 0.30 | 0.946 | Mo 58% |
| 60 | 5.01 to 5.21 | 1.36 | 0.26 | 0.946 | Mo 58% |
| 61 | 5.16 to 5.34 | 0.90 | 0.39 | 0.944 | Mo 80% |
| 62 | 5.17 to 5.40 | 1.03 | 0.25 | 0.943 | Mo 83% |
| 63 | 5.24 to 5.44 | 1.00 | 0.25 | 0.941 | Mo 88% |
| 64 | 5.27 to 5.76 | 1.07 | 0.26 | 0.940 | Mo 86% |
| 65 | 5.37 to 5.90 | 1.37 | 0.24 | 0.936 | Mo 78% |
| 66 | 5.47 to 5.90 | 1.36 | 0.21 | 0.934 | Mo 79% |
| 67 | 5.84 to 6.10 | 1.17 | 0.11 | 0.927 | Mo 88% |
| 68 | 5.92 to 6.20 | 1.27 | 0.06 | 0.925 | Mo 87% |
| 69 | 6.03 to 6.42 | 1.37 | 0.09 | 0.921 | Mo 84% |
| 70 | 6.18 to 6.44 | 1.44 | 0.06 | 0.919 | Mo 85% |
| 71 | 6.39 to 6.62 | 1.44 | 0.10 | 0.914 | Mo 83% |
| 72 | 6.55 to 6.93 | 1.40 | 0.13 | 0.907 | Mo 92% |
| 73 | 6.84 to 7.03 | 1.27 | 0.08 | 0.903 | Mo 94% |
| 74 | 6.97 to 7.09 | 1.21 | 0.05 | 0.901 | Mo 94% |
| 75 | 7.05 to 7.20 | 1.25 | 0.06 | 0.898 | Mo 93% |
| 76 | 7.09 to 7.30 | 1.31 | 0.12 | 0.897 | Mo 95% |
| 77 | 7.39 to 8.00 | 1.52 | 0.02 | 0.882 | Mo 96% |
| 78 | 7.95 to 8.32 | 1.54 | 0.02 | 0.869 | Mo 98% |

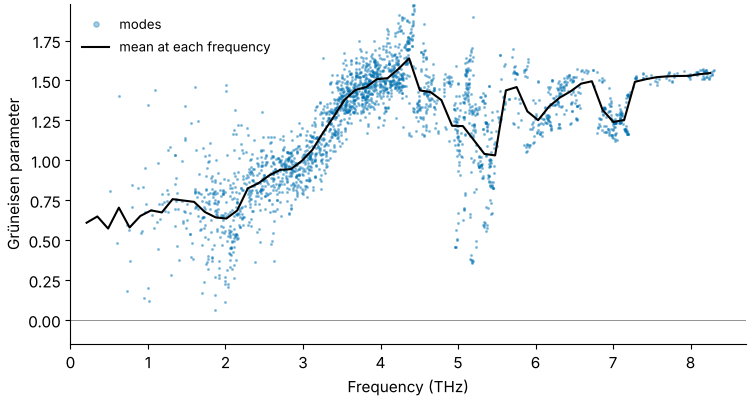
The volume Grüneisen parameters of 2,500 modes of F1 picked at random from the mesh, of which 2 lie outside the plot. A positive one softens as the crystal swells. Modes with a negative one hold 0.1% of the heat capacity at 300 K.

#### Expansion to first order

Warming at a fixed cell builds up a thermal pressure, positive in compression, whose slope with temperature is Σ c·γᵢ/V over the modes, where c is a mode's heat capacity. Letting the cell yield turns that into α = S·Σ c·γ/V. At 300 K, Cv = 2.8822 k per atom and V = 19.827 Å³ per atom, so Cv/V = 2.0070 MPa/K.

| Direction | γ, weighted by heat capacity | Thermal pressure's slope (MPa/K) | α (10⁻⁶/K) |
| --- | --- | --- | --- |
| xx | 1.209 | 2.427 | 5.66 |
| yy | 1.111 | 2.229 | 4.86 |
| zz | 1.286 | 2.581 | 7.26 |
| yz | 0.000 | 0.000 | 0.00 |
| xz | 0.000 | 0.000 | 0.00 |
| xy | 0.000 | 0.000 | 0.00 |

The first three add up to a volume coefficient of 17.8×10⁻⁶/K, and the shears are engineering strains. The tensor's principal values are 4.9, 5.7, 7.3×10⁻⁶/K. Zero-point motion alone swells the static cell by 0.19% in volume. The heat capacity at constant pressure adds T·V·α·C·α, which is 0.0187 k per atom at 300 K.

| T (K) | γ = αBV/Cv | α along a (10⁻⁶/K) | along b | along c | α volume | Volume over the static one (%) | Cp (J/(K mol of atoms)) |
| --- | --- | --- | --- | --- | --- | --- | --- |
| 30 | 0.934 | 0.27 | 0.45 | 1.39 | 2.11 | 0.193 | 3.661 |
| 40 | 1.026 | 0.81 | 1.04 | 2.31 | 4.16 | 0.196 | 6.568 |
| 50 | 1.080 | 1.44 | 1.65 | 3.17 | 6.27 | 0.201 | 9.385 |
| 75 | 1.144 | 2.86 | 2.86 | 4.75 | 10.47 | 0.223 | 14.820 |
| 100 | 1.169 | 3.82 | 3.59 | 5.68 | 13.10 | 0.252 | 18.152 |
| 125 | 1.181 | 4.44 | 4.03 | 6.23 | 14.70 | 0.287 | 20.185 |
| 150 | 1.188 | 4.84 | 4.31 | 6.58 | 15.72 | 0.325 | 21.475 |
| 200 | 1.194 | 5.29 | 4.62 | 6.96 | 16.87 | 0.407 | 22.929 |
| 250 | 1.198 | 5.52 | 4.77 | 7.15 | 17.45 | 0.493 | 23.680 |
| 300 | 1.200 | 5.66 | 4.86 | 7.26 | 17.77 | 0.581 | 24.119 |
| 350 | 1.201 | 5.74 | 4.91 | 7.33 | 17.98 | 0.671 | 24.402 |
| 400 | 1.201 | 5.79 | 4.95 | 7.37 | 18.11 | 0.761 | 24.598 |
| 450 | 1.202 | 5.83 | 4.97 | 7.40 | 18.21 | 0.852 | 24.743 |
| 500 | 1.202 | 5.86 | 4.99 | 7.42 | 18.27 | 0.943 | 24.855 |
| 600 | 1.203 | 5.90 | 5.02 | 7.45 | 18.36 | 1.126 | 25.022 |
| 700 | 1.203 | 5.92 | 5.03 | 7.47 | 18.41 | 1.310 | 25.146 |
| 800 | 1.203 | 5.93 | 5.04 | 7.48 | 18.45 | 1.494 | 25.246 |
| 900 | 1.203 | 5.94 | 5.05 | 7.49 | 18.47 | 1.679 | 25.333 |
| 1000 | 1.203 | 5.95 | 5.05 | 7.49 | 18.49 | 1.864 | 25.411 |

Under 30 K the mesh is too coarse for the few modes that count.

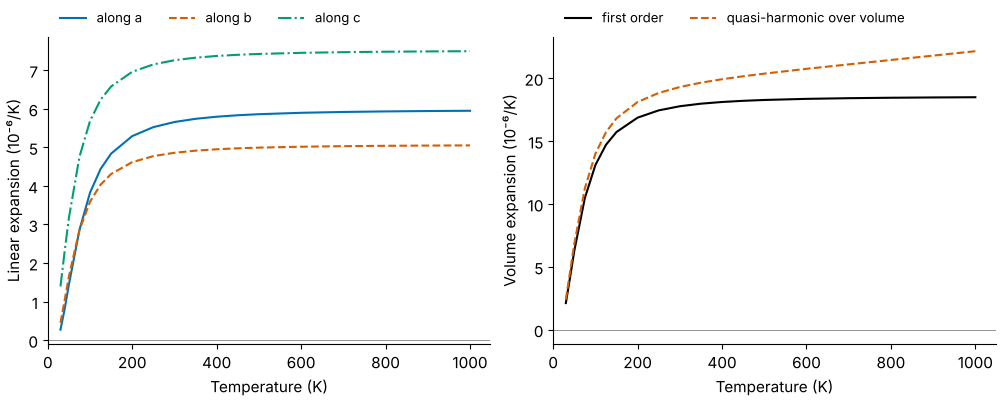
The coefficients of thermal expansion of F1, along the conventional cell's axes to first order (left) and of its volume (right). The quasi-harmonic curve ends where its least free energy leaves the volumes in the fit, or at 1,000 K.

#### The quasi-harmonic approximation over volume

At each of these volumes the cell's shape and the atoms were relaxed in the static potential, and the phonons were calculated again. Energies are in meV per atom, the static one being measured from the static minimum.

| Change (%) | Volume (Å³/atom) | Static energy | Static pressure (GPa) | Lowest mode (THz) | Mean (THz) | Phonons' free energy at 0 K | 300 K | 600 K | 900 K | In the fit |
| --- | --- | --- | --- | --- | --- | --- | --- | --- | --- | --- |
| −3.5 | 19.133 | 10.87 | 5.173 | 0.24 | 4.266 | 26.46 | −34.50 | −179.09 | −363.70 | yes |
| −2.0 | 19.431 | 3.46 | 2.844 | 0.24 | 4.184 | 25.96 | −35.99 | −181.97 | −367.99 | yes |
| −1.0 | 19.629 | 0.85 | 1.385 | 0.23 | 4.127 | 25.60 | −37.08 | −184.08 | −371.14 | yes |
| 0.0 | 19.827 | 0.00 | 0.000 | 0.23 | 4.074 | 25.28 | −38.07 | −186.01 | −374.01 | yes |
| 1.0 | 20.026 | 0.83 | −1.324 | 0.23 | 4.023 | 24.96 | −39.04 | −187.90 | −376.82 | yes |
| 2.0 | 20.224 | 3.25 | −2.586 | 0.23 | 3.972 | 24.64 | −40.05 | −189.84 | −379.73 | yes |
| 3.5 | 20.521 | 9.72 | −4.365 | 0.22 | 3.893 | 24.15 | −41.61 | −192.88 | −384.26 | yes |
| 5.0 | 20.819 | 19.37 | −6.009 | 0.22 | 3.815 | 23.66 | −43.22 | −196.02 | −388.95 | yes |
| 7.0 | 21.215 | 36.76 | −8.002 | 0.22 | 3.712 | 23.02 | −45.42 | −200.31 | −395.35 | yes |
| 9.5 | 21.711 | 64.96 | −10.172 | 0.21 | 3.587 | 22.25 | −48.19 | −205.72 | −403.42 | yes |

The static energy is fitted by a third-order Birch–Murnaghan curve, which gives the calculated pressures within 0.05 GPa, and the phonons' free energy by a parabola, which misses it at 300 K by at most 0.068 meV per atom. Their sum F is least at the equilibrium volume. There B = V·∂²F/∂V², α = (∂s/∂V)/B with s the entropy, and Cp = Cv + T·V·B·α².

| T (K) | Volume (Å³/atom) | B (GPa) | α volume (10⁻⁶/K) | The same to first order | Cp (J/(K mol of atoms)) |
| --- | --- | --- | --- | --- | --- |
| 0 | 19.8647 | 134.9 | 0.0 | 0.0 | 0.000 |
| 50 | 19.8673 | 134.7 | 6.8 | 6.3 | 9.413 |
| 75 | 19.8718 | 134.5 | 11.2 | 10.5 | 14.854 |
| 100 | 19.8776 | 134.2 | 14.0 | 13.1 | 18.186 |
| 125 | 19.8853 | 133.9 | 15.7 | 14.7 | 20.218 |
| 150 | 19.8937 | 133.6 | 16.8 | 15.7 | 21.508 |
| 200 | 19.9111 | 132.9 | 18.1 | 16.9 | 22.961 |
| 250 | 19.9292 | 132.2 | 18.8 | 17.4 | 23.713 |
| 300 | 19.9485 | 131.5 | 19.3 | 17.8 | 24.155 |
| 350 | 19.9678 | 130.8 | 19.6 | 18.0 | 24.442 |
| 400 | 19.9878 | 130.0 | 19.9 | 18.1 | 24.643 |
| 450 | 20.0078 | 129.3 | 20.2 | 18.2 | 24.794 |
| 500 | 20.0277 | 128.6 | 20.4 | 18.3 | 24.913 |
| 600 | 20.0690 | 127.1 | 20.7 | 18.4 | 25.096 |
| 700 | 20.1109 | 125.7 | 21.1 | 18.4 | 25.239 |
| 800 | 20.1540 | 124.2 | 21.5 | 18.4 | 25.362 |
| 900 | 20.1979 | 122.7 | 21.8 | 18.5 | 25.475 |
| 1000 | 20.2423 | 121.2 | 22.2 | 18.5 | 25.582 |

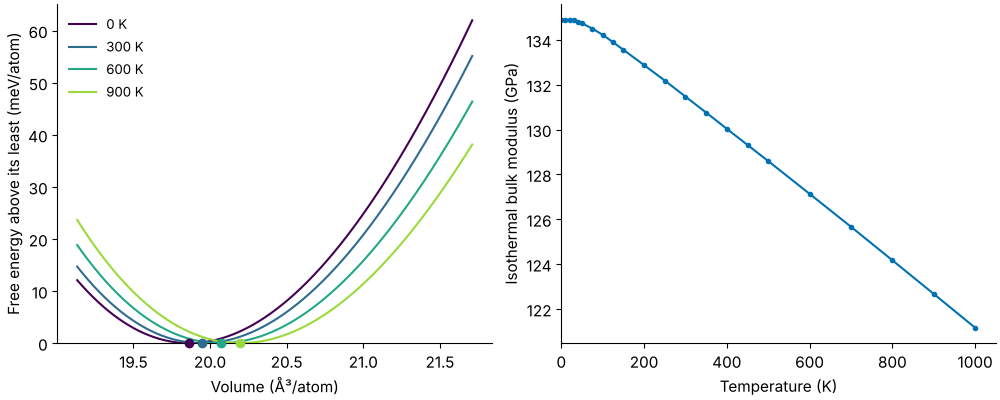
The fitted quasi-harmonic free energy of F1 against volume, each curve measured from its own lowest value, with a dot on each minimum that lies inside the range (left). The bulk modulus is the curvature at the minimum (right).

#### Error bars

The first-order calculation was repeated with a supercell of 832 atoms, a mesh of 6×6×6 and strains of ±1.0%. Its lowest mode is 0.32 THz. At 300 K the two runs give the following.

| Run | α along a (10⁻⁶/K) | along b | along c | α volume | γ = αBV/Cv | Static B (GPa) | Cp (J/(K mol of atoms)) | Entropy (J/(K mol of atoms)) |
| --- | --- | --- | --- | --- | --- | --- | --- | --- |
| Main | 5.66 | 4.86 | 7.26 | 17.77 | 1.20 | 135.44 | 24.12 | 38.19 |
| Repeated | 5.81 | 4.93 | 7.48 | 18.23 | 1.23 | 135.50 | 24.13 | 38.19 |

The fit over volume was repeated without an outer volume.

| Fit | B (GPa) | α volume (10⁻⁶/K) |
| --- | --- | --- |
| All volumes | 131.47 | 19.30 |
| Without the smallest | 131.78 | 19.11 |
| Without the largest | 131.44 | 19.31 |

The potential was tested against r²SCAN+rVV10 in a cell of 26 atoms of F1, at rest and with every atom moved at random by about 0.06 Å along each axis, one way and then the opposite way. The part of the forces that changes sign is harmonic, and the part that keeps its sign is anharmonic.

| Part | DFT's rms force (eV/Å) | The potential's over DFT's, by least squares | Rms miss |
| --- | --- | --- | --- |
| Harmonic | 0.7087 | 1.00 | 6% |
| Anharmonic | 0.1057 | 0.93 | 19% |

Scaling each set of constants to match DFT gives a further row. The expansion goes as the cubic constants over the square of the harmonic ones, γ as their plain ratio, B as the harmonic ones, and the entropy as −1.5R times their logarithm.

| Value | Source | Arithmetic | Change |
| --- | --- | --- | --- |
| Volume expansion, first order (10⁻⁶/K) | supercell, mesh and strain | 18.23 − 17.77 | 0.46 |
| Volume expansion, first order (10⁻⁶/K) | the two theories | 19.30 − 17.77 | 1.53 |
| Volume expansion, first order (10⁻⁶/K) | the potential against DFT | 17.77 × (1.00²/0.93 − 1) | 1.34 |
| Volume expansion, quasi-harmonic over volume (10⁻⁶/K) | the two theories | 17.77 − 19.30 | −1.53 |
| Volume expansion, quasi-harmonic over volume (10⁻⁶/K) | the fit's range | 19.11 − 19.30 | −0.19 |
| Volume expansion, quasi-harmonic over volume (10⁻⁶/K) | the potential against DFT | 19.30 × (1.00²/0.93 − 1) | 1.45 |
| Grüneisen parameter, αBV/Cv | supercell, mesh and strain | 1.23 − 1.20 | 0.03 |
| Grüneisen parameter, αBV/Cv | the two theories | 1.53 × 0.0675, which is BV/Cv in 10⁶ K | 0.10 |
| Grüneisen parameter, αBV/Cv | the potential against DFT | 1.20 × (1.00/0.93 − 1) | 0.09 |
| Cp (J/(K mol of atoms)) | supercell, mesh and strain | 24.13 − 24.12 | 0.01 |
| Cp (J/(K mol of atoms)) | the expansion's bar | 2 × 2.09/17.77 × 0.16, which is Cp − Cv | 0.04 |
| Vibrational entropy (J/(K mol of atoms)) | supercell, mesh and strain | 38.19 − 38.19 | 0.00 |
| Vibrational entropy (J/(K mol of atoms)) | the potential against DFT | 1.5R × ln 1.00 | 0.00 |
| Static bulk modulus (GPa) | supercell, mesh and strain | 135.50 − 135.44 | 0.06 |
| Static bulk modulus (GPa) | the potential against DFT | 135.44 × (1/1.00 − 1) | 0.00 |
| Bulk modulus, quasi-harmonic over volume (GPa) | the fit's range | 131.78 − 131.47 | 0.31 |
| Bulk modulus, quasi-harmonic over volume (GPa) | the potential against DFT | 131.47 × (1/1.00 − 1) | 0.00 |

A value's bar is the root of the sum of the squares of its changes, and at least one in the last place that is printed.

### The polymorph's values

| At 300 K | Value | Error bar | The bar covers |
| --- | --- | --- | --- |
| Volume expansion, first order (10⁻⁶/K) | 17.8 | ±2.1 | supercell, mesh and strain; the two theories; the potential against DFT |
| Volume expansion, quasi-harmonic over volume (10⁻⁶/K) | 19.3 | ±2.1 | the two theories; the fit's range; the potential against DFT |
| Grüneisen parameter, αBV/Cv | 1.20 | ±0.14 | supercell, mesh and strain; the two theories; the potential against DFT |
| Cp (J/(K mol of atoms)) | 24.12 | ±0.04 | supercell, mesh and strain; the expansion's bar |
| Vibrational entropy (J/(K mol of atoms)) | 38.19 | ±0.01 | supercell, mesh and strain; the potential against DFT |
| Static bulk modulus (GPa) | 135.4 | ±0.1 | supercell, mesh and strain; the potential against DFT |
| Bulk modulus, quasi-harmonic over volume (GPa) | 131.5 | ±0.3 | the fit's range; the potential against DFT |
| Cp (J/(g K)) | 0.167 | ±0.001 | supercell, mesh and strain; the expansion's bar |
| Debye temperature of the hot limit, from the mean square frequency (K) | 271 | not calculated | nothing |

The linear expansion of F1 at 300 K, to first order and in 10⁻⁶/K, is:

| Run | Along a | Along b | Along c | Least principal value | Middle | Greatest |
| --- | --- | --- | --- | --- | --- | --- |
| Main | 5.7 | 4.9 | 7.3 | 4.9 | 5.7 | 7.3 |
| Repeated with other settings | 5.8 | 4.9 | 7.5 | 4.9 | 5.8 | 7.5 |

No bar covers anharmonicity beyond the quasi-harmonic level or the functional's error. The test against DFT enters only as overall ratios of the forces in a fixed cell, and strains nothing, so the potential's error can be far over these bars, most of all in the bulk modulus. Values above room temperature assume that the phase survives. The electrons' heat capacity is left out.

## Thermal conductivity of the lattice of polymorph F1

The phonons here are calculated in the learned interatomic potential that was used for the structure search.

Phonons carry heat in two ways. Each mode travels as a particle until it is scattered, which gives κ = Σ c·v·v·τ/V from its heat capacity c, group velocity v and lifetime τ. Where branches lie closer together than their widths, heat also passes between them like a wave. That second part, the coherence, comes from the terms of the Green–Kubo formula that join two different branches at one wave vector, each weighted by a Lorentzian of their difference in frequency with the sum of their widths. It is negligible in simple crystals, but its share grows with temperature, and it can dominate in large or soft cells. Both need the modes' widths, and so the cubic part of the energy.

Polymorph F1's values are those of ordering F1-1 (Cmcm, 26 atoms) alone. It stands for 100% of the weight at 300 K, which is its own and that of any other orderings that weren't calculated and are assigned to it. It is periodic, so disorder among the sites isn't included.

### Polymorph F1

The structure (26 atoms in the primitive cell) is at rest in the potential, and its harmonic constants come from a supercell of 2210 atoms.

#### How anharmonic it is

Six supercells were drawn at each temperature from the harmonic phonons' own distribution of displacements, with zero-point motion and without modes under 0.3 THz. The measure is the rms of the force that the harmonic constants miss, over the rms of the whole force. The test's supercell is smaller than the phonons', and has harmonic constants of its own. Perturbation theory is taken here to be rough where that passes 0.4.

| T (K) | All atoms | Ga | Mo | Hf |
| --- | --- | --- | --- | --- |
| 100 | 0.078 | 0.095 | 0.066 | 0.086 |
| 300 | 0.131 | 0.170 | 0.111 | 0.141 |
| 600 | 0.179 | 0.245 | 0.157 | 0.187 |

#### Third-order force constants

Each atom of the primitive cell was moved by ±0.03 Å along each axis, together with each atom within 5.93 Å of it, in a supercell of 156 atoms. That took 39,528 supercells. From the force F on a third atom, Φ = −[F(+,+) − F(+,−) − F(−,+) + F(−,−)]/(4h²), where h is the step. The constants were kept for the 22,370 ordered sets of three atoms, the first in the primitive cell, that all lie within that range of one another. They should not depend on the order of the three, and averaging over the orders changed them by 1.76%. They should also sum to zero over any one atom, since moving the whole crystal costs nothing. The cut-off breaks that rule slightly, and restoring it changed them by 4.38%.

#### Widths

A mode decays into two others, or merges with one, at a rate given by the golden rule, and its width is that rate over 2π. The sum runs over a mesh of 216 wave vectors, of which 56 are distinct, with tetrahedra for the conservation of energy. Natural isotopes add a width that doesn't depend on temperature. Widths here are full widths in THz, and a lifetime is τ = 1/(2π × width). These are the optical modes at Γ. The rule fails for a mode that is wider than its frequency, and overstates the isotopes' width in a flat branch.

| Mode | THz | Width at 100 K | 300 K | 600 K | From isotopes | Lifetime at 300 K (ps) |
| --- | --- | --- | --- | --- | --- | --- |
| 4 | 1.73 | 0.0081 | 0.0282 | 0.0573 | 0.0001 | 5.63 |
| 5 | 1.94 | 0.0073 | 0.0256 | 0.0519 | 0.0001 | 6.20 |
| 6 | 1.99 | 0.0082 | 0.0287 | 0.0583 | 0.0001 | 5.53 |
| 7 | 2.06 | 0.0064 | 0.0225 | 0.0458 | 0.0001 | 7.04 |
| 8 | 2.07 | 0.0057 | 0.0204 | 0.0415 | 0.0001 | 7.75 |
| 9 | 2.08 | 0.0078 | 0.0271 | 0.0551 | 0.0002 | 5.83 |
| 10 | 2.23 | 0.0064 | 0.0231 | 0.0471 | 0.0001 | 6.86 |
| 11 | 2.30 | 0.0056 | 0.0199 | 0.0406 | 0.0001 | 7.94 |
| 12 | 2.34 | 0.0032 | 0.0114 | 0.0231 | 0.0001 | 13.9 |
| 13 | 2.36 | 0.0056 | 0.0200 | 0.0407 | 0.0001 | 7.91 |
| 14 | 2.41 | 0.0070 | 0.0242 | 0.0491 | 0.0001 | 6.54 |
| 15 | 2.56 | 0.0031 | 0.0112 | 0.0228 | 0.0002 | 13.9 |
| 16 | 2.67 | 0.0033 | 0.0113 | 0.0230 | 0.0002 | 13.8 |
| 17 | 2.73 | 0.0032 | 0.0114 | 0.0233 | 0.0000 | 13.9 |
| 18 | 2.86 | 0.0033 | 0.0119 | 0.0242 | 0.0004 | 12.9 |
| 19 | 3.01 | 0.0041 | 0.0145 | 0.0296 | 0.0002 | 10.8 |
| 20 | 3.03 | 0.0035 | 0.0118 | 0.0238 | 0.0003 | 13.3 |
| 21 | 3.03 | 0.0044 | 0.0153 | 0.0310 | 0.0004 | 10.2 |
| 22 | 3.09 | 0.0040 | 0.0158 | 0.0326 | 0.0002 | 9.92 |
| 23 | 3.10 | 0.0042 | 0.0150 | 0.0307 | 0.0003 | 10.3 |
| 24 | 3.21 | 0.0046 | 0.0159 | 0.0323 | 0.0008 | 9.51 |
| 25 | 3.29 | 0.0063 | 0.0217 | 0.0441 | 0.0004 | 7.20 |
| 26 | 3.35 | 0.0042 | 0.0139 | 0.0281 | 0.0004 | 11.1 |
| 27 | 3.40 | 0.0071 | 0.0221 | 0.0445 | 0.0004 | 7.07 |
| 28 | 3.52 | 0.0077 | 0.0248 | 0.0501 | 0.0020 | 5.94 |
| 29 | 3.56 | 0.0053 | 0.0167 | 0.0337 | 0.0006 | 9.21 |
| 30 | 3.57 | 0.0046 | 0.0150 | 0.0304 | 0.0008 | 10.1 |
| 31 | 3.64 | 0.0044 | 0.0135 | 0.0271 | 0.0003 | 11.6 |
| 32 | 3.65 | 0.0095 | 0.0300 | 0.0604 | 0.0004 | 5.23 |
| 33 | 3.66 | 0.0049 | 0.0151 | 0.0303 | 0.0005 | 10.3 |
| 34 | 3.69 | 0.0051 | 0.0161 | 0.0323 | 0.0007 | 9.52 |
| 35 | 3.72 | 0.0040 | 0.0119 | 0.0239 | 0.0004 | 12.9 |
| 36 | 3.73 | 0.0044 | 0.0138 | 0.0277 | 0.0004 | 11.2 |
| 37 | 3.82 | 0.0043 | 0.0138 | 0.0278 | 0.0009 | 10.9 |
| 38 | 3.84 | 0.0046 | 0.0140 | 0.0281 | 0.0005 | 11.0 |
| 39 | 3.88 | 0.0057 | 0.0170 | 0.0339 | 0.0006 | 9.09 |
| 40 | 3.92 | 0.0070 | 0.0205 | 0.0410 | 0.0007 | 7.50 |
| 41 | 3.94 | 0.0032 | 0.0110 | 0.0224 | 0.0006 | 13.7 |
| 42 | 3.94 | 0.0076 | 0.0224 | 0.0446 | 0.0007 | 6.90 |
| 43 | 4.03 | 0.0045 | 0.0142 | 0.0286 | 0.0008 | 10.6 |
| 44 | 4.05 | 0.0071 | 0.0206 | 0.0411 | 0.0004 | 7.57 |
| 45 | 4.07 | 0.0080 | 0.0236 | 0.0471 | 0.0006 | 6.59 |
| 46 | 4.08 | 0.0105 | 0.0315 | 0.0631 | 0.0007 | 4.95 |
| 47 | 4.19 | 0.0120 | 0.0357 | 0.0714 | 0.0014 | 4.29 |
| 48 | 4.21 | 0.0055 | 0.0161 | 0.0321 | 0.0010 | 9.33 |
| 49 | 4.27 | 0.0112 | 0.0330 | 0.0658 | 0.0044 | 4.26 |
| 50 | 4.32 | 0.0094 | 0.0278 | 0.0555 | 0.0012 | 5.51 |
| 51 | 4.32 | 0.0091 | 0.0272 | 0.0545 | 0.0011 | 5.61 |
| 52 | 4.32 | 0.0112 | 0.0327 | 0.0653 | 0.0033 | 4.41 |
| 53 | 4.49 | 0.0049 | 0.0152 | 0.0306 | 0.0007 | 9.99 |
| 54 | 4.51 | 0.0139 | 0.0403 | 0.0804 | 0.0046 | 3.55 |
| 55 | 4.57 | 0.0124 | 0.0355 | 0.0708 | 0.0049 | 3.93 |
| 56 | 4.94 | 0.0043 | 0.0135 | 0.0272 | 0.0055 | 8.38 |
| 57 | 4.97 | 0.0132 | 0.0372 | 0.0740 | 0.0290 | 2.40 |
| 58 | 4.99 | 0.0114 | 0.0321 | 0.0638 | 0.0950 | 1.25 |
| 59 | 5.13 | 0.0050 | 0.0148 | 0.0297 | 0.0127 | 5.79 |
| 60 | 5.18 | 0.0099 | 0.0285 | 0.0567 | 0.0087 | 4.28 |
| 61 | 5.20 | 0.0246 | 0.0679 | 0.1347 | 0.0033 | 2.24 |
| 62 | 5.29 | 0.0159 | 0.0446 | 0.0887 | 0.0513 | 1.66 |
| 63 | 5.36 | 0.0177 | 0.0497 | 0.0988 | 0.0476 | 1.64 |
| 64 | 5.56 | 0.0048 | 0.0136 | 0.0271 | 0.0039 | 9.11 |
| 65 | 5.75 | 0.0123 | 0.0335 | 0.0663 | 0.0094 | 3.71 |
| 66 | 5.89 | 0.0131 | 0.0351 | 0.0694 | 0.0041 | 4.06 |
| 67 | 5.93 | 0.0187 | 0.0509 | 0.1008 | 0.0112 | 2.57 |
| 68 | 5.95 | 0.0215 | 0.0587 | 0.1162 | 0.0084 | 2.37 |
| 69 | 5.97 | 0.0089 | 0.0239 | 0.0472 | 0.0082 | 4.96 |
| 70 | 6.19 | 0.0083 | 0.0224 | 0.0443 | 0.0099 | 4.93 |
| 71 | 6.59 | 0.0158 | 0.0413 | 0.0814 | 0.0043 | 3.49 |
| 72 | 6.75 | 0.0121 | 0.0314 | 0.0619 | 0.0044 | 4.45 |
| 73 | 7.03 | 0.0134 | 0.0344 | 0.0677 | 0.0618 | 1.65 |
| 74 | 7.07 | 0.0130 | 0.0334 | 0.0657 | 0.0179 | 3.10 |
| 75 | 7.19 | 0.0178 | 0.0455 | 0.0894 | 0.0239 | 2.29 |
| 76 | 7.27 | 0.0138 | 0.0351 | 0.0689 | 0.0039 | 4.09 |
| 77 | 7.33 | 0.0115 | 0.0290 | 0.0569 | 0.0005 | 5.40 |
| 78 | 8.26 | 0.0140 | 0.0344 | 0.0673 | 0.0319 | 2.40 |

Over the whole mesh at 300 K, with the branches numbered by frequency and the means weighted by heat capacity:

| Branch | Mean THz | Heat capacity (kJ/(m³ K)) | Mean speed (km/s) | Mean width (THz) | Particle conductivity (mW/(m K)) |
| --- | --- | --- | --- | --- | --- |
| 1 | 1.15 | 26.6 | 1.524 | 0.0119 | 493.8 |
| 2 | 1.24 | 26.6 | 1.584 | 0.0113 | 682.2 |
| 3 | 1.54 | 26.5 | 1.356 | 0.0160 | 728.7 |
| 4 | 1.70 | 26.6 | 0.842 | 0.0190 | 84.2 |
| 5 | 1.84 | 26.6 | 0.797 | 0.0196 | 84.9 |
| 6 | 1.92 | 26.6 | 0.575 | 0.0199 | 64.3 |
| 7 | 2.04 | 26.5 | 0.665 | 0.0186 | 79.1 |
| 8 | 2.09 | 26.5 | 0.558 | 0.0193 | 32.8 |
| 9 | 2.18 | 26.5 | 0.657 | 0.0175 | 61.2 |
| 10 | 2.26 | 26.5 | 0.621 | 0.0173 | 46.7 |
| 11 | 2.36 | 26.5 | 0.634 | 0.0173 | 64.3 |
| 12 | 2.43 | 26.4 | 0.462 | 0.0160 | 24.2 |
| 13 | 2.50 | 26.4 | 0.508 | 0.0168 | 27.1 |
| 14 | 2.56 | 26.4 | 0.487 | 0.0169 | 28.9 |
| 15 | 2.63 | 26.4 | 0.428 | 0.0158 | 19.6 |
| 16 | 2.69 | 26.4 | 0.378 | 0.0143 | 19.1 |
| 17 | 2.77 | 26.3 | 0.377 | 0.0145 | 17.2 |
| 18 | 2.81 | 26.3 | 0.381 | 0.0146 | 16.7 |
| 19 | 2.87 | 26.3 | 0.370 | 0.0142 | 16.6 |
| 20 | 2.93 | 26.3 | 0.383 | 0.0139 | 19.8 |
| 21 | 2.99 | 26.3 | 0.392 | 0.0145 | 20.9 |
| 22 | 3.04 | 26.3 | 0.433 | 0.0142 | 24.9 |
| 23 | 3.12 | 26.2 | 0.421 | 0.0144 | 24.0 |
| 24 | 3.16 | 26.2 | 0.426 | 0.0150 | 21.9 |
| 25 | 3.24 | 26.2 | 0.422 | 0.0153 | 22.7 |
| 26 | 3.29 | 26.2 | 0.454 | 0.0161 | 22.2 |
| 27 | 3.34 | 26.2 | 0.387 | 0.0169 | 16.6 |
| 28 | 3.38 | 26.1 | 0.322 | 0.0164 | 12.7 |
| 29 | 3.44 | 26.1 | 0.336 | 0.0166 | 16.0 |
| 30 | 3.47 | 26.1 | 0.303 | 0.0174 | 10.4 |
| 31 | 3.52 | 26.1 | 0.359 | 0.0196 | 13.2 |
| 32 | 3.54 | 26.1 | 0.285 | 0.0176 | 9.7 |
| 33 | 3.58 | 26.1 | 0.325 | 0.0174 | 11.7 |
| 34 | 3.62 | 26.0 | 0.274 | 0.0173 | 7.7 |
| 35 | 3.68 | 26.0 | 0.294 | 0.0169 | 9.6 |
| 36 | 3.71 | 26.0 | 0.283 | 0.0170 | 8.8 |
| 37 | 3.76 | 26.0 | 0.284 | 0.0182 | 8.6 |
| 38 | 3.80 | 26.0 | 0.285 | 0.0172 | 8.9 |
| 39 | 3.84 | 26.0 | 0.303 | 0.0190 | 9.6 |
| 40 | 3.87 | 25.9 | 0.256 | 0.0198 | 6.0 |
| 41 | 3.92 | 25.9 | 0.250 | 0.0195 | 5.4 |
| 42 | 3.95 | 25.9 | 0.219 | 0.0207 | 4.3 |
| 43 | 4.01 | 25.9 | 0.284 | 0.0222 | 6.4 |
| 44 | 4.05 | 25.9 | 0.301 | 0.0222 | 7.5 |
| 45 | 4.11 | 25.8 | 0.311 | 0.0209 | 8.4 |
| 46 | 4.15 | 25.8 | 0.256 | 0.0232 | 4.7 |
| 47 | 4.21 | 25.8 | 0.268 | 0.0257 | 5.2 |
| 48 | 4.25 | 25.8 | 0.189 | 0.0261 | 2.3 |
| 49 | 4.30 | 25.8 | 0.332 | 0.0318 | 7.3 |
| 50 | 4.34 | 25.7 | 0.212 | 0.0354 | 2.3 |
| 51 | 4.40 | 25.7 | 0.277 | 0.0451 | 4.0 |
| 52 | 4.48 | 25.7 | 0.472 | 0.0340 | 11.3 |
| 53 | 4.56 | 25.6 | 0.255 | 0.0321 | 3.7 |
| 54 | 4.61 | 25.6 | 0.289 | 0.0344 | 4.1 |
| 55 | 4.71 | 25.5 | 0.550 | 0.0367 | 13.7 |
| 56 | 4.91 | 25.4 | 0.437 | 0.0419 | 10.8 |
| 57 | 4.98 | 25.4 | 0.197 | 0.0738 | 2.8 |
| 58 | 5.03 | 25.4 | 0.378 | 0.0549 | 7.2 |
| 59 | 5.11 | 25.3 | 0.255 | 0.0475 | 3.3 |
| 60 | 5.14 | 25.3 | 0.321 | 0.0441 | 7.3 |
| 61 | 5.22 | 25.3 | 0.421 | 0.0447 | 7.1 |
| 62 | 5.28 | 25.2 | 0.481 | 0.0574 | 9.4 |
| 63 | 5.35 | 25.2 | 0.281 | 0.0684 | 3.6 |
| 64 | 5.42 | 25.2 | 0.511 | 0.0617 | 14.6 |
| 65 | 5.59 | 25.1 | 0.803 | 0.0573 | 22.6 |
| 66 | 5.69 | 25.0 | 0.755 | 0.0485 | 24.7 |
| 67 | 5.97 | 24.8 | 0.364 | 0.0464 | 5.3 |
| 68 | 6.07 | 24.8 | 0.433 | 0.0445 | 6.9 |
| 69 | 6.26 | 24.7 | 0.535 | 0.0489 | 10.0 |
| 70 | 6.32 | 24.6 | 0.410 | 0.0510 | 5.7 |
| 71 | 6.52 | 24.5 | 0.406 | 0.0525 | 5.3 |
| 72 | 6.80 | 24.3 | 0.560 | 0.0552 | 12.0 |
| 73 | 6.97 | 24.2 | 0.301 | 0.0855 | 2.0 |
| 74 | 7.02 | 24.1 | 0.159 | 0.0964 | 0.5 |
| 75 | 7.13 | 24.1 | 0.225 | 0.1048 | 1.7 |
| 76 | 7.18 | 24.0 | 0.237 | 0.0834 | 3.0 |
| 77 | 7.71 | 23.6 | 0.848 | 0.0438 | 23.9 |
| 78 | 8.17 | 23.3 | 0.485 | 0.0605 | 5.8 |

The heat capacity comes to 2.01 MJ/(m³ K), and the last column to 3.18 W/(m K). The mean mode moves at 0.45 km/s and has a width of 0.031 THz, against a mean spacing between branches of 8.32/78 = 0.11 THz. Weighted by the particle conductivity, the median speed is 1.90 km/s, the median lifetime 18 ps and the median mean free path 37 nm.

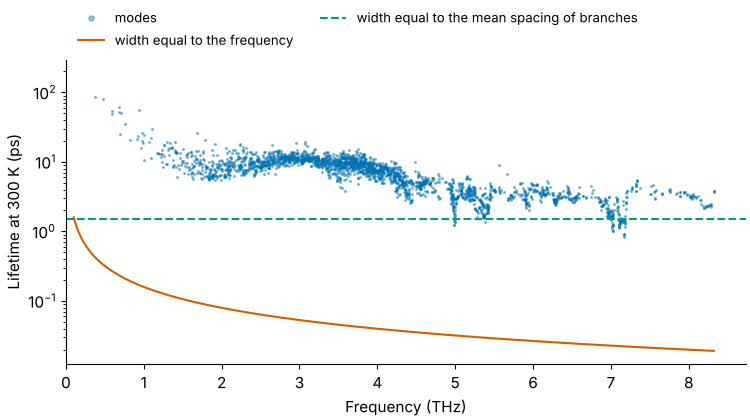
The lifetimes at 300 K of 2,500 modes of F1, picked at random from the mesh's distinct wave vectors. Modes below the dashed line overlap their neighbours, as do some above it where branches crowd. Below the solid line a mode would hardly oscillate, and none of those drawn lies there.

#### The conductivity

Conductivities are in W/(m K). x, y and z are the Cartesian axes in which the conventional cell's unit vectors are a = (1.000, 0.000, 0.000), b = (0.000, 1.000, 0.000), c = (0.000, 0.000, 1.000).

| T (K) | xx | yy | zz | yz | xz | xy | Mean as particles | Mean between branches | Mean in total | Width ÷ frequency, capped at 100%, mean by heat capacity |
| --- | --- | --- | --- | --- | --- | --- | --- | --- | --- | --- |
| 50 | 29.811 | 24.856 | 30.861 | 0.000 | 0.000 | 0.000 | 27.860 | 0.649 | 28.509 | 0.1% |
| 100 | 11.053 | 9.055 | 12.363 | 0.000 | 0.000 | 0.000 | 10.225 | 0.599 | 10.823 | 0.2% |
| 150 | 7.085 | 5.692 | 8.145 | 0.000 | 0.000 | 0.000 | 6.473 | 0.501 | 6.974 | 0.3% |
| 200 | 5.307 | 4.215 | 6.185 | 0.000 | 0.000 | 0.000 | 4.793 | 0.443 | 5.236 | 0.4% |
| 300 | 3.606 | 2.834 | 4.260 | 0.000 | 0.000 | 0.000 | 3.184 | 0.383 | 3.567 | 0.6% |
| 400 | 2.772 | 2.170 | 3.298 | 0.000 | 0.000 | 0.000 | 2.392 | 0.355 | 2.747 | 0.8% |
| 500 | 2.275 | 1.779 | 2.718 | 0.000 | 0.000 | 0.000 | 1.918 | 0.340 | 2.258 | 1.0% |
| 600 | 1.945 | 1.521 | 2.331 | 0.000 | 0.000 | 0.000 | 1.601 | 0.331 | 1.932 | 1.2% |
| 750 | 1.617 | 1.266 | 1.941 | 0.000 | 0.000 | 0.000 | 1.284 | 0.324 | 1.608 | 1.5% |
| 900 | 1.398 | 1.098 | 1.681 | 0.000 | 0.000 | 0.000 | 1.072 | 0.320 | 1.392 | 1.8% |

At 300 K the principal values are 2.83, 3.61 and 4.26, and the terms between branches give 11% of the mean. From 300 to 600 K the mean goes as T to the power −0.88, where particles with a classical heat capacity would give −1. The value at 50 K hangs on few modes, and is the least sure.

With the heat capacity C, the mean conductivity gives the diffusivity κ/C, which sets how fast a change of temperature spreads, and the effusivity √(κC), which sets how much heat a surface takes up.

| T (K) | κ (W/(m K)) | C (MJ/(m³ K)) | Diffusivity (mm²/s) | Effusivity (W √s/(m² K)) |
| --- | --- | --- | --- | --- |
| 100 | 10.8 | 1.52 | 7.13 | 4050 |
| 300 | 3.57 | 2.01 | 1.78 | 2680 |
| 600 | 1.93 | 2.07 | 0.935 | 2000 |

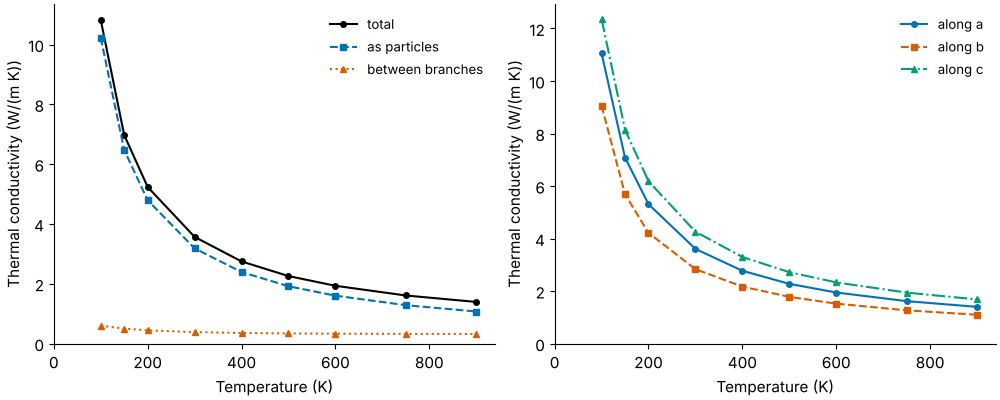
The lattice's thermal conductivity of F1, from the first run (on a mesh, with Lorentzian lines), as the mean over directions with its two parts (left), and in total along the conventional cell's axes (right).

#### Which phonons carry it

| Frequency (THz) | Particle conductivity at 300 K (mW/(m K)) |
| --- | --- |
| 0.00 to 0.42 | 79.0 |
| 0.42 to 0.83 | 473.6 |
| 0.83 to 1.25 | 962.6 |
| 1.25 to 1.66 | 381.6 |
| 1.66 to 2.08 | 328.4 |
| 2.08 to 2.50 | 241.7 |
| 2.50 to 2.91 | 132.2 |
| 2.91 to 3.33 | 155.4 |
| 3.33 to 3.75 | 110.3 |
| 3.75 to 4.16 | 68.2 |
| 4.16 to 4.58 | 37.2 |
| 4.58 to 4.99 | 31.9 |
| 4.99 to 5.41 | 40.8 |
| 5.41 to 5.83 | 58.2 |
| 5.83 to 6.24 | 19.1 |
| 6.24 to 6.66 | 16.4 |
| 6.66 to 7.07 | 12.5 |
| 7.07 to 7.49 | 5.8 |
| 7.49 to 7.91 | 21.5 |
| 7.91 to 8.32 | 7.2 |

| Mean free path up to (nm) | Share of the particle conductivity |
| --- | --- |
| 0.96 | 0.4% |
| 1.9 | 2.1% |
| 3.9 | 9.8% |
| 7.7 | 23.5% |
| 15 | 35.4% |
| 31 | 46.0% |
| 62 | 63.1% |
| 124 | 77.9% |
| 247 | 92.9% |

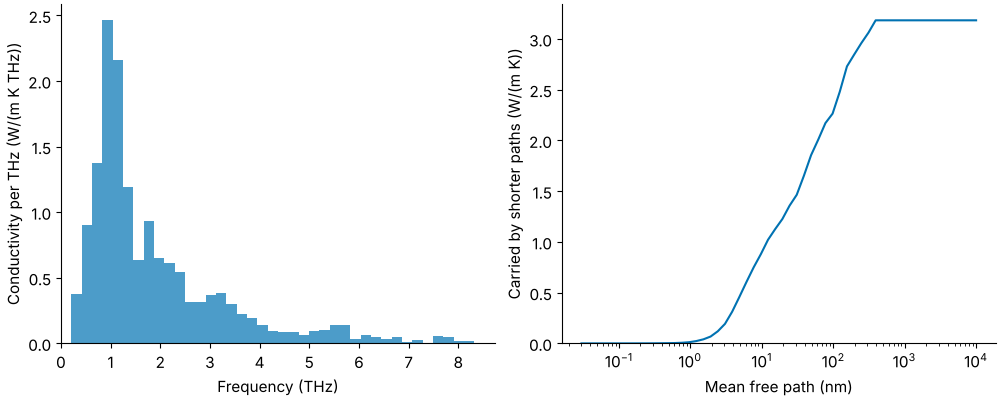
Which phonons of F1 carry the particle part of the conductivity at 300 K, by frequency (left) and accumulated over mean free path (right). Half of it comes from under 1.3 THz, and half from paths shorter than 37 nm.

Walls a distance L apart add a rate of about v/L to each mode. This is the mean conductivity with them, taking the terms between branches as unchanged, beside that of an isotopically pure crystal.

| T (K) | Large crystal | L = 10 nm | L = 30 nm | L = 100 nm | L = 1,000 nm | No isotopes |
| --- | --- | --- | --- | --- | --- | --- |
| 100 | 10.8 | 1.94 | 3.19 | 5.07 | 8.88 | 11.2 |
| 300 | 3.57 | 1.39 | 1.95 | 2.58 | 3.37 | 3.66 |
| 600 | 1.93 | 1.03 | 1.32 | 1.61 | 1.88 | 1.96 |

#### Convergence

At 300 K, as means over directions in W/(m K):

| Run | Wave vectors | Range of the constants (Å) | As particles | Between branches | Total |
| --- | --- | --- | --- | --- | --- |
| Main | 216 | 5.93 | 3.184 | 0.383 | 3.567 |
| Coarser mesh | 120 | 5.93 | 3.301 | 0.195 | 3.496 |
| Coarser mesh and shorter range | 120 | 4.87 | 3.494 | 0.191 | 3.684 |

The bar below also uses the test against r²SCAN+rVV10 that was made for the thermal expansion, in which the potential's harmonic forces were 1.00 times DFT's, and its anharmonic ones 0.93 times.

The runs' differences give an error bar on the mean at 300 K. Where the finer mesh gives more, what a mesh misses is taken to go as its spacing. The particle part goes as the harmonic constants to the power 3.5, over the square of the cubic ones, and the coherence roughly as the root of the harmonic ones. Scaling each set to match DFT's forces gives the last two rows.

| Source | Arithmetic | Change (W/(m K)) |
| --- | --- | --- |
| Mesh, carried on to an endless one | (3.567 − 3.496)/(∛(216/120) − 1) | 0.328 |
| Range of the constants | 3.684 − 3.496 | 0.188 |
| The potential against DFT, in the particle part | 3.184 × (0.93²/1.00^3.5 − 1) | −0.430 |
| The potential against DFT, in the coherence | 0.383 × (1/√1.00 − 1) | 0.000 |

The root of the sum of their squares is 0.573 W/(m K).

A finite mesh misses the longest sound waves, and relaxation times treat collisions that keep the crystal momentum as if they resisted the flow. Both tend to make the value too low, and leaving out four-phonon scattering and defects makes it too high.

### The polymorph's values

At 300 K the mean is 3.6 ± 0.6 W/(m K). That bar is the mean's alone, and covers the mesh and the range of the third-order constants, and the potential's difference from DFT. It doesn't cover the harmonic supercell's size, four-phonon scattering, the shift of frequencies with temperature or defects, which may matter more.

At 300 K F1 conducts 3.61, 2.83 and 4.26 W/(m K) along its conventional axes a, b and c. Half of its particle part comes from mean free paths under 37 nm, and grains of 30 nm would bring the mean down to 1.95 W/(m K).

A screw axis or glide plane pairs bands on the zone's faces. Where the mesh has points there, their heat can be counted as coherence, so that share may be too high and the particle part too low. The total is hardly affected, but the figures for grains and free paths rest on the particle part. This is the lattice's part alone. If it is a metal, as in the DFT that relaxed it, the electrons carry heat too and scatter the phonons, and both are left out. The values are for a perfect crystal, and assume that the phase survives at each temperature.



Further known sources of error: the mesh of k-points or wave vectors.

## Inelastic neutron scattering of polymorph F1

The phonons here are calculated in the learned interatomic potential that was used for the structure search.

A neutron that creates a phonon loses that phonon's energy, so the scattering at each momentum transfer Q maps the spectrum. For one mode of angular frequency ω and eigenvector e, the strength is |Σ b·exp(−Q·U·Q/2)·(Q·e)/√m|²·(n + 1)·ħ/(2ω). Σ runs over the primitive cell's N atoms, b is the natural element's coherent scattering length in pymatgen's table, U the atom's mean square displacement, m its mass and n the mode's occupation. The dynamical matrix is taken at Q with the atoms' positions in its phases, so e already holds the phase factor through which the atoms interfere. S(Q, E) is the sum of the strengths in an energy bin, averaged over the directions of Q, and divided by N and by the bin's width. Modes under 0.1 THz are left out.

Polymorph F1's values are those of ordering F1-1 (Cmcm, 26 atoms) alone. It stands for 100% of the weight at 300 K, which is its own and that of any other orderings that weren't calculated and are assigned to it. It is periodic, so disorder among the sites isn't included.

### Polymorph F1

The phonons are the learned potential's, from a supercell of 2210 atoms. In each of 40 shells of Q, 0.25 1/Å thick, 100 vectors were drawn at random. The table gives S(Q, E) in thousandths of fm² per meV and atom, averaged over ranges of Q in 1/Å. Empty rows are skipped. Below the optical modes the scattering comes from few of the vectors, and is the least sure. Warming fills the low modes, but its thermal factor also weakens every one-phonon line, so the warm spectrum can lie under the cold one at high energies.

| Energy (meV) | 20 K, Q 0 to 2 | 20 K, Q 2 to 4 | 20 K, Q 4 to 6 | 20 K, Q 6 to 8 | 20 K, Q 8 to 10 | 300 K, Q 2 to 10 |
| --- | --- | --- | --- | --- | --- | --- |
| 0.0 to 0.9 | 0.0 | 0.0 | 6.1 | 37.6 | 0.1 | 120.3 |
| 0.9 to 1.8 | 0.0 | 4.3 | 25.1 | 14.3 | 13.9 | 131.4 |
| 1.8 to 2.7 | 0.1 | 5.1 | 19.9 | 25.3 | 24.3 | 133.6 |
| 2.7 to 3.6 | 0.1 | 7.2 | 23.4 | 17.4 | 65.9 | 166.4 |
| 3.6 to 4.5 | 0.1 | 7.9 | 24.7 | 38.3 | 56.3 | 156.5 |
| 4.5 to 5.4 | 0.2 | 9.9 | 27.7 | 74.7 | 122.4 | 249.1 |
| 5.4 to 6.3 | 0.3 | 14.1 | 36.7 | 81.5 | 137.5 | 252.1 |
| 6.3 to 7.2 | 0.5 | 19.6 | 53.7 | 106.0 | 165.1 | 288.9 |
| 7.2 to 8.1 | 0.8 | 28.6 | 77.1 | 150.2 | 237.1 | 372.4 |
| 8.1 to 8.9 | 1.0 | 27.3 | 78.8 | 150.5 | 244.8 | 344.9 |
| 8.9 to 9.8 | 1.1 | 24.2 | 66.8 | 130.5 | 195.9 | 265.7 |
| 9.8 to 10.7 | 1.4 | 26.8 | 74.7 | 147.4 | 224.5 | 280.6 |
| 10.7 to 11.6 | 1.8 | 30.6 | 82.0 | 149.9 | 242.6 | 279.6 |
| 11.6 to 12.5 | 2.4 | 31.2 | 75.8 | 141.3 | 245.1 | 256.6 |
| 12.5 to 13.4 | 2.5 | 27.3 | 72.4 | 149.2 | 225.3 | 233.4 |
| 13.4 to 14.3 | 3.9 | 31.3 | 91.3 | 163.3 | 259.0 | 253.3 |
| 14.3 to 15.2 | 5.7 | 37.6 | 103.1 | 190.9 | 310.9 | 285.1 |
| 15.2 to 16.1 | 5.7 | 35.7 | 95.6 | 179.0 | 293.1 | 257.0 |
| 16.1 to 17.0 | 5.3 | 30.7 | 80.1 | 162.2 | 235.8 | 208.4 |
| 17.0 to 17.9 | 5.6 | 31.6 | 80.8 | 157.7 | 244.1 | 201.3 |
| 17.9 to 18.8 | 3.7 | 26.2 | 66.2 | 112.2 | 184.0 | 148.5 |
| 18.8 to 19.7 | 2.4 | 16.3 | 44.4 | 83.4 | 130.6 | 103.8 |
| 19.7 to 20.6 | 1.3 | 10.1 | 28.8 | 51.2 | 73.6 | 61.7 |
| 20.6 to 21.5 | 3.8 | 24.9 | 65.2 | 119.5 | 189.6 | 148.4 |
| 21.5 to 22.4 | 2.2 | 18.6 | 48.5 | 94.9 | 138.3 | 109.5 |
| 22.4 to 23.3 | 1.4 | 8.7 | 22.5 | 46.1 | 69.5 | 52.4 |
| 23.3 to 24.2 | 1.1 | 5.3 | 11.5 | 22.0 | 36.6 | 25.9 |
| 24.2 to 25.1 | 1.4 | 9.0 | 22.4 | 42.8 | 62.7 | 46.6 |
| 25.1 to 26.0 | 1.5 | 7.6 | 20.5 | 40.1 | 63.4 | 43.9 |
| 26.0 to 26.8 | 1.6 | 8.1 | 22.1 | 38.3 | 61.8 | 42.6 |
| 26.8 to 27.7 | 1.0 | 4.3 | 10.4 | 21.1 | 33.1 | 22.1 |
| 27.7 to 28.6 | 0.9 | 4.2 | 11.6 | 23.2 | 36.4 | 24.0 |
| 28.6 to 29.5 | 3.4 | 12.1 | 32.2 | 59.2 | 103.2 | 64.8 |
| 29.5 to 30.4 | 1.4 | 4.1 | 12.2 | 22.1 | 38.8 | 23.9 |
| 30.4 to 31.3 | 0.2 | 0.7 | 1.7 | 5.1 | 8.3 | 4.8 |
| 31.3 to 32.2 | 0.5 | 1.4 | 4.5 | 7.7 | 14.3 | 8.4 |
| 32.2 to 33.1 | 0.5 | 1.8 | 4.4 | 8.4 | 13.5 | 8.3 |
| 33.1 to 34.0 | 0.9 | 2.3 | 5.9 | 10.9 | 19.8 | 11.4 |
| 34.0 to 34.9 | 0.6 | 1.4 | 3.4 | 5.9 | 11.9 | 6.5 |

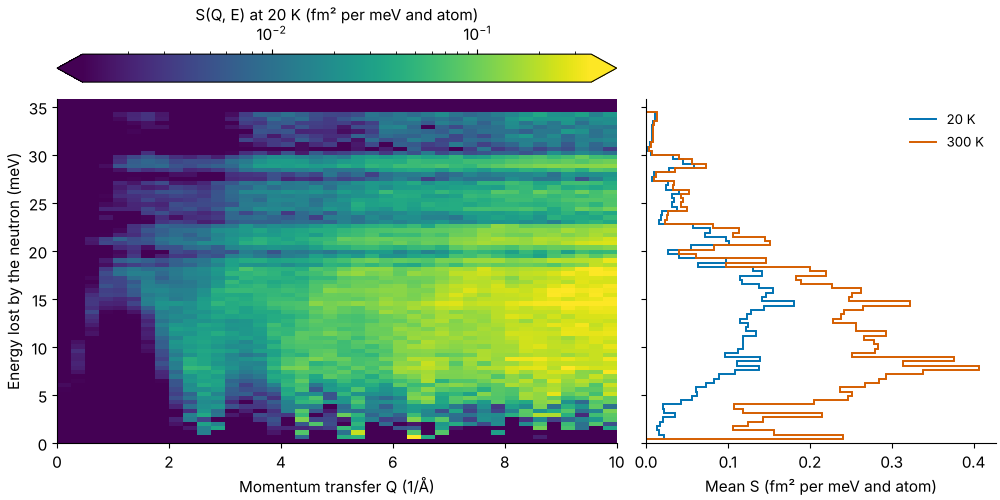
The coherent one-phonon scattering by a powder of F1 at 20 K (left, on a logarithmic scale), and its mean over Q from 2 to 10 1/Å at two temperatures (right). The speckle comes from sampling 100 vectors in each shell of Q.

These are the peaks of the mean spectrum at 20 K. A peak is a bin, 0.45 meV wide, that stands over three combined standard errors above the dip between it and any higher one. The search starts after the first bin that lies wholly above 0.1 THz, and at most the ten highest are listed.

| Energy (meV) | THz | S (fm² per meV and atom) | Standard error of S over ten batches of directions |
| --- | --- | --- | --- |
| 7.8 | 1.89 | 0.1376 | ±0.0046 |
| 8.7 | 2.11 | 0.1396 | ±0.0035 |
| 11.4 | 2.76 | 0.1346 | ±0.0034 |
| 14.5 | 3.52 | 0.1803 | ±0.0030 |
| 15.9 | 3.84 | 0.1552 | ±0.0024 |
| 17.7 | 4.27 | 0.1420 | ±0.0025 |
| 19.0 | 4.60 | 0.0970 | ±0.0028 |
| 20.8 | 5.03 | 0.1016 | ±0.0010 |
| 26.2 | 6.33 | 0.0403 | ±0.0015 |
| 28.9 | 6.98 | 0.0585 | ±0.0009 |

### Limits

The bars cover the sampling alone. Incoherent scattering, absorption, scattering by several phonons and the modes' widths are left out, as is which Q and E an instrument can reach.

## Powder patterns and thermal motion of polymorph F1

DFT here is VASP in r²SCAN+rVV10.

The phonons here are calculated in the learned interatomic potential that was used for the structure search.

A powder pattern is how a laboratory would recognise the phase. The lines' places follow from the cell by Bragg's law, λ = 2d sin θ, and their strengths from the structure factor F = Σ f·exp(−2π² g·U·g)·exp(2πi g·r), summed over the atoms. Here g is the reciprocal vector of length 1/d, r an atom's place, U its tensor of mean square displacements, and f its scattering strength. For X-rays f starts at the atomic number and falls with sin θ/λ, and for neutrons it's a fixed length, which doesn't grow with the atomic number. Both come from standard tables for neutral, natural atoms. The wavelength is set to λ = 1.5406 Å (copper Kα₁) throughout.

Polymorph F1's values are those of ordering F1-1 (Cmcm, 26 atoms) alone. It stands for 100% of the weight at 300 K, which is its own and that of any other orderings that weren't calculated and are assigned to it. It is periodic, so disorder among the sites isn't included.

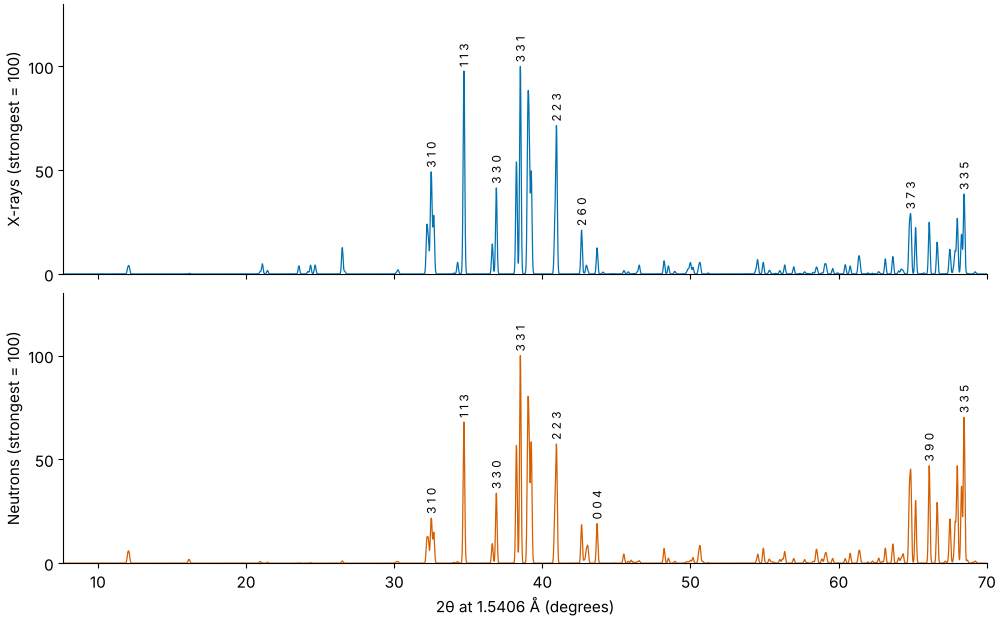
The calculated powder pattern of F1, for X-rays (top) and neutrons (bottom). Lines are given a full width of 0.12°, and some strong peaks are labelled, in the conventional cell of F1, by the reflection that adds the most at their top.

### Polymorph F1

DFT's static cell, in Cmcm, has a = 8.397, b = 14.688 and c = 8.261 Å, with α = 90.0°, β = 90.0° and γ = 90.0°. The thermal strain comes from the learned potential's phonons in twelve strained cells. To first order it is the elastic compliance times Σ E·γ/V, where E is a mode's energy with its zero-point part, γ its Grüneisen tensor and V the volume. At 300 K that gives 0.19%, 0.16% and 0.23% along a, b and c. The cell then has a = 8.413, b = 14.711 and c = 8.280 Å, with α = 90.0°, β = 90.0° and γ = 90.0°, which is 0.6% larger in volume. The fractional coordinates are left as DFT's.

#### Thermal motion

An atom of mass m has U = Σ E·e·e*/(m·ω²), averaged over the mesh's wave vectors and summed over the branches, where E is a mode's energy with its zero-point part and e the atom's part of its eigenvector. These come from the learned potential's harmonic phonons, on a mesh of 8×10×8. A finite mesh misses a little of the longest waves' motion. At 300 K the distinct sites have the following, in Å², with B = 8π²U for the mean.

| Element and Wyckoff letter | x | y | z | Least U | Middle | Greatest | Mean U | B |
| --- | --- | --- | --- | --- | --- | --- | --- | --- |
| Ga c | 0.5000 | 0.0394 | 0.2500 | 0.0052 | 0.0072 | 0.0086 | 0.0070 | 0.55 |
| Mo g | 0.8270 | 0.0534 | 0.2500 | 0.0035 | 0.0041 | 0.0042 | 0.0039 | 0.31 |
| Mo c | 0.5000 | 0.3878 | 0.2500 | 0.0037 | 0.0043 | 0.0043 | 0.0041 | 0.32 |
| Mo a | 0.0000 | 0.0000 | 0.5000 | 0.0036 | 0.0036 | 0.0037 | 0.0036 | 0.29 |
| Hf g | 0.8261 | 0.2775 | 0.7500 | 0.0037 | 0.0059 | 0.0066 | 0.0054 | 0.43 |
| Hf h | 0.6875 | 0.1018 | 0.9374 | 0.0050 | 0.0054 | 0.0060 | 0.0054 | 0.43 |
| Hf f | 0.0000 | 0.2010 | 0.4348 | 0.0046 | 0.0055 | 0.0056 | 0.0052 | 0.41 |

| T (K) | Mean U of Ga | Mean U of Mo | Mean U of Hf |
| --- | --- | --- | --- |
| 0 | 0.0018 | 0.0011 | 0.0010 |
| 100 | 0.0028 | 0.0016 | 0.0020 |
| 200 | 0.0048 | 0.0027 | 0.0036 |
| 300 | 0.0070 | 0.0039 | 0.0054 |
| 400 | 0.0093 | 0.0051 | 0.0071 |
| 600 | 0.0138 | 0.0076 | 0.0106 |
| 900 | 0.0206 | 0.0113 | 0.0159 |

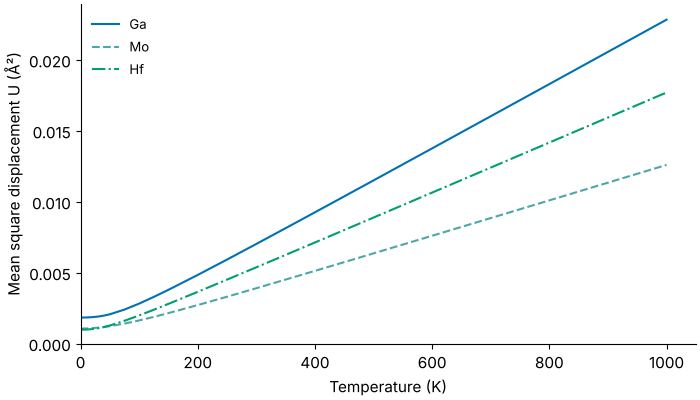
The harmonic mean square displacement along one direction in F1, averaged over directions and over each element's atoms. What remains at 0 K is zero-point motion.

#### The strongest X-ray line, worked through

For 3 3 1, d = 2.3355 Å, so 2θ = 38.52° and sin θ/λ = 0.2141 per Å. Each element's sum is over its atoms in the calculated cell of 26, and holds their phases and thermal factors.

| Element | f (electrons) | Sum, real part | Imaginary part |
| --- | --- | --- | --- |
| Ga | 24.42 | −1.324 | 0.000 |
| Mo | 32.44 | −4.997 | 0.000 |
| Hf | 59.88 | −6.937 | 0.000 |

Adding f times each sum gives |F| = 609.8 electrons. The line's strength is |F|² times the number of equivalent reflections, 8, times the Lorentz and polarisation factor (1 + cos²2θ)/(sin²θ·cos θ) = 15.7. Neutrons have the same form without the factor 1 + cos²2θ.

#### Lines

From 2θ = 3.1° to 70°, 93 distinct reflections reach 1% of the strongest for X-rays or for neutrons. Reflections that overlap are listed apart.

| h k l | d (Å) | 2θ (°) | Equivalents | X-ray F (electrons) | X-ray strength (strongest = 100) | Neutron F (fm) | Neutron strength (strongest = 100) |
| --- | --- | --- | --- | --- | --- | --- | --- |
| 0 2 0 | 7.3557 | 12.02 | 2 | 58.1 | 2.6 | 13.0 | 4.2 |
| 1 1 0 | 7.3031 | 12.11 | 4 | 45.8 | 3.2 | 9.3 | 4.3 |
| 1 1 1 | 5.4771 | 16.17 | 8 | 13.2 | 0.3 | 5.0 | 1.4 |
| 1 3 0 | 4.2366 | 20.95 | 4 | 48.8 | 1.2 | 7.0 | 0.8 |
| 2 0 0 | 4.2064 | 21.10 | 2 | 141.7 | 4.9 | 4.3 | 0.2 |
| 0 0 2 | 4.1401 | 21.45 | 2 | 84.6 | 1.7 | 7.6 | 0.5 |
| 1 3 1 | 3.7716 | 23.57 | 8 | 71.2 | 3.9 | 2.6 | 0.2 |
| 0 4 0 | 3.6778 | 24.18 | 2 | 79.9 | 1.2 | 2.6 | 0.0 |
| 2 2 0 | 3.6515 | 24.36 | 4 | 108.4 | 4.2 | 4.4 | 0.2 |
| 0 2 2 | 3.6079 | 24.66 | 4 | 103.4 | 3.8 | 1.7 | 0.0 |
| 0 4 1 | 3.3612 | 26.50 | 4 | 205.1 | 12.7 | 10.0 | 1.1 |
| 2 2 1 | 3.3411 | 26.66 | 8 | 45.9 | 1.3 | 1.2 | 0.0 |
| 2 0 2 | 2.9507 | 30.27 | 4 | 92.2 | 1.9 | 8.7 | 0.6 |
| 1 5 0 | 2.7773 | 32.20 | 4 | 328.4 | 21.4 | 37.9 | 10.7 |
| 2 4 0 | 2.7688 | 32.31 | 4 | 275.6 | 15.0 | 37.6 | 10.4 |
| 3 1 0 | 2.7547 | 32.48 | 4 | 422.8 | 34.9 | 44.0 | 14.2 |
| 0 4 2 | 2.7496 | 32.54 | 4 | 347.7 | 23.5 | 40.2 | 11.8 |
| 2 2 2 | 2.7385 | 32.67 | 8 | 266.8 | 27.4 | 31.7 | 14.6 |
| 3 1 1 | 2.6138 | 34.28 | 8 | 127.0 | 5.6 | 7.5 | 0.7 |
| 0 2 3 | 2.5841 | 34.69 | 4 | 417.6 | 29.5 | 57.6 | 21.5 |
| 1 1 3 | 2.5818 | 34.72 | 8 | 462.3 | 72.2 | 61.8 | 49.4 |
| 0 6 0 | 2.4519 | 36.62 | 2 | 438.0 | 14.4 | 56.6 | 9.4 |
| 3 3 0 | 2.4344 | 36.89 | 4 | 529.6 | 41.5 | 76.3 | 33.7 |
| 0 6 1 | 2.3510 | 38.25 | 4 | 629.1 | 54.0 | 102.3 | 56.8 |
| 3 3 1 | 2.3355 | 38.52 | 8 | 609.8 | 100.0 | 96.6 | 100.0 |
| 1 5 2 | 2.3064 | 39.02 | 8 | 512.9 | 68.7 | 79.0 | 65.3 |
| 2 4 2 | 2.3015 | 39.11 | 8 | 466.7 | 56.6 | 66.9 | 46.6 |
| 3 1 2 | 2.2934 | 39.25 | 8 | 433.9 | 48.5 | 74.5 | 57.5 |
| 0 4 3 | 2.2076 | 40.84 | 4 | 434.2 | 22.2 | 71.6 | 24.7 |
| 2 2 3 | 2.2018 | 40.96 | 8 | 543.2 | 69.2 | 75.6 | 54.8 |
| 2 6 0 | 2.1183 | 42.65 | 4 | 443.8 | 21.1 | 64.4 | 18.5 |
| 0 6 2 | 2.1097 | 42.83 | 4 | 51.2 | 0.3 | 17.9 | 1.4 |
| 4 0 0 | 2.1032 | 42.97 | 2 | 276.0 | 4.0 | 51.1 | 5.8 |
| 3 3 2 | 2.0985 | 43.07 | 8 | 78.7 | 1.3 | 29.5 | 7.6 |
| 0 0 4 | 2.0700 | 43.69 | 2 | 497.7 | 12.6 | 94.4 | 19.1 |
| 0 2 4 | 1.9926 | 45.48 | 4 | 5.9 | 0.0 | 21.8 | 1.9 |
| 1 1 4 | 1.9916 | 45.51 | 8 | 93.8 | 1.6 | 18.3 | 2.7 |
| 1 7 1 | 1.9798 | 45.79 | 8 | 75.2 | 1.0 | 10.5 | 0.9 |
| 3 5 1 | 1.9716 | 46.00 | 8 | 17.7 | 0.1 | 13.5 | 1.4 |
| 3 1 3 | 1.9498 | 46.54 | 8 | 154.9 | 4.2 | 12.3 | 1.2 |
| 2 6 2 | 1.8858 | 48.22 | 8 | 197.4 | 6.3 | 31.3 | 7.1 |
| 4 0 2 | 1.8751 | 48.51 | 4 | 220.5 | 3.9 | 25.7 | 2.4 |
| 1 3 4 | 1.8599 | 48.93 | 8 | 86.2 | 1.2 | 11.0 | 0.8 |
| 1 7 2 | 1.8292 | 49.81 | 8 | 113.5 | 1.9 | 9.6 | 0.6 |
| 3 3 3 | 1.8257 | 49.91 | 8 | 109.3 | 1.8 | 3.4 | 0.1 |
| 3 5 2 | 1.8227 | 50.00 | 8 | 184.0 | 5.1 | 13.9 | 1.3 |
| 4 2 2 | 1.8170 | 50.17 | 8 | 145.9 | 3.2 | 20.1 | 2.7 |
| 0 4 4 | 1.8039 | 50.56 | 4 | 213.7 | 3.3 | 36.6 | 4.5 |
| 2 2 4 | 1.8008 | 50.65 | 8 | 181.2 | 4.8 | 33.6 | 7.5 |
| 2 8 0 | 1.6849 | 54.41 | 4 | 163.2 | 1.6 | 11.7 | 0.4 |
| 3 7 0 | 1.6818 | 54.52 | 4 | 306.9 | 5.8 | 28.7 | 2.4 |
| 0 8 2 | 1.6806 | 54.56 | 4 | 92.1 | 0.5 | 26.6 | 2.1 |
| 5 1 0 | 1.6717 | 54.88 | 4 | 144.3 | 1.3 | 12.8 | 0.5 |
| 4 4 2 | 1.6705 | 54.92 | 8 | 194.7 | 4.6 | 34.2 | 6.8 |
| 1 5 4 | 1.6597 | 55.31 | 8 | 101.4 | 1.2 | 17.2 | 1.7 |
| 1 7 3 | 1.6400 | 56.03 | 8 | 117.9 | 1.6 | 17.5 | 1.7 |
| 3 5 3 | 1.6353 | 56.20 | 8 | 19.9 | 0.0 | 18.8 | 2.0 |
| 4 2 3 | 1.6312 | 56.36 | 8 | 194.9 | 4.3 | 31.6 | 5.6 |
| 0 2 5 | 1.6156 | 56.95 | 4 | 154.4 | 1.3 | 17.1 | 0.8 |
| 1 1 5 | 1.6150 | 56.97 | 8 | 140.4 | 2.2 | 16.5 | 1.5 |
| 4 6 0 | 1.5964 | 57.70 | 4 | 138.7 | 1.0 | 25.2 | 1.7 |
| 3 3 4 | 1.5770 | 58.48 | 8 | 147.9 | 2.3 | 30.4 | 4.9 |
| 1 9 1 | 1.5753 | 58.55 | 8 | 134.4 | 1.9 | 25.6 | 3.5 |
| 4 6 1 | 1.5675 | 58.87 | 8 | 70.8 | 0.5 | 19.6 | 2.0 |
| 5 3 1 | 1.5629 | 59.06 | 8 | 194.3 | 3.9 | 24.2 | 3.1 |
| 2 8 2 | 1.5606 | 59.15 | 8 | 192.0 | 3.8 | 29.1 | 4.4 |
| 5 1 2 | 1.5501 | 59.60 | 8 | 161.3 | 2.6 | 21.0 | 2.3 |
| 0 8 3 | 1.5304 | 60.44 | 4 | 302.8 | 4.5 | 29.5 | 2.2 |
| 4 4 3 | 1.5228 | 60.78 | 8 | 199.8 | 3.8 | 30.9 | 4.8 |
| 0 4 5 | 1.5100 | 61.34 | 4 | 376.9 | 6.7 | 40.6 | 4.1 |
| 2 2 5 | 1.5082 | 61.43 | 8 | 241.3 | 5.5 | 30.7 | 4.6 |
| 4 6 2 | 1.4895 | 62.28 | 8 | 62.0 | 0.3 | 14.6 | 1.0 |
| 2 6 4 | 1.4805 | 62.70 | 8 | 111.1 | 1.1 | 22.6 | 2.4 |
| 0 10 0 | 1.4711 | 63.15 | 2 | 573.5 | 7.3 | 78.3 | 7.2 |
| 5 5 0 | 1.4606 | 63.66 | 4 | 439.2 | 8.4 | 62.9 | 9.2 |
| 1 7 4 | 1.4526 | 64.05 | 8 | 130.5 | 1.5 | 23.9 | 2.6 |
| 3 5 4 | 1.4494 | 64.21 | 8 | 136.8 | 1.6 | 19.5 | 1.7 |
| 0 10 1 | 1.4485 | 64.26 | 4 | 146.6 | 0.9 | 21.2 | 1.0 |
| 4 2 4 | 1.4465 | 64.35 | 8 | 135.5 | 1.6 | 30.6 | 4.3 |
| 2 8 3 | 1.4381 | 64.77 | 8 | 495.7 | 20.5 | 82.7 | 31.1 |
| 3 7 3 | 1.4362 | 64.87 | 8 | 548.5 | 25.1 | 93.1 | 39.3 |
| 5 1 3 | 1.4299 | 65.19 | 8 | 520.5 | 22.3 | 81.9 | 30.2 |
| 3 9 0 | 1.4122 | 66.11 | 4 | 789.8 | 24.9 | 146.0 | 47.0 |
| 6 0 0 | 1.4021 | 66.65 | 2 | 882.8 | 15.3 | 163.7 | 29.2 |
| 1 9 3 | 1.3872 | 67.46 | 8 | 207.2 | 3.3 | 25.8 | 2.9 |
| 0 10 2 | 1.3862 | 67.52 | 4 | 505.2 | 9.8 | 95.5 | 19.6 |
| 4 6 3 | 1.3819 | 67.76 | 8 | 179.4 | 2.4 | 18.3 | 1.4 |
| 0 0 6 | 1.3800 | 67.86 | 2 | 737.0 | 10.3 | 131.7 | 18.4 |
| 5 3 3 | 1.3787 | 67.93 | 8 | 95.3 | 0.7 | 18.7 | 1.5 |
| 5 5 2 | 1.3774 | 68.01 | 8 | 588.0 | 26.0 | 104.0 | 45.9 |
| 0 6 5 | 1.3723 | 68.29 | 4 | 714.4 | 19.1 | 132.2 | 36.8 |
| 3 3 5 | 1.3692 | 68.47 | 8 | 713.4 | 37.8 | 128.8 | 69.7 |
| 4 8 1 | 1.3654 | 68.69 | 8 | 62.8 | 0.3 | 18.6 | 1.4 |

### Limits

Texture, absorption, anomalous scattering and diffuse scattering are left out. Each ordering is periodic, so lines that come only from its order would be weaker, broader or absent in a disordered sample.

## Local structure and the atoms' vibrations of polymorph F1

The phonons here are calculated in the learned interatomic potential that was used for the structure search.

Total scattering and X-ray absorption fine structure see distances between atoms, blurred by vibration. Neighbours tend to move together, so the blur is less than their separate motions would give. For two atoms joined by the unit vector d, the mean square relative displacement is σ² = d·U₁·d + d·U₂·d − 2⟨(d·u₁)(d·u₂)⟩, where U is an atom's own mean square displacement and the last term is summed over all the phonons with their phases.

Polymorph F1's values are those of ordering F1-1 (Cmcm, 26 atoms) alone. It stands for 100% of the weight at 300 K, which is its own and that of any other orderings that weren't calculated and are assigned to it. It is periodic, so disorder among the sites isn't included.

### Polymorph F1

The phonons are the learned potential's, from a supercell of 2210 atoms and a mesh of 8×10×8 wave vectors. Distances are those of its static structure, with no thermal expansion.

#### Near contacts

Each row is a set of contacts that symmetry makes equal, in the first shell of its two elements. Two elements are listed if their shortest distance is within 1.25 times the larger of their nearest-neighbour distances. A shell ends at the widest gap in their distances that begins within 1.35 times the shortest. σ² is in Å². The last column is the share of the two atoms' separate motion at 300 K that their moving together removes.

| Pair | Length (Å) | In the primitive cell | σ² at 20 K | σ² at 100 K | σ² at 200 K | σ² at 300 K | σ² at 450 K | σ² at 600 K | Correlation |
| --- | --- | --- | --- | --- | --- | --- | --- | --- | --- |
| Ga–Mo | 2.758 | 4 | 0.0021 | 0.0025 | 0.0037 | 0.0052 | 0.0075 | 0.0099 | 41% |
| Hf–Ga | 3.053 | 8 | 0.0025 | 0.0036 | 0.0061 | 0.0088 | 0.0130 | 0.0173 | 29% |
| Hf–Ga | 3.091 | 4 | 0.0025 | 0.0036 | 0.0062 | 0.0089 | 0.0132 | 0.0174 | 29% |
| Hf–Ga | 3.154 | 8 | 0.0027 | 0.0041 | 0.0072 | 0.0104 | 0.0154 | 0.0205 | 22% |
| Mo–Mo | 2.651 | 4 | 0.0017 | 0.0020 | 0.0029 | 0.0040 | 0.0057 | 0.0075 | 49% |
| Mo–Mo | 2.655 | 8 | 0.0017 | 0.0019 | 0.0028 | 0.0039 | 0.0056 | 0.0073 | 49% |
| Mo–Mo | 2.858 | 4 | 0.0017 | 0.0020 | 0.0029 | 0.0040 | 0.0058 | 0.0076 | 48% |
| Mo–Mo | 2.925 | 2 | 0.0017 | 0.0019 | 0.0028 | 0.0039 | 0.0056 | 0.0073 | 46% |
| Hf–Mo | 2.816 | 4 | 0.0016 | 0.0020 | 0.0032 | 0.0046 | 0.0067 | 0.0089 | 41% |
| Hf–Mo | 2.844 | 4 | 0.0016 | 0.0021 | 0.0033 | 0.0047 | 0.0068 | 0.0090 | 40% |
| Hf–Mo | 2.916 | 8 | 0.0017 | 0.0024 | 0.0039 | 0.0057 | 0.0083 | 0.0110 | 41% |
| Hf–Mo | 2.920 | 4 | 0.0018 | 0.0024 | 0.0039 | 0.0056 | 0.0082 | 0.0109 | 41% |
| Hf–Mo | 3.012 | 8 | 0.0018 | 0.0025 | 0.0041 | 0.0058 | 0.0086 | 0.0113 | 38% |
| Hf–Mo | 3.033 | 4 | 0.0016 | 0.0022 | 0.0035 | 0.0050 | 0.0073 | 0.0097 | 45% |
| Hf–Mo | 3.048 | 8 | 0.0018 | 0.0024 | 0.0039 | 0.0057 | 0.0083 | 0.0110 | 37% |
| Hf–Mo | 3.065 | 8 | 0.0018 | 0.0025 | 0.0042 | 0.0060 | 0.0089 | 0.0117 | 37% |
| Hf–Mo | 3.073 | 8 | 0.0017 | 0.0022 | 0.0036 | 0.0052 | 0.0076 | 0.0101 | 40% |
| Hf–Hf | 2.962 | 2 | 0.0013 | 0.0018 | 0.0031 | 0.0044 | 0.0065 | 0.0086 | 54% |
| Hf–Hf | 3.071 | 2 | 0.0015 | 0.0022 | 0.0038 | 0.0055 | 0.0081 | 0.0108 | 44% |
| Hf–Hf | 3.119 | 4 | 0.0016 | 0.0025 | 0.0043 | 0.0062 | 0.0092 | 0.0123 | 45% |
| Hf–Hf | 3.150 | 8 | 0.0016 | 0.0024 | 0.0043 | 0.0062 | 0.0092 | 0.0122 | 40% |
| Hf–Hf | 3.151 | 8 | 0.0016 | 0.0024 | 0.0042 | 0.0061 | 0.0090 | 0.0119 | 47% |
| Hf–Hf | 3.159 | 4 | 0.0015 | 0.0023 | 0.0039 | 0.0057 | 0.0084 | 0.0111 | 43% |
| Hf–Hf | 3.166 | 4 | 0.0016 | 0.0025 | 0.0043 | 0.0063 | 0.0093 | 0.0123 | 47% |
| Hf–Hf | 3.189 | 8 | 0.0016 | 0.0026 | 0.0045 | 0.0066 | 0.0098 | 0.0130 | 37% |
| Hf–Hf | 3.198 | 8 | 0.0016 | 0.0025 | 0.0045 | 0.0065 | 0.0096 | 0.0128 | 39% |
| Hf–Hf | 3.233 | 8 | 0.0018 | 0.0029 | 0.0051 | 0.0075 | 0.0111 | 0.0147 | 37% |
| Hf–Hf | 3.312 | 8 | 0.0018 | 0.0029 | 0.0051 | 0.0075 | 0.0111 | 0.0148 | 30% |

Where a shell is narrow, a measurement sees its thermal σ² and the static variance of its lengths added together. By kind, and split at any gap of over 0.2 Å, these are:

| Pair | Contacts in the primitive cell | Mean length (Å) | Static variance (Å²) | Thermal σ² at 20 K (Å²) | At 300 K | Range of lengths (Å) | Range of σ² at 300 K |
| --- | --- | --- | --- | --- | --- | --- | --- |
| Ga–Mo | 4 | 2.758 | 0.0000 | 0.0021 | 0.0052 | 2.758 to 2.758 | 0.0052 to 0.0052 |
| Hf–Ga | 20 | 3.101 | 0.0021 | 0.0026 | 0.0095 | 3.053 to 3.154 | 0.0088 to 0.0104 |
| Mo–Mo from 2.65 Å | 12 | 2.654 | 0.0000 | 0.0017 | 0.0039 | 2.651 to 2.655 | 0.0039 to 0.0040 |
| Mo–Mo from 2.86 Å | 6 | 2.880 | 0.0010 | 0.0017 | 0.0040 | 2.858 to 2.925 | 0.0039 to 0.0040 |
| Hf–Mo | 56 | 2.989 | 0.0073 | 0.0017 | 0.0055 | 2.816 to 3.073 | 0.0046 to 0.0060 |
| Hf–Hf | 64 | 3.183 | 0.0049 | 0.0016 | 0.0065 | 2.962 to 3.312 | 0.0044 to 0.0075 |

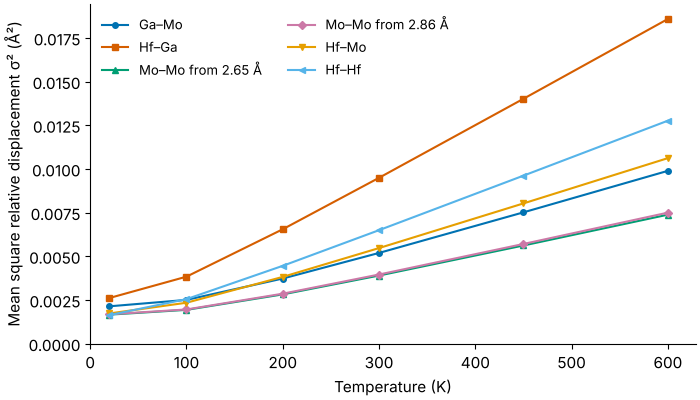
The mean σ² of each kind of near contact in F1. A stiff bond has a small value that rises slowly.

#### Pair distribution

Every pair within 13.5 Å adds a Gaussian of variance σ² at its distance. With ρᵢⱼ(r) the pairs of two elements per Å and per atom, each counted from both of its atoms, ρ the atoms per Å³ and w an element's weight, G(r) = Σ wᵢ·wⱼ·ρᵢⱼ(r)/(⟨w⟩²·r) − 4πr·ρ. Here ρ = 1/19.827. For X-rays w is taken as the atomic number, and for neutrons it is the natural element's scattering length in pymatgen's table. At 300 K, in 1/Å²:

| r (Å) | X-rays | neutrons |
| --- | --- | --- |
| 1.20 | −0.76 | −0.76 |
| 1.30 | −0.82 | −0.82 |
| 1.40 | −0.89 | −0.89 |
| 1.50 | −0.95 | −0.95 |
| 1.60 | −1.01 | −1.01 |
| 1.70 | −1.08 | −1.08 |
| 1.80 | −1.14 | −1.14 |
| 1.90 | −1.20 | −1.20 |
| 2.00 | −1.27 | −1.27 |
| 2.10 | −1.33 | −1.33 |
| 2.20 | −1.39 | −1.39 |
| 2.30 | −1.46 | −1.46 |
| 2.40 | −1.52 | −1.52 |
| 2.50 | −1.53 | −1.49 |
| 2.60 | −0.84 | −0.29 |
| 2.70 | −0.48 | 0.36 |
| 2.80 | 0.23 | 0.89 |
| 2.90 | 1.92 | 2.62 |
| 3.00 | 4.87 | 5.52 |
| 3.10 | 8.91 | 8.40 |
| 3.20 | 7.88 | 6.24 |
| 3.30 | 2.22 | 1.33 |
| 3.40 | −1.08 | −1.33 |
| 3.50 | −2.09 | −2.12 |
| 3.60 | −2.28 | −2.28 |
| 3.70 | −2.34 | −2.34 |
| 3.80 | −2.41 | −2.41 |
| 3.90 | −2.47 | −2.47 |
| 4.00 | −2.52 | −2.50 |
| 4.10 | −2.47 | −2.39 |
| 4.20 | −2.31 | −2.26 |
| 4.30 | −1.48 | −1.63 |
| 4.40 | −0.03 | −0.27 |
| 4.50 | 0.33 | 0.07 |
| 4.60 | −0.33 | −0.42 |
| 4.70 | −0.05 | 0.48 |
| 4.80 | 0.79 | 1.56 |
| 4.90 | 0.69 | 1.14 |
| 5.00 | 1.14 | 1.04 |
| 5.10 | 3.92 | 3.45 |
| 5.20 | 4.32 | 4.10 |
| 5.30 | 1.48 | 1.62 |
| 5.40 | −1.50 | −1.32 |
| 5.50 | −2.30 | −2.11 |
| 5.60 | −2.43 | −2.13 |
| 5.70 | −2.41 | −2.10 |
| 5.80 | −1.22 | −1.17 |
| 5.90 | 2.06 | 1.79 |
| 6.00 | 5.35 | 4.91 |
| 6.10 | 5.79 | 5.17 |
| 6.20 | 2.53 | 1.80 |
| 6.30 | −1.48 | −1.82 |
| 6.40 | −3.26 | −3.12 |
| 6.50 | −3.79 | −3.67 |
| 6.60 | −3.86 | −3.90 |
| 6.70 | −3.67 | −3.76 |
| 6.80 | −3.58 | −3.57 |
| 6.90 | −3.04 | −2.85 |
| 7.00 | −1.78 | −1.30 |
| 7.10 | 0.24 | 0.99 |
| 7.20 | 3.81 | 4.26 |
| 7.30 | 6.85 | 6.41 |
| 7.40 | 6.33 | 5.84 |
| 7.50 | 2.88 | 3.09 |
| 7.60 | −0.16 | 0.31 |
| 7.70 | −1.61 | −1.26 |
| 7.80 | −1.19 | −1.07 |
| 7.90 | −1.05 | −1.20 |
| 8.00 | −1.52 | −1.88 |

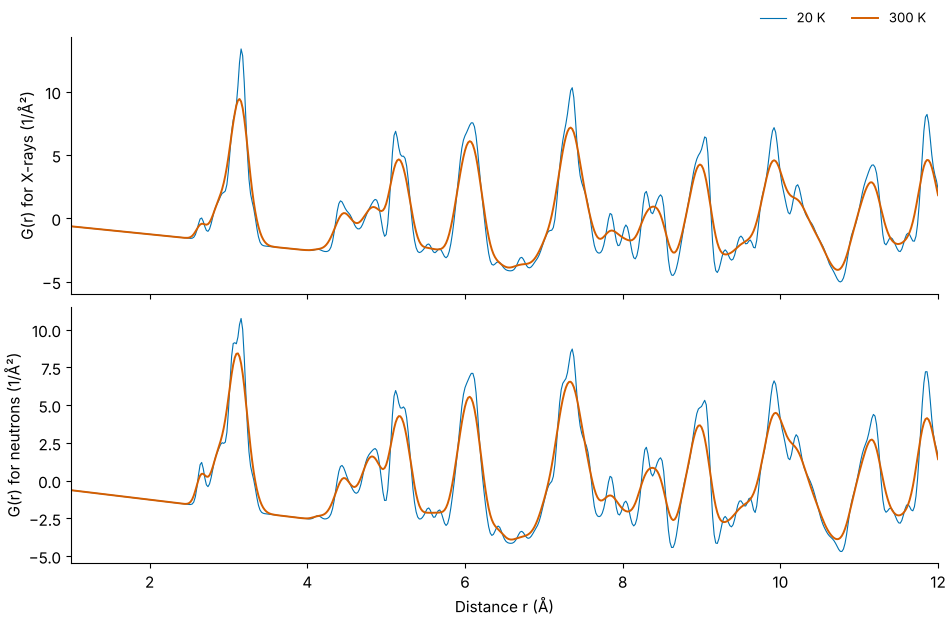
The reduced pair distribution function of F1 at 20 and 300 K, weighted for X-rays and for neutrons. The peaks' widths come from harmonic vibration alone, with no instrument's blur.

#### Kinetic energies and isotopes

An atom's kinetic energy K is half of its share of every mode's energy, and its mean force constant is its mass times its mean square angular frequency. K exceeds the classical 3kT/2 by an amount that, when hot, goes as the force constant over the mass, so among one element's sites the stiffest draws the heavy isotopes most. Modes too soft to count elsewhere are given their classical energy here. For a nominal isotope one unit heavier than the element's mean mass m, whether or not it has one, ln β = (K/kT − 3/2)/(m + 1), to first order in the mass. For the first site below at 300 K that is (40.356/25.852 − 1.5)/(69.72 + 1) = 0.86×10⁻³. Between two phases at equilibrium the difference of their 1000 ln β is the vibrational part of the fractionation, per thousand. In the heaviest elements the nucleus's size matters more.

| Element | Atoms | Nearest neighbour (Å) | K at 20 K (meV) | K at 300 K | K at 600 K | Force constant (N/m) | 1000 ln β at 300 K | At 600 K |
| --- | --- | --- | --- | --- | --- | --- | --- | --- |
| Ga | 2 | 2.758 | 13.241 | 40.356 | 78.351 | 88 | 0.86 | 0.22 |
| Mo | 4 | 2.655 | 17.272 | 41.456 | 78.912 | 207 | 1.07 | 0.27 |
| Mo | 2 | 2.651 | 16.723 | 41.292 | 78.828 | 194 | 1.00 | 0.25 |
| Mo | 2 | 2.651 | 18.761 | 41.938 | 79.159 | 245 | 1.26 | 0.32 |
| Hf | 4 | 2.816 | 10.478 | 39.811 | 78.075 | 147 | 0.22 | 0.06 |
| Hf | 8 | 2.916 | 10.029 | 39.708 | 78.023 | 132 | 0.20 | 0.05 |
| Hf | 4 | 2.920 | 10.184 | 39.734 | 78.036 | 136 | 0.21 | 0.05 |

### Limits

The motion is harmonic, so the peaks are symmetric. These values have no error bar of their own.

## Optical properties of Hf8GaMo4 in polymorph F1

Values are for ordering F1-1 (Cmcm) alone. It stands for 100% of this polymorph's weight at 300 K, which includes any orderings that have no DFT of their own.

#### Set-up

The cell has 26 atoms, and these vectors in Å, which fix the axes x, y and z and all fractional coordinates: a₁ = (0.0000, 0.0000, -8.2609); a₂ = (-8.3970, 0.0000, 0.0000); a₃ = (-4.1985, 7.3441, 0.0000). The ground state is that of r²SCAN+rVV10 in VASP, at 600 eV on a 4×5×5 mesh, with 330 valence electrons.

```
       N       E                     dE             d eps       ncg     rms          rms(c)
DAV:   1    -0.999100475995E+03   -0.99910E+03   -0.21719E+01 13624   0.168E+01    0.189E+02
DAV:   2    -0.998877344704E+03    0.22313E+00   -0.34325E+00 17024   0.912E+00    0.123E+02
DAV:   3    -0.100352639915E+04   -0.46491E+01   -0.29584E+01 16744   0.184E+01    0.134E+01
DAV:   4    -0.998137004753E+03    0.53894E+01   -0.21500E+01 16592   0.134E+01    0.340E+00
DAV:   5    -0.998722157192E+03   -0.58515E+00   -0.31740E+00 15544   0.475E+00    0.423E+00
DAV:   6    -0.998693528341E+03    0.28629E-01   -0.29005E-01 16256   0.220E+00    0.270E+00
DAV:   7    -0.998696058650E+03   -0.25303E-02   -0.49272E-02 16800   0.663E-01    0.235E+00
DAV:   8    -0.998696968440E+03   -0.90979E-03   -0.53454E-03 16064   0.243E-01    0.268E+00
DAV:   9    -0.998698263504E+03   -0.12951E-02   -0.26983E-03 16376   0.196E-01    0.248E+00
DAV:  10    -0.998695165906E+03    0.30976E-02   -0.16445E-02 16184   0.412E-01    0.225E+00
DAV:  11    -0.998694004183E+03    0.11617E-02   -0.42081E-03 16296   0.236E-01    0.176E+00
DAV:  12    -0.998694033566E+03   -0.29383E-04   -0.70445E-04 13432   0.673E-02    0.166E+00
DAV:  13    -0.998694091563E+03   -0.57998E-04   -0.76473E-05 11440   0.282E-02    0.171E+00
DAV:  14    -0.998694171375E+03   -0.79811E-04   -0.36503E-04 13992   0.824E-02    0.148E+00
DAV:  15    -0.998693895630E+03    0.27574E-03   -0.11508E-03 14624   0.116E-01    0.100E+00
DAV:  16    -0.998694021200E+03   -0.12557E-03   -0.15655E-03 15400   0.115E-01    0.942E-01
DAV:  17    -0.998693775891E+03    0.24531E-03   -0.26215E-04 13664   0.804E-02    0.872E-01
DAV:  18    -0.998693585199E+03    0.19069E-03   -0.37162E-04 14808   0.737E-02    0.451E-01
DAV:  19    -0.998693505417E+03    0.79782E-04   -0.22513E-04 14264   0.557E-02    0.203E-01
DAV:  20    -0.998693498335E+03    0.70821E-05   -0.15473E-04 14720   0.492E-02    0.165E-01
DAV:  21    -0.998693507089E+03   -0.87538E-05   -0.78652E-05 12032   0.300E-02    0.429E-02
DAV:  22    -0.998693506110E+03    0.97874E-06   -0.12968E-05  7560   0.155E-02
   1 F= -.99869351E+03 E0= -.99864082E+03  d E =-.105364E+00
```

Its density was then held while many empty bands were found on other meshes. ε₂ is the sum of the squared dipoles of all the vertical transitions at each energy, broadened by Gaussians of 0.2 eV, and ε₁ follows from it by the Kramers–Kronig relation. This treats electrons and holes as independent, so it has no excitons, no local fields and no transitions that need a phonon. These are the optical run's main settings.

```
ENCUT = 600
NBANDS = 317
ISMEAR = 0
SIGMA = 0.2
METAGGA = R2SCAN
LUSE_VDW = True
BPARAM = 11.95
CPARAM = 0.0093
ICHARG = 11
LOPTICS = True
OMEGAMAX = 120
NEDOS = 12001
CSHIFT = 0.01
```

#### Convergence

Bands cross the Fermi level, so there is no gap, and the free electrons screen light with a plasma energy ωp, which their velocities at the Fermi level set. The run has no spin. Magnetic order or a larger cell, which it doesn't allow, could open a gap. A run is complete up to its top band's lowest level, measured from the Fermi level, and VASP rounds the number of bands up to suit its processors.

On the 5×5×5 mesh VASP gives this tensor of ωp², in eV²:

```
 plasma frequency squared (from intraband transitions)
       3.357       0.000       0.000
       0.000       4.186       0.000
       0.000       0.000       5.288
```

On the 5×6×6 mesh VASP gives this tensor of ωp², in eV²:

```
 plasma frequency squared (from intraband transitions)
       3.045       0.000       0.000
       0.000       3.206       0.000
       0.000       0.000       5.457
```

On the 6×6×6 mesh VASP gives this tensor of ωp², in eV²:

```
 plasma frequency squared (from intraband transitions)
       3.137       0.000       0.000
       0.000       3.123      -0.000
       0.000       0.000       3.930
```

| Mesh | Distinct points | Bands | Complete to (eV) | ωp² along x (eV²) | Along y | Along z |
| --- | --- | --- | --- | --- | --- | --- |
| 5×5×5 | 27 | 320 | 16.78 | 3.36 | 4.19 | 5.29 |
| 5×6×6 | 39 | 320 | 16.77 | 3.04 | 3.21 | 5.46 |
| 6×6×6 | 52 | 320 | 16.76 | 3.14 | 3.12 | 3.93 |

A metal's sums are rough, so the meshes are averaged. The free electrons add −ωp² / (ω (ω + iγ)) to the tensor, with an assumed damping γ of 0.1 eV. VASP's mean ωp² is 3.859 eV², whose root is 1.96 eV. That is rough, and its filling is smeared by 0.2 eV. The calculation of the carriers, which interpolates the bands to a far denser mesh, gave principal plasma energies of 1.735, 1.791 and 2.146 eV. Those are used from here on, along their own axes: 1.735 eV along (1.00, 0.00, 0.00), 1.791 eV along (0.00, 1.00, 0.00) and 2.146 eV along (0.00, 0.00, 1.00).

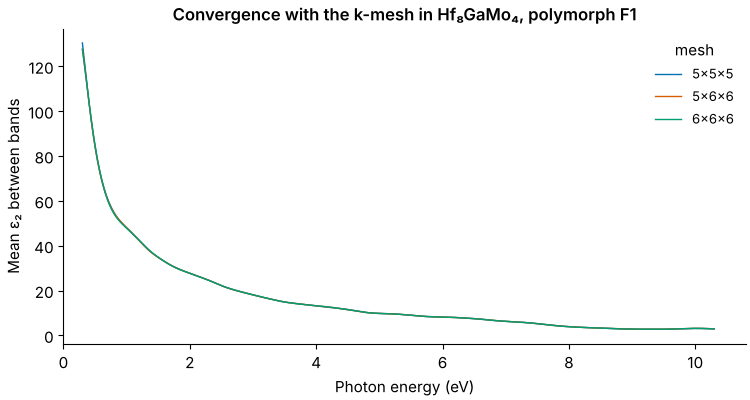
The mean ε₂ of transitions between bands on each k-mesh, as calculated, with no shift and no further smoothing.

#### The spectrum

These are rows of VASP's imaginary part, every 0.1 eV and then every 0.5, on the 6×6×6 mesh, which has only the transitions between bands.

```
  frequency dependent IMAGINARY DIELECTRIC FUNCTION (independent particle, no local field effects) density-density
     E(ev)      X         Y         Z        XY        YZ        ZX
    0.100000   89.182249   91.430810  101.316132    0.000000   -0.000000    0.000000
    0.200000  130.728731  127.541661  145.849360    0.000000   -0.000000    0.000000
    0.300000  127.846501  116.596788  138.571682    0.000000   -0.000000    0.000000
    0.400000  107.129496   93.550695  114.882743    0.000000   -0.000000    0.000000
    0.500000   84.826430   75.701065   93.986603    0.000000    0.000000    0.000000
    0.600000   67.137001   64.853793   78.140119    0.000000    0.000000    0.000000
    0.700000   55.711699   58.728529   66.327557    0.000000    0.000000    0.000000
    0.800000   49.326585   55.184405   58.153166    0.000000   -0.000000    0.000000
    0.900000   45.831324   52.917729   52.857649    0.000000    0.000000    0.000000
    1.000000   43.314405   50.940065   49.283635    0.000000   -0.000000    0.000000
    1.100000   40.759371   48.535534   46.338466    0.000000    0.000000    0.000000
    1.200000   38.434933   45.410380   43.218153    0.000000   -0.000000    0.000000
    1.300000   36.824451   41.756201   39.858929    0.000000   -0.000000    0.000000
    1.400000   35.673289   38.255262   36.929680    0.000000   -0.000000    0.000000
    1.500000   34.322548   35.504899   34.739211    0.000000   -0.000000    0.000000
    1.600000   32.467809   33.518315   32.926553    0.000000   -0.000000    0.000000
    1.700000   30.475952   32.001644   31.280919    0.000000   -0.000000    0.000000
    1.800000   28.866197   30.732246   29.877066    0.000000    0.000000    0.000000
    1.900000   27.791102   29.479309   28.790963    0.000000   -0.000000    0.000000
    2.000000   27.082131   27.921901   28.050541    0.000000   -0.000000    0.000000
    2.100000   26.470255   25.995409   27.577107    0.000000   -0.000000    0.000000
    2.200000   25.782692   24.009672   27.151061    0.000000    0.000000    0.000000
    2.300000   24.936902   22.218538   26.519259    0.000000   -0.000000    0.000000
    2.400000   23.895235   20.675976   25.549269    0.000000   -0.000000    0.000000
    2.500000   22.747415   19.519059   24.342577    0.000000   -0.000000    0.000000
    2.600000   21.584220   18.837448   23.128899    0.000000    0.000000    0.000000
    2.700000   20.424087   18.368338   22.054041    0.000000    0.000000    0.000000
    2.800000   19.373876   17.819134   21.187010    0.000000    0.000000    0.000000
    2.900000   18.550040   17.134995   20.519828    0.000000   -0.000000    0.000000
    3.000000   17.950700   16.313271   19.909904    0.000000   -0.000000    0.000000
    3.100000   17.512184   15.382686   19.240584    0.000000    0.000000    0.000000
    3.200000   17.120949   14.478044   18.526746    0.000000    0.000000    0.000000
    3.300000   16.611656   13.812605   17.762306    0.000000   -0.000000    0.000000
    3.400000   15.861667   13.565986   16.914045    0.000000    0.000000    0.000000
    3.500000   14.968419   13.646416   16.094089    0.000000   -0.000000    0.000000
    3.600000   14.230672   13.731261   15.406545    0.000000    0.000000    0.000000
    3.700000   13.840661   13.666716   14.765875    0.000000   -0.000000    0.000000
    3.800000   13.711530   13.529580   14.069199    0.000000    0.000000    0.000000
    3.900000   13.645852   13.361696   13.406931    0.000000    0.000000    0.000000
    4.000000   13.519883   13.134474   12.987024    0.000000    0.000000    0.000000
    4.100000   13.285774   12.836456   12.786682    0.000000   -0.000000    0.000000
    4.200000   12.967397   12.504103   12.503040    0.000000   -0.000000    0.000000
    4.300000   12.646831   12.208967   11.941689    0.000000    0.000000    0.000000
    4.400000   12.337300   11.989544   11.231681    0.000000    0.000000    0.000000
    4.500000   11.938811   11.794427   10.632801    0.000000   -0.000000    0.000000
    4.600000   11.402245   11.514056   10.230450    0.000000    0.000000    0.000000
    4.700000   10.809452   11.099415    9.951383    0.000000   -0.000000    0.000000
    4.800000   10.256722   10.639469    9.785148    0.000000   -0.000000    0.000000
    4.900000    9.791874   10.284350    9.748736    0.000000    0.000000    0.000000
    5.000000    9.446724   10.099480    9.798843    0.000000    0.000000    0.000000
    5.100000    9.243273    9.982357    9.889739    0.000000   -0.000000    0.000000
    5.200000    9.151257    9.771271    9.930747    0.000000    0.000000    0.000000
    5.300000    9.082617    9.451295    9.808372    0.000000   -0.000000    0.000000
    5.400000    8.969859    9.113089    9.558457    0.000000   -0.000000    0.000000
    5.500000    8.824826    8.758418    9.324311    0.000000   -0.000000    0.000000
    5.600000    8.686696    8.351634    9.150052    0.000000    0.000000    0.000000
    5.700000    8.538813    8.006715    8.969938    0.000000    0.000000    0.000000
    5.800000    8.359931    7.890905    8.748330    0.000000   -0.000000    0.000000
    5.900000    8.206443    7.999400    8.520192    0.000000    0.000000    0.000000
    6.000000    8.132867    8.173810    8.295567    0.000000    0.000000    0.000000
    6.100000    8.100093    8.261233    8.028602    0.000000   -0.000000    0.000000
    6.200000    8.018865    8.220677    7.752914    0.000000   -0.000000    0.000000
    6.300000    7.843803    8.103785    7.582782    0.000000    0.000000    0.000000
    6.400000    7.617216    7.912722    7.521270    0.000000    0.000000    0.000000
    6.500000    7.395397    7.577506    7.467914    0.000000   -0.000000    0.000000
    6.600000    7.170642    7.121320    7.365268    0.000000    0.000000    0.000000
    6.700000    6.930834    6.688544    7.199817    0.000000    0.000000    0.000000
    6.800000    6.703620    6.393892    6.965131    0.000000   -0.000000    0.000000
    6.900000    6.496891    6.235189    6.679287    0.000000   -0.000000    0.000000
    7.000000    6.296369    6.136513    6.399028    0.000000    0.000000    0.000000
    7.100000    6.119692    6.035033    6.154358    0.000000   -0.000000    0.000000
    7.200000    5.993982    5.914407    5.896822    0.000000   -0.000000    0.000000
    7.300000    5.878582    5.785881    5.588702    0.000000    0.000000    0.000000
    7.400000    5.667099    5.651315    5.259366    0.000000    0.000000    0.000000
    7.500000    5.311359    5.469675    4.942293    0.000000    0.000000    0.000000
    7.600000    4.896633    5.202353    4.641405    0.000000    0.000000    0.000000
    7.700000    4.529098    4.879563    4.357133    0.000000    0.000000    0.000000
    7.800000    4.230193    4.573031    4.100293    0.000000    0.000000    0.000000
    7.900000    3.979466    4.336356    3.876634    0.000000   -0.000000    0.000000
    8.000000    3.768330    4.167874    3.673802    0.000000    0.000000    0.000000
    8.100000    3.602340    4.035845    3.487120    0.000000    0.000000    0.000000
    8.200000    3.478994    3.922166    3.330264    0.000000    0.000000    0.000000
    8.300000    3.377897    3.812598    3.203281    0.000000   -0.000000    0.000000
    8.400000    3.280460    3.688813    3.091724    0.000000    0.000000    0.000000
    8.500000    3.174337    3.546889    2.991438    0.000000    0.000000    0.000000
    8.600000    3.052542    3.411241    2.901178    0.000000    0.000000    0.000000
    8.700000    2.922728    3.311412    2.809201    0.000000    0.000000    0.000000
    8.800000    2.790442    3.256054    2.713640    0.000000   -0.000000    0.000000
    8.900000    2.652678    3.243864    2.626571    0.000000   -0.000000    0.000000
    9.000000    2.515235    3.276716    2.559690    0.000000   -0.000000    0.000000
    9.100000    2.401158    3.340414    2.523300    0.000000    0.000000    0.000000
    9.200000    2.349652    3.379069    2.505940    0.000000    0.000000    0.000000
    9.300000    2.385307    3.334926    2.486838    0.000000    0.000000    0.000000
    9.400000    2.490031    3.217327    2.481684    0.000000   -0.000000    0.000000
    9.500000    2.618405    3.097078    2.530138    0.000000    0.000000    0.000000
    9.600000    2.729488    3.046620    2.645308    0.000000    0.000000    0.000000
    9.700000    2.815369    3.089675    2.790892    0.000000   -0.000000    0.000000
    9.800000    2.888095    3.207546    2.908204    0.000000    0.000000    0.000000
    9.900000    2.940908    3.359272    2.957961    0.000000   -0.000000    0.000000
   10.000000    2.953181    3.466117    2.948889    0.000000   -0.000000    0.000000
   10.100000    2.908770    3.455772    2.922360    0.000000    0.000000    0.000000
   10.200000    2.806504    3.339337    2.897711    0.000000    0.000000    0.000000
   10.300000    2.679052    3.181323    2.865913    0.000000   -0.000000    0.000000
   10.500000    2.487393    2.894380    2.812717    0.000000   -0.000000    0.000000
   11.000000    2.168639    2.407308    2.472299    0.000000   -0.000000    0.000000
   11.500000    1.920871    1.976496    2.237044    0.000000    0.000000    0.000000
   12.000000    1.647994    1.640573    1.919041    0.000000    0.000000    0.000000
   12.500000    1.478963    1.497295    1.643705    0.000000   -0.000000    0.000000
   13.000000    1.379091    1.471955    1.436071    0.000000   -0.000000    0.000000
   13.500000    1.292094    1.301928    1.240083    0.000000    0.000000    0.000000
   14.000000    1.200861    1.307531    1.134737    0.000000   -0.000000    0.000000
   14.500000    1.216892    1.146333    1.083338    0.000000    0.000000    0.000000
   15.000000    1.133810    1.113212    1.074518    0.000000   -0.000000    0.000000
   15.500000    1.130082    1.040002    0.943956    0.000000   -0.000000    0.000000
   16.000000    1.089502    0.941328    0.854123    0.000000    0.000000    0.000000
   16.500000    1.056280    0.827484    0.794371    0.000000   -0.000000    0.000000
```

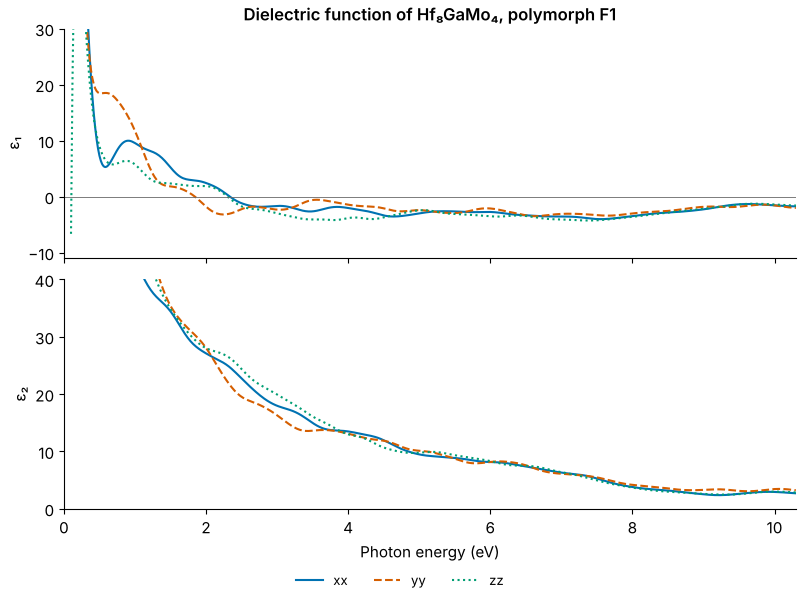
The real (top) and imaginary (bottom) diagonal parts of the dielectric tensor from independent transitions in r²SCAN+rVV10, with the free electrons' term. It is drawn from 0.1 eV, with the scales cut.

The table gives the tensor that results, in the axes above, each value as a mean over 0.02 eV. The complex index is n + ik = √ε, the absorption coefficient is α = 4πk/λ, and the reflectance face on is |(√ε − 1)/(√ε + 1)|². In the table n, k and α are those of the mean of the tensor's diagonal, and R is the mean over its three principal polarisations.

| Energy (eV) | ε₁ xx | ε₁ yy | ε₁ zz | ε₂ xx | ε₂ yy | ε₂ zz | n | k | α (1/µm) | R (%) |
| --- | --- | --- | --- | --- | --- | --- | --- | --- | --- | --- |
| 0.2 | 73.56 | 59.54 | 50.89 | 165.76 | 161.13 | 192.21 | 11.066 | 7.818 | 15.85 | 78.6 |
| 0.3 | 41.70 | 34.59 | 31.70 | 140.74 | 127.69 | 153.25 | 9.516 | 7.386 | 22.46 | 76.9 |
| 0.4 | 17.98 | 21.19 | 15.89 | 112.51 | 97.71 | 120.78 | 8.069 | 6.837 | 27.72 | 74.9 |
| 0.5 | 7.32 | 18.48 | 8.99 | 87.18 | 77.73 | 96.76 | 7.057 | 6.180 | 31.32 | 72.6 |
| 0.6 | 5.34 | 18.52 | 6.30 | 68.30 | 66.69 | 79.79 | 6.417 | 5.579 | 33.92 | 70.2 |
| 0.7 | 7.17 | 17.89 | 5.77 | 56.41 | 60.52 | 67.71 | 6.028 | 5.105 | 36.22 | 68.1 |
| 0.8 | 9.22 | 16.41 | 6.17 | 49.83 | 56.48 | 59.48 | 5.782 | 4.778 | 38.75 | 66.4 |
| 0.9 | 9.99 | 14.38 | 6.37 | 46.13 | 53.58 | 54.09 | 5.591 | 4.584 | 41.82 | 65.3 |
| 1.0 | 9.57 | 11.75 | 5.75 | 43.40 | 51.25 | 50.23 | 5.392 | 4.478 | 45.39 | 64.6 |
| 1.1 | 8.79 | 8.59 | 4.51 | 40.82 | 48.81 | 46.79 | 5.165 | 4.402 | 49.08 | 64.0 |
| 1.2 | 8.24 | 5.41 | 3.28 | 38.58 | 45.65 | 43.28 | 4.925 | 4.315 | 52.48 | 63.3 |
| 1.3 | 7.68 | 3.10 | 2.61 | 37.00 | 41.80 | 39.87 | 4.705 | 4.204 | 55.39 | 62.5 |
| 1.4 | 6.66 | 2.09 | 2.45 | 35.82 | 38.14 | 37.04 | 4.523 | 4.090 | 58.03 | 61.7 |
| 1.5 | 5.23 | 1.84 | 2.36 | 34.44 | 35.40 | 34.86 | 4.369 | 3.994 | 60.72 | 61.0 |
| 1.6 | 3.90 | 1.61 | 2.20 | 32.58 | 33.51 | 33.02 | 4.225 | 3.909 | 63.40 | 60.3 |
| 1.7 | 3.19 | 1.13 | 2.04 | 30.58 | 32.07 | 31.41 | 4.096 | 3.828 | 65.96 | 59.7 |
| 1.8 | 2.96 | 0.41 | 1.92 | 28.98 | 30.84 | 30.01 | 3.985 | 3.757 | 68.54 | 59.1 |
| 1.9 | 2.79 | -0.60 | 1.89 | 27.90 | 29.60 | 28.83 | 3.884 | 3.705 | 71.34 | 58.7 |
| 2.0 | 2.44 | -1.77 | 1.88 | 27.11 | 28.07 | 28.02 | 3.781 | 3.667 | 74.33 | 58.4 |
| 2.1 | 1.93 | -2.71 | 1.63 | 26.42 | 26.13 | 27.56 | 3.674 | 3.635 | 77.36 | 58.2 |
| 2.2 | 1.23 | -3.14 | 0.99 | 25.79 | 24.08 | 27.18 | 3.562 | 3.605 | 80.38 | 58.0 |
| 2.3 | 0.34 | -3.12 | 0.04 | 25.02 | 22.20 | 26.59 | 3.443 | 3.573 | 83.30 | 57.8 |
| 2.4 | -0.54 | -2.76 | -0.97 | 23.96 | 20.63 | 25.64 | 3.319 | 3.527 | 85.79 | 57.4 |
| 2.5 | -1.17 | -2.23 | -1.74 | 22.73 | 19.53 | 24.38 | 3.207 | 3.463 | 87.76 | 56.8 |
| 2.6 | -1.56 | -1.85 | -2.10 | 21.53 | 18.89 | 23.11 | 3.116 | 3.398 | 89.54 | 56.2 |
| 2.7 | -1.77 | -1.80 | -2.23 | 20.40 | 18.41 | 22.10 | 3.038 | 3.341 | 91.44 | 55.7 |
| 2.8 | -1.80 | -1.95 | -2.39 | 19.39 | 17.84 | 21.34 | 2.965 | 3.292 | 93.43 | 55.3 |
| 2.9 | -1.73 | -2.16 | -2.66 | 18.57 | 17.14 | 20.65 | 2.892 | 3.248 | 95.46 | 54.9 |
| 3.0 | -1.65 | -2.31 | -2.99 | 17.97 | 16.31 | 19.93 | 2.820 | 3.204 | 97.43 | 54.6 |
| 3.1 | -1.69 | -2.29 | -3.27 | 17.55 | 15.38 | 19.18 | 2.750 | 3.159 | 99.24 | 54.2 |
| 3.2 | -1.93 | -2.01 | -3.53 | 17.15 | 14.50 | 18.46 | 2.683 | 3.113 | 100.96 | 53.7 |
| 3.3 | -2.30 | -1.50 | -3.81 | 16.59 | 13.86 | 17.72 | 2.619 | 3.065 | 102.53 | 53.2 |
| 3.4 | -2.59 | -0.94 | -4.02 | 15.83 | 13.58 | 16.89 | 2.561 | 3.013 | 103.82 | 52.7 |
| 3.5 | -2.62 | -0.60 | -4.07 | 14.97 | 13.62 | 16.10 | 2.516 | 2.960 | 105.00 | 52.2 |
| 3.6 | -2.39 | -0.57 | -4.06 | 14.26 | 13.72 | 15.44 | 2.482 | 2.916 | 106.39 | 51.8 |
| 3.7 | -2.06 | -0.74 | -4.13 | 13.84 | 13.72 | 14.84 | 2.451 | 2.884 | 108.14 | 51.5 |
| 3.8 | -1.85 | -0.97 | -4.18 | 13.68 | 13.60 | 14.16 | 2.416 | 2.859 | 110.09 | 51.3 |
| 3.9 | -1.86 | -1.22 | -4.06 | 13.62 | 13.38 | 13.47 | 2.379 | 2.835 | 112.07 | 51.2 |
| 4.0 | -2.02 | -1.44 | -3.83 | 13.49 | 13.09 | 12.99 | 2.343 | 2.814 | 114.09 | 51.0 |
| 4.1 | -2.23 | -1.60 | -3.72 | 13.27 | 12.77 | 12.71 | 2.307 | 2.800 | 116.34 | 50.9 |
| 4.2 | -2.44 | -1.70 | -3.84 | 13.02 | 12.46 | 12.41 | 2.263 | 2.789 | 118.74 | 50.9 |
| 4.3 | -2.68 | -1.76 | -3.99 | 12.77 | 12.20 | 11.88 | 2.212 | 2.776 | 120.99 | 51.0 |
| 4.4 | -3.02 | -1.86 | -3.95 | 12.45 | 12.03 | 11.23 | 2.159 | 2.757 | 122.95 | 51.0 |
| 4.5 | -3.35 | -2.08 | -3.70 | 11.96 | 11.87 | 10.68 | 2.104 | 2.734 | 124.67 | 50.9 |
| 4.6 | -3.53 | -2.39 | -3.42 | 11.33 | 11.56 | 10.30 | 2.047 | 2.702 | 126.00 | 50.7 |
| 4.7 | -3.52 | -2.60 | -3.15 | 10.71 | 11.08 | 10.01 | 1.994 | 2.658 | 126.62 | 50.3 |
| 4.8 | -3.38 | -2.60 | -2.87 | 10.20 | 10.60 | 9.80 | 1.958 | 2.604 | 126.70 | 49.6 |
| 4.9 | -3.20 | -2.47 | -2.60 | 9.79 | 10.27 | 9.73 | 1.943 | 2.556 | 126.93 | 48.9 |
| 5.0 | -2.99 | -2.41 | -2.44 | 9.48 | 10.12 | 9.77 | 1.939 | 2.524 | 127.93 | 48.4 |
| 5.1 | -2.80 | -2.49 | -2.43 | 9.28 | 10.01 | 9.87 | 1.934 | 2.513 | 129.89 | 48.2 |
| 5.2 | -2.66 | -2.68 | -2.59 | 9.16 | 9.79 | 9.92 | 1.915 | 2.512 | 132.39 | 48.3 |
| 5.3 | -2.60 | -2.82 | -2.83 | 9.07 | 9.47 | 9.81 | 1.883 | 2.509 | 134.78 | 48.4 |
| 5.4 | -2.60 | -2.89 | -3.00 | 8.97 | 9.12 | 9.59 | 1.846 | 2.498 | 136.73 | 48.5 |
| 5.5 | -2.63 | -2.92 | -3.09 | 8.86 | 8.74 | 9.34 | 1.810 | 2.481 | 138.30 | 48.5 |
| 5.6 | -2.69 | -2.82 | -3.15 | 8.73 | 8.33 | 9.14 | 1.776 | 2.458 | 139.52 | 48.3 |
| 5.7 | -2.75 | -2.57 | -3.23 | 8.55 | 8.02 | 8.95 | 1.749 | 2.431 | 140.44 | 48.0 |
| 5.8 | -2.76 | -2.28 | -3.31 | 8.35 | 7.93 | 8.75 | 1.734 | 2.406 | 141.45 | 47.7 |
| 5.9 | -2.73 | -2.10 | -3.40 | 8.21 | 8.01 | 8.55 | 1.726 | 2.392 | 143.04 | 47.5 |
| 6.0 | -2.73 | -2.11 | -3.50 | 8.15 | 8.16 | 8.32 | 1.716 | 2.392 | 145.47 | 47.6 |
| 6.1 | -2.82 | -2.28 | -3.56 | 8.11 | 8.25 | 8.02 | 1.694 | 2.399 | 148.33 | 48.0 |
| 6.2 | -2.99 | -2.54 | -3.51 | 8.00 | 8.23 | 7.74 | 1.663 | 2.403 | 151.01 | 48.4 |
| 6.3 | -3.15 | -2.81 | -3.40 | 7.81 | 8.10 | 7.58 | 1.630 | 2.403 | 153.43 | 48.7 |
| 6.4 | -3.25 | -3.08 | -3.36 | 7.59 | 7.90 | 7.53 | 1.596 | 2.404 | 155.93 | 49.0 |
| 6.5 | -3.33 | -3.34 | -3.44 | 7.38 | 7.58 | 7.49 | 1.555 | 2.406 | 158.50 | 49.5 |
| 6.6 | -3.40 | -3.48 | -3.61 | 7.17 | 7.15 | 7.40 | 1.507 | 2.402 | 160.68 | 50.0 |
| 6.7 | -3.48 | -3.45 | -3.81 | 6.95 | 6.72 | 7.21 | 1.458 | 2.388 | 162.17 | 50.3 |
| 6.8 | -3.52 | -3.31 | -3.96 | 6.72 | 6.41 | 6.94 | 1.414 | 2.366 | 163.06 | 50.5 |
| 6.9 | -3.54 | -3.17 | -4.04 | 6.50 | 6.22 | 6.64 | 1.378 | 2.341 | 163.74 | 50.5 |
| 7.0 | -3.55 | -3.08 | -4.06 | 6.31 | 6.10 | 6.38 | 1.350 | 2.320 | 164.62 | 50.4 |
| 7.1 | -3.56 | -3.05 | -4.11 | 6.15 | 6.01 | 6.15 | 1.323 | 2.307 | 166.01 | 50.6 |
| 7.2 | -3.62 | -3.06 | -4.18 | 6.02 | 5.91 | 5.90 | 1.293 | 2.300 | 167.86 | 51.0 |
| 7.3 | -3.74 | -3.11 | -4.24 | 5.86 | 5.80 | 5.60 | 1.254 | 2.296 | 169.85 | 51.5 |
| 7.4 | -3.89 | -3.19 | -4.26 | 5.61 | 5.66 | 5.28 | 1.206 | 2.288 | 171.62 | 52.3 |
| 7.5 | -4.00 | -3.30 | -4.22 | 5.27 | 5.47 | 4.94 | 1.150 | 2.272 | 172.71 | 53.0 |
| 7.6 | -4.00 | -3.38 | -4.13 | 4.90 | 5.20 | 4.63 | 1.094 | 2.243 | 172.79 | 53.6 |
| 7.7 | -3.92 | -3.38 | -4.00 | 4.54 | 4.88 | 4.35 | 1.042 | 2.203 | 171.94 | 53.9 |
| 7.8 | -3.78 | -3.29 | -3.87 | 4.24 | 4.58 | 4.12 | 1.000 | 2.157 | 170.49 | 53.8 |
| 7.9 | -3.63 | -3.15 | -3.75 | 4.00 | 4.34 | 3.90 | 0.967 | 2.108 | 168.80 | 53.5 |
| 8.0 | -3.48 | -3.00 | -3.61 | 3.79 | 4.17 | 3.69 | 0.942 | 2.061 | 167.12 | 53.1 |
| 8.1 | -3.31 | -2.87 | -3.46 | 3.61 | 4.04 | 3.50 | 0.922 | 2.016 | 165.50 | 52.6 |
| 8.2 | -3.15 | -2.77 | -3.30 | 3.47 | 3.93 | 3.33 | 0.906 | 1.974 | 164.03 | 52.0 |
| 8.3 | -3.01 | -2.69 | -3.14 | 3.37 | 3.82 | 3.18 | 0.894 | 1.935 | 162.80 | 51.4 |
| 8.4 | -2.91 | -2.62 | -2.97 | 3.28 | 3.70 | 3.06 | 0.881 | 1.900 | 161.78 | 50.9 |
| 8.5 | -2.83 | -2.54 | -2.82 | 3.18 | 3.55 | 2.97 | 0.866 | 1.866 | 160.72 | 50.4 |
| 8.6 | -2.76 | -2.42 | -2.68 | 3.05 | 3.40 | 2.89 | 0.852 | 1.828 | 159.35 | 49.8 |
| 8.7 | -2.67 | -2.25 | -2.56 | 2.91 | 3.29 | 2.81 | 0.840 | 1.788 | 157.63 | 49.1 |
| 8.8 | -2.55 | -2.07 | -2.43 | 2.77 | 3.24 | 2.73 | 0.835 | 1.746 | 155.75 | 48.1 |
| 8.9 | -2.42 | -1.92 | -2.31 | 2.64 | 3.24 | 2.65 | 0.834 | 1.706 | 153.93 | 47.1 |
| 9.0 | -2.27 | -1.81 | -2.17 | 2.52 | 3.29 | 2.58 | 0.838 | 1.669 | 152.22 | 46.1 |
| 9.1 | -2.08 | -1.77 | -2.02 | 2.42 | 3.35 | 2.52 | 0.846 | 1.634 | 150.71 | 44.9 |
| 9.2 | -1.86 | -1.79 | -1.87 | 2.37 | 3.39 | 2.48 | 0.856 | 1.604 | 149.58 | 43.6 |
| 9.3 | -1.65 | -1.85 | -1.72 | 2.40 | 3.35 | 2.47 | 0.867 | 1.577 | 148.68 | 42.2 |
| 9.4 | -1.48 | -1.86 | -1.55 | 2.48 | 3.23 | 2.48 | 0.881 | 1.551 | 147.73 | 40.7 |
| 9.5 | -1.37 | -1.79 | -1.40 | 2.60 | 3.12 | 2.54 | 0.902 | 1.526 | 146.96 | 39.3 |
| 9.6 | -1.32 | -1.66 | -1.29 | 2.72 | 3.05 | 2.66 | 0.930 | 1.512 | 147.11 | 38.0 |
| 9.7 | -1.33 | -1.52 | -1.25 | 2.83 | 3.08 | 2.79 | 0.959 | 1.512 | 148.67 | 37.3 |
| 9.8 | -1.39 | -1.43 | -1.27 | 2.91 | 3.18 | 2.89 | 0.981 | 1.526 | 151.53 | 37.2 |
| 9.9 | -1.48 | -1.44 | -1.33 | 2.95 | 3.32 | 2.96 | 0.993 | 1.549 | 155.40 | 37.7 |
| 10.0 | -1.57 | -1.55 | -1.40 | 2.93 | 3.43 | 2.99 | 0.989 | 1.576 | 159.78 | 38.6 |
| 10.1 | -1.65 | -1.73 | -1.48 | 2.87 | 3.45 | 2.97 | 0.968 | 1.599 | 163.73 | 39.8 |
| 10.2 | -1.70 | -1.90 | -1.54 | 2.78 | 3.37 | 2.92 | 0.938 | 1.611 | 166.54 | 40.9 |
| 10.5 | -1.72 | -2.10 | -1.51 | 2.50 | 2.90 | 2.76 | 0.858 | 1.585 | 168.67 | 42.4 |
| 11.0 | -1.59 | -1.91 | -1.68 | 2.15 | 2.40 | 2.49 | 0.771 | 1.522 | 169.72 | 43.5 |
| 11.5 | -1.43 | -1.80 | -1.66 | 1.93 | 1.99 | 2.24 | 0.703 | 1.458 | 169.88 | 44.0 |
| 12.0 | -1.31 | -1.49 | -1.55 | 1.63 | 1.64 | 1.90 | 0.633 | 1.361 | 165.56 | 44.0 |
| 12.5 | -1.09 | -1.19 | -1.40 | 1.48 | 1.50 | 1.64 | 0.609 | 1.264 | 160.16 | 41.8 |
| 13.0 | -0.90 | -1.06 | -1.29 | 1.37 | 1.47 | 1.44 | 0.595 | 1.198 | 157.84 | 40.1 |
| 13.5 | -0.78 | -0.96 | -1.11 | 1.29 | 1.30 | 1.25 | 0.568 | 1.127 | 154.26 | 39.1 |
| 14.0 | -0.66 | -0.83 | -0.94 | 1.21 | 1.30 | 1.12 | 0.569 | 1.065 | 151.10 | 36.8 |
| 14.5 | -0.54 | -0.78 | -0.79 | 1.22 | 1.16 | 1.09 | 0.570 | 1.014 | 149.05 | 34.8 |
| 15.0 | -0.50 | -0.70 | -0.73 | 1.13 | 1.12 | 1.07 | 0.564 | 0.981 | 149.10 | 33.8 |
| 15.5 | -0.46 | -0.65 | -0.72 | 1.14 | 1.04 | 0.94 | 0.547 | 0.954 | 149.81 | 34.0 |
| 16.0 | -0.49 | -0.65 | -0.63 | 1.09 | 0.94 | 0.84 | 0.517 | 0.926 | 150.12 | 34.9 |
| 16.5 | -0.52 | -0.57 | -0.56 | 1.05 | 0.82 | 0.79 | 0.497 | 0.894 | 149.45 | 34.9 |

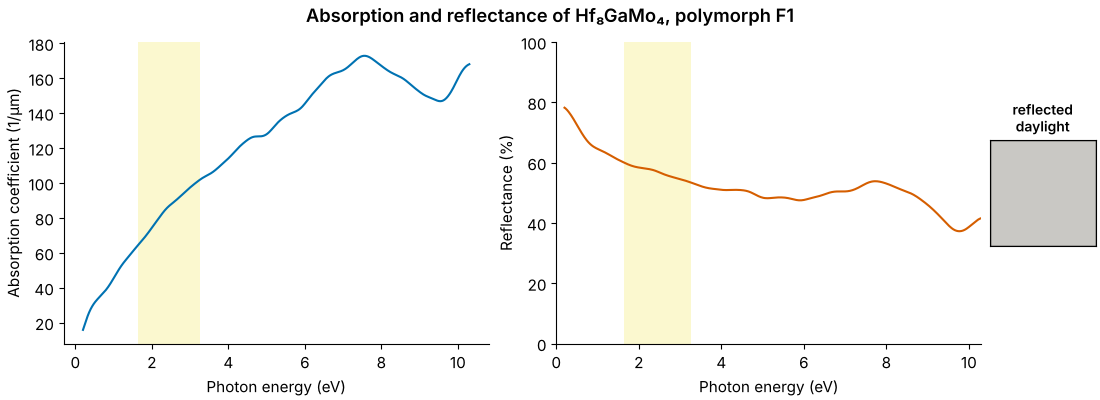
The absorption coefficient of the mean permittivity (left), and the reflectance face on as a mean over polarisations, smoothed by 0.05 eV (middle). Yellow marks the visible range. The square is the colour of reflected daylight.

Reflected daylight has the CIELAB coordinates L* 81, a* 0, b* 2, which is light grey.

#### Energy loss and films

A fast electron loses energy in proportion to −Im(1/ε), which peaks at a plasmon, where ε₁ passes through zero. A peak at which ε₁ stays far from zero comes from transitions between bands, and the main plasmon can lie above the range shown. Local fields, which are left out, move such peaks. The curve is highest near the end of its range, and isn't reliable there, since local fields can damp such a rise strongly and the calculated bands are running out.

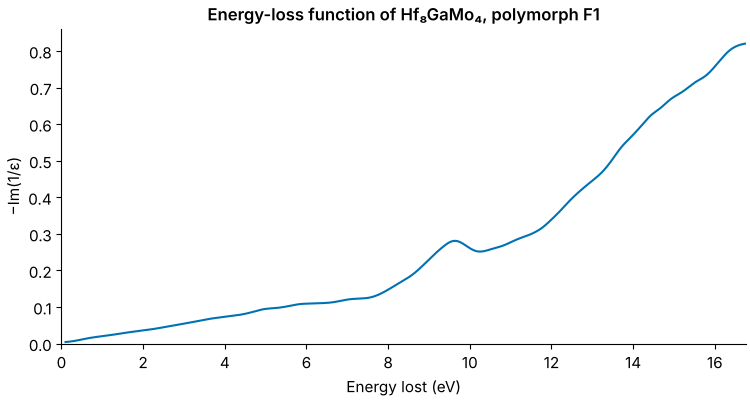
The loss function of the mean permittivity, as fast electrons would see it at small angles, smoothed by 0.1 eV.

A free-standing film of thickness d passes the share |(1 − r²) e^(iδ) / (1 − r² e^(2iδ))|² of the light, with r = (√ε − 1)/(√ε + 1) and δ = 2π √ε d/λ. The table gives it in %, for the mean permittivity.

| Wavelength (nm) | 5 nm | 20 nm | 50 nm |
| --- | --- | --- | --- |
| 193 | 35.5 | 3.6 | 0.0 |
| 248 | 36.9 | 5.2 | 0.1 |
| 355 | 35.7 | 6.0 | 0.3 |
| 405 | 34.9 | 6.0 | 0.3 |
| 486 | 34.4 | 6.2 | 0.5 |
| 589 | 34.1 | 6.5 | 0.7 |
| 656 | 34.9 | 6.9 | 0.9 |
| 1064 | 37.0 | 7.9 | 1.6 |
| 1550 | 41.0 | 9.5 | 2.3 |
| 2500 | 41.4 | 9.7 | 2.4 |

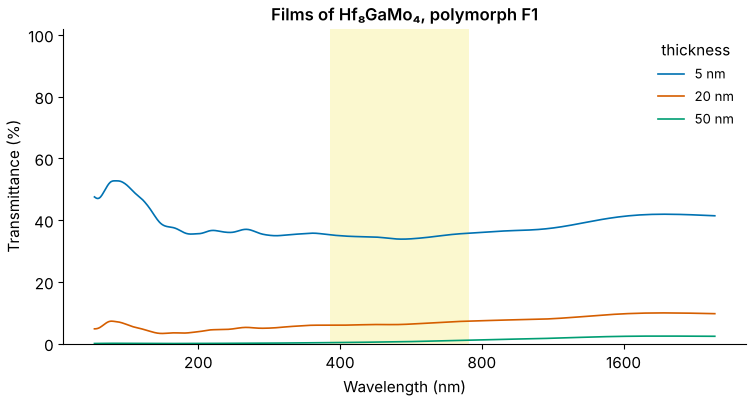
The transmittance of free-standing films of fine grains. Yellow marks the visible range.

#### Error bars

Each value was found again on each mesh alone. Its error bar is their standard deviation. The meshes are close to each other, so that covers only part of the sampling's error, and not the smearing, the functional or the assumed damping. Every mesh has the carriers' plasma energies, whose own error is left out.

|  | Value | 5×5×5 | 5×6×6 | 6×6×6 | ± |
| --- | --- | --- | --- | --- | --- |
| Plasma edge along z, where ε₁ first rises through zero (eV) | 0.10 | 0.10 | 0.11 | 0.10 | 0.00 |
| Reflectance at 193 nm (%) | 49.1 | 49.1 | 49.1 | 49.2 | 0.1 |
| Reflectance at 450 nm (%) | 55.5 | 55.5 | 55.4 | 55.5 | 0.0 |
| Reflectance at 589 nm (%) | 58.2 | 58.2 | 58.1 | 58.2 | 0.0 |
| Reflectance at 1550 nm (%) | 66.4 | 66.5 | 66.4 | 66.3 | 0.1 |

#### Limits

n, k, α, the loss function and the films use the plain mean of ε, which is rough wherever ε₁ has unlike signs along the axes.

## Fermi surface and conduction of Hf8GaMo4 (F1)

The bands are VASP's, in r²SCAN, with a Hubbard U where the polymorph has one.

The values are those of state F1-1, which stands for the polymorph.

The cell, in Å, is the one relaxed in r²SCAN+rVV10, with 26 atoms. Tensors are in its Cartesian frame.

```
    0.0000     0.0000    -8.2609
   -8.3970     0.0000     0.0000
   -4.1985     7.3441     0.0000
```

The density was found in r²SCAN without spin polarisation or U, in VASP, with plane waves to 500 eV on a 4×5×5 mesh. The levels were then calculated on an 8×10×10 mesh, at 155 distinct points, and BoltzTraP2's Fourier series carried them to a 63×75×75 one. These are the levels of the 8 bands that come nearest to the Fermi level, in eV from VASP's value of it, at the 120 points where one is nearest.

| k | Band 163 | Band 164 | Band 165 | Band 166 | Band 167 | Band 168 | Band 169 | Band 170 |
| --- | --- | --- | --- | --- | --- | --- | --- | --- |
| (0.375, 0.4, 0.2) | −0.291 | −0.171 | −0.075 | 0.000 | 0.242 | 0.255 | 0.431 | 0.450 |
| (0, −0.2, 0.4) | −0.306 | −0.245 | −0.068 | −0.012 | 0.000 | 0.246 | 0.295 | 0.303 |
| (0.5, −0.1, 0.3) | −0.263 | −0.263 | −0.001 | −0.001 | 0.164 | 0.164 | 0.315 | 0.315 |
| (0.375, 0.1, 0) | −0.199 | −0.132 | −0.029 | 0.002 | 0.181 | 0.308 | 0.565 | 0.597 |
| (0.25, 0.4, 0.1) | −0.345 | −0.141 | −0.002 | 0.038 | 0.217 | 0.288 | 0.358 | 0.474 |
| (0.25, −0.2, 0.2) | −0.351 | −0.195 | −0.116 | 0.002 | 0.105 | 0.190 | 0.426 | 0.451 |
| (0.375, 0, 0.3) | −0.289 | −0.136 | −0.066 | −0.002 | 0.165 | 0.170 | 0.380 | 0.413 |
| (0, −0.4, 0.3) | −0.215 | −0.053 | 0.003 | 0.029 | 0.060 | 0.230 | 0.417 | 0.439 |
| (0, −0.3, 0.3) | −0.251 | −0.178 | −0.094 | 0.003 | 0.107 | 0.120 | 0.367 | 0.456 |
| (0.375, −0.3, 0.3) | −0.273 | −0.227 | −0.174 | −0.003 | 0.067 | 0.122 | 0.239 | 0.411 |
| (0.375, −0.2, 0.3) | −0.287 | −0.216 | −0.131 | 0.003 | 0.031 | 0.145 | 0.274 | 0.449 |
| (0.125, −0.1, 0.3) | −0.253 | −0.175 | 0.003 | 0.093 | 0.178 | 0.225 | 0.374 | 0.390 |
| (0.5, 0, 0.4) | −0.283 | −0.283 | −0.003 | −0.003 | 0.184 | 0.184 | 0.231 | 0.231 |
| (0.5, −0.2, 0.4) | −0.224 | −0.224 | −0.003 | −0.003 | 0.066 | 0.066 | 0.328 | 0.328 |
| (0.25, 0.2, 0.1) | −0.228 | −0.004 | 0.064 | 0.065 | 0.241 | 0.388 | 0.559 | 0.607 |
| (0.5, 0.3, 0.1) | −0.270 | −0.270 | 0.004 | 0.004 | 0.222 | 0.222 | 0.553 | 0.553 |
| (0, 0, 0.4) | −0.231 | −0.226 | 0.004 | 0.209 | 0.214 | 0.228 | 0.248 | 0.305 |
| (0.25, −0.4, 0.1) | −0.304 | −0.243 | −0.135 | −0.005 | 0.051 | 0.157 | 0.338 | 0.438 |
| (0.375, −0.1, 0.2) | −0.301 | −0.138 | −0.063 | −0.005 | 0.184 | 0.210 | 0.394 | 0.484 |
| (0.5, −0.2, 0.2) | −0.266 | −0.266 | 0.007 | 0.007 | 0.130 | 0.130 | 0.408 | 0.408 |
| (0, −0.1, 0.3) | −0.252 | −0.149 | 0.008 | 0.178 | 0.180 | 0.286 | 0.391 | 0.441 |
| (0.375, −0.1, 0.1) | −0.206 | −0.151 | −0.048 | −0.009 | 0.233 | 0.273 | 0.459 | 0.537 |
| (0.375, 0, 0) | −0.180 | −0.127 | −0.014 | −0.010 | 0.167 | 0.318 | 0.573 | 0.606 |
| (0, 0.1, 0) | −0.160 | −0.010 | 0.275 | 0.360 | 0.396 | 0.444 | 0.494 | 0.768 |
| (0.25, −0.1, 0.1) | −0.179 | −0.069 | −0.010 | 0.060 | 0.334 | 0.370 | 0.439 | 0.570 |
| (0.25, 0.4, 0.2) | −0.317 | −0.061 | −0.015 | 0.010 | 0.260 | 0.346 | 0.384 | 0.460 |
| (0.25, 0.1, 0) | −0.158 | −0.011 | 0.033 | 0.077 | 0.278 | 0.414 | 0.539 | 0.649 |
| (0.25, 0, 0.1) | −0.114 | −0.049 | −0.011 | 0.081 | 0.328 | 0.412 | 0.484 | 0.639 |
| (0, −0.3, 0.2) | −0.285 | −0.235 | −0.169 | −0.011 | 0.190 | 0.202 | 0.372 | 0.455 |
| (0.375, −0.2, 0.2) | −0.327 | −0.204 | −0.109 | 0.011 | 0.100 | 0.167 | 0.347 | 0.497 |
| (0.125, −0.2, 0.3) | −0.289 | −0.252 | −0.186 | 0.011 | 0.095 | 0.170 | 0.365 | 0.388 |
| (0.125, −0.4, 0.3) | −0.210 | −0.132 | −0.033 | −0.012 | 0.056 | 0.262 | 0.368 | 0.494 |
| (0.25, 0.3, 0) | −0.336 | −0.139 | −0.013 | 0.049 | 0.257 | 0.290 | 0.383 | 0.464 |
| (0.125, 0.5, 0.1) | −0.208 | −0.148 | −0.097 | 0.013 | 0.116 | 0.301 | 0.389 | 0.460 |
| (0.375, −0.3, 0.2) | −0.285 | −0.250 | −0.165 | 0.013 | 0.036 | 0.134 | 0.315 | 0.459 |
| (0.375, −0.1, 0.3) | −0.297 | −0.162 | −0.100 | 0.013 | 0.079 | 0.145 | 0.341 | 0.411 |
| (0.25, 0.5, 0.2) | −0.279 | −0.164 | −0.041 | −0.014 | 0.195 | 0.272 | 0.352 | 0.415 |
| (0.25, −0.3, 0.2) | −0.298 | −0.288 | −0.219 | −0.014 | 0.060 | 0.124 | 0.387 | 0.409 |
| (0.125, 0, 0.4) | −0.248 | −0.197 | −0.014 | 0.139 | 0.166 | 0.220 | 0.249 | 0.259 |
| (0.25, 0.5, 0.1) | −0.289 | −0.206 | −0.037 | 0.015 | 0.072 | 0.195 | 0.329 | 0.466 |
| (0.25, −0.2, 0.1) | −0.290 | −0.127 | −0.015 | 0.015 | 0.266 | 0.274 | 0.418 | 0.488 |
| (0, 0.4, 0.1) | −0.257 | −0.016 | 0.106 | 0.127 | 0.262 | 0.428 | 0.455 | 0.475 |
| (0.375, −0.2, 0.4) | −0.271 | −0.229 | −0.101 | 0.016 | 0.049 | 0.151 | 0.166 | 0.388 |
| (0.375, −0.2, 0.1) | −0.305 | −0.202 | −0.056 | 0.017 | 0.198 | 0.233 | 0.385 | 0.507 |
| (0.375, −0.4, 0.2) | −0.259 | −0.243 | −0.124 | −0.017 | 0.080 | 0.111 | 0.306 | 0.426 |
| (0.25, 0, 0) | −0.134 | −0.018 | 0.047 | 0.087 | 0.260 | 0.435 | 0.558 | 0.688 |
| (0.375, 0, 0.1) | −0.145 | −0.141 | −0.052 | −0.018 | 0.217 | 0.302 | 0.507 | 0.567 |
| (0.25, −0.4, 0.3) | −0.267 | −0.238 | −0.067 | −0.018 | 0.078 | 0.274 | 0.285 | 0.358 |
| (0, 0.5, 0.2) | −0.152 | −0.086 | 0.019 | 0.133 | 0.134 | 0.358 | 0.389 | 0.434 |
| (0.25, −0.1, 0.2) | −0.268 | −0.128 | −0.019 | 0.020 | 0.221 | 0.265 | 0.438 | 0.507 |
| (0.375, 0.2, 0.1) | −0.286 | −0.145 | −0.020 | 0.042 | 0.157 | 0.302 | 0.573 | 0.590 |
| (0, −0.1, 0.1) | −0.210 | −0.020 | 0.267 | 0.330 | 0.367 | 0.446 | 0.464 | 0.657 |
| (0.25, 0, 0.2) | −0.185 | −0.114 | −0.020 | 0.065 | 0.311 | 0.346 | 0.423 | 0.555 |
| (0.125, −0.3, 0.2) | −0.295 | −0.250 | −0.206 | −0.020 | 0.114 | 0.196 | 0.384 | 0.454 |
| (0.25, 0, 0.3) | −0.253 | −0.144 | −0.034 | 0.020 | 0.155 | 0.247 | 0.410 | 0.474 |
| (0.25, 0.2, 0) | −0.240 | −0.032 | 0.021 | 0.048 | 0.290 | 0.373 | 0.486 | 0.521 |
| (0.5, 0.4, 0) | −0.265 | −0.265 | −0.021 | −0.021 | 0.159 | 0.159 | 0.472 | 0.472 |
| (0.5, −0.3, 0.1) | −0.300 | −0.300 | 0.022 | 0.022 | 0.126 | 0.126 | 0.449 | 0.449 |
| (0.375, 0, 0.4) | −0.221 | −0.195 | −0.101 | 0.022 | 0.083 | 0.094 | 0.290 | 0.345 |
| (0, 0.3, 0) | −0.300 | 0.023 | 0.073 | 0.240 | 0.383 | 0.402 | 0.425 | 0.525 |
| (0, −0.4, 0.1) | −0.255 | −0.238 | −0.148 | −0.023 | 0.178 | 0.269 | 0.412 | 0.438 |
| (0.125, 0.4, 0.2) | −0.272 | 0.023 | 0.039 | 0.140 | 0.264 | 0.403 | 0.501 | 0.513 |
| (0.125, 0.1, 0) | −0.160 | 0.024 | 0.218 | 0.257 | 0.321 | 0.446 | 0.515 | 0.754 |
| (0.5, −0.1, 0.4) | −0.217 | −0.217 | −0.024 | −0.024 | 0.130 | 0.130 | 0.263 | 0.263 |
| (0.375, 0.5, 0.1) | −0.242 | −0.205 | −0.109 | 0.025 | 0.107 | 0.134 | 0.325 | 0.477 |
| (0, −0.2, 0.1) | −0.291 | 0.025 | 0.083 | 0.243 | 0.323 | 0.456 | 0.501 | 0.557 |
| (0.375, −0.1, 0.4) | −0.243 | −0.192 | −0.109 | 0.025 | 0.035 | 0.110 | 0.222 | 0.359 |
| (0.125, 0, 0) | −0.131 | −0.026 | 0.203 | 0.286 | 0.302 | 0.472 | 0.542 | 0.783 |
| (0.375, −0.4, 0.1) | −0.272 | −0.238 | −0.112 | 0.026 | 0.057 | 0.112 | 0.323 | 0.451 |
| (0.25, 0.3, 0.1) | −0.310 | −0.039 | 0.028 | 0.056 | 0.238 | 0.359 | 0.461 | 0.521 |
| (0.375, −0.3, 0.1) | −0.321 | −0.275 | −0.097 | 0.028 | 0.140 | 0.159 | 0.332 | 0.476 |
| (0.125, 0.3, 0) | −0.330 | −0.029 | 0.041 | 0.192 | 0.324 | 0.362 | 0.451 | 0.491 |
| (0.5, 0.2, 0.1) | −0.267 | −0.267 | 0.029 | 0.029 | 0.172 | 0.172 | 0.614 | 0.614 |
| (0.25, −0.4, 0.2) | −0.279 | −0.265 | −0.063 | −0.029 | 0.030 | 0.169 | 0.360 | 0.393 |
| (0.5, 0, 0.5) | −0.213 | −0.213 | −0.029 | −0.029 | 0.109 | 0.109 | 0.261 | 0.261 |
| (0.25, 0.5, 0) | −0.245 | −0.217 | −0.072 | −0.032 | 0.055 | 0.213 | 0.285 | 0.468 |
| (0.5, 0, 0) | −0.248 | −0.248 | 0.033 | 0.033 | 0.126 | 0.126 | 0.576 | 0.576 |
| (0.125, 0.4, 0.1) | −0.290 | −0.055 | 0.033 | 0.144 | 0.217 | 0.420 | 0.428 | 0.480 |
| (0, 0.5, 0.1) | −0.149 | −0.131 | −0.073 | −0.034 | 0.169 | 0.322 | 0.388 | 0.446 |
| (0.375, 0, 0.2) | −0.238 | −0.117 | −0.036 | −0.034 | 0.240 | 0.249 | 0.422 | 0.499 |
| (0.25, −0.1, 0.3) | −0.290 | −0.161 | −0.071 | −0.034 | 0.081 | 0.175 | 0.384 | 0.414 |
| (0.25, 0, 0.4) | −0.276 | −0.170 | −0.070 | −0.034 | 0.060 | 0.155 | 0.302 | 0.312 |
| (0.5, 0.3, 0) | −0.305 | −0.305 | 0.035 | 0.035 | 0.182 | 0.182 | 0.493 | 0.493 |
| (0.375, 0.4, 0.1) | −0.265 | −0.214 | −0.086 | 0.035 | 0.187 | 0.248 | 0.358 | 0.484 |
| (0.125, −0.1, 0.1) | −0.196 | −0.035 | 0.184 | 0.244 | 0.371 | 0.412 | 0.440 | 0.652 |
| (0.375, 0.5, 0.2) | −0.261 | −0.216 | −0.096 | −0.037 | 0.182 | 0.211 | 0.336 | 0.432 |
| (0.125, −0.1, 0.4) | −0.275 | −0.212 | −0.134 | 0.037 | 0.087 | 0.194 | 0.262 | 0.317 |
| (0.125, 0.5, 0.2) | −0.189 | −0.093 | −0.039 | 0.056 | 0.166 | 0.377 | 0.401 | 0.449 |
| (0.5, −0.3, 0.2) | −0.262 | −0.262 | −0.041 | −0.041 | 0.094 | 0.094 | 0.418 | 0.418 |
| (0.375, 0.2, 0) | −0.253 | −0.180 | −0.045 | 0.042 | 0.189 | 0.291 | 0.493 | 0.541 |
| (0.5, −0.4, 0.1) | −0.281 | −0.281 | −0.042 | −0.042 | 0.106 | 0.106 | 0.451 | 0.451 |
| (0.125, −0.2, 0.2) | −0.316 | −0.165 | −0.042 | 0.095 | 0.153 | 0.264 | 0.442 | 0.503 |
| (0.5, −0.2, 0.3) | −0.240 | −0.240 | −0.042 | −0.042 | 0.125 | 0.125 | 0.339 | 0.339 |
| (0.25, −0.3, 0.1) | −0.356 | −0.228 | −0.128 | 0.043 | 0.122 | 0.205 | 0.377 | 0.445 |
| (0.25, 0, 0.5) | −0.299 | −0.182 | −0.146 | −0.043 | 0.088 | 0.119 | 0.244 | 0.276 |
| (0.5, 0.1, 0) | −0.255 | −0.255 | 0.044 | 0.044 | 0.134 | 0.134 | 0.581 | 0.581 |
| (0.375, −0.4, 0.3) | −0.226 | −0.222 | −0.150 | −0.044 | 0.131 | 0.138 | 0.273 | 0.395 |
| (0.5, 0.4, 0.1) | −0.230 | −0.230 | −0.045 | −0.045 | 0.226 | 0.226 | 0.507 | 0.507 |
| (0.125, −0.4, 0.1) | −0.308 | −0.232 | −0.162 | −0.045 | 0.155 | 0.224 | 0.398 | 0.437 |
| (0, −0.1, 0.4) | −0.282 | −0.232 | −0.135 | 0.045 | 0.120 | 0.229 | 0.253 | 0.354 |
| (0.125, −0.4, 0.2) | −0.219 | −0.152 | −0.085 | −0.078 | 0.048 | 0.259 | 0.384 | 0.433 |
| (0.25, −0.1, 0.4) | −0.300 | −0.191 | −0.164 | −0.055 | 0.048 | 0.146 | 0.280 | 0.302 |
| (0.375, 0, 0.5) | −0.242 | −0.193 | −0.115 | 0.048 | 0.049 | 0.066 | 0.205 | 0.338 |
| (0.125, 0.5, 0) | −0.267 | −0.185 | −0.164 | −0.049 | 0.187 | 0.265 | 0.338 | 0.424 |
| (0, −0.4, 0.2) | −0.217 | −0.104 | −0.085 | −0.051 | 0.075 | 0.280 | 0.366 | 0.417 |
| (0.375, 0.3, 0.1) | −0.299 | −0.177 | −0.052 | 0.068 | 0.172 | 0.286 | 0.472 | 0.525 |
| (0.125, −0.2, 0.1) | −0.290 | −0.053 | 0.085 | 0.174 | 0.291 | 0.389 | 0.471 | 0.521 |
| (0.5, 0, 0.3) | −0.279 | −0.279 | 0.053 | 0.053 | 0.153 | 0.153 | 0.347 | 0.347 |
| (0.25, 0.4, 0) | −0.340 | −0.212 | −0.081 | 0.054 | 0.121 | 0.229 | 0.318 | 0.446 |
| (0, −0.3, 0.1) | −0.366 | −0.101 | −0.054 | 0.098 | 0.305 | 0.312 | 0.411 | 0.477 |
| (0.125, −0.2, 0.4) | −0.293 | −0.271 | −0.171 | −0.055 | 0.094 | 0.213 | 0.267 | 0.345 |
| (0, −0.2, 0.2) | −0.316 | −0.072 | −0.056 | 0.112 | 0.204 | 0.331 | 0.444 | 0.513 |
| (0.125, −0.3, 0.3) | −0.313 | −0.172 | −0.154 | −0.056 | 0.082 | 0.176 | 0.355 | 0.410 |
| (0.5, 0.2, 0) | −0.295 | −0.295 | 0.057 | 0.057 | 0.160 | 0.160 | 0.550 | 0.550 |
| (0.5, 0.5, 0) | −0.230 | −0.230 | −0.058 | −0.058 | 0.127 | 0.127 | 0.467 | 0.467 |
| (0, −0.1, 0.2) | −0.248 | −0.058 | 0.154 | 0.246 | 0.290 | 0.445 | 0.518 | 0.531 |
| (0.125, 0, 0.1) | −0.137 | −0.059 | 0.187 | 0.302 | 0.338 | 0.452 | 0.472 | 0.740 |
| (0.5, 0.4, 0.2) | −0.210 | −0.210 | −0.060 | −0.060 | 0.257 | 0.257 | 0.526 | 0.526 |
| (0.5, −0.3, 0.3) | −0.239 | −0.239 | −0.063 | −0.063 | 0.060 | 0.060 | 0.403 | 0.403 |
| (0.25, −0.2, 0.3) | −0.306 | −0.223 | −0.210 | −0.060 | 0.062 | 0.144 | 0.341 | 0.392 |

For the density VASP printed:

```
       N       E                     dE             d eps       ncg     rms          rms(c)
DAV:   1    -0.100833474732E+04   -0.10083E+04   -0.20864E+01 14064   0.160E+01    0.182E+02
DAV:   2    -0.100825396487E+04    0.80782E-01   -0.44192E+00 16976   0.940E+00    0.125E+02
DAV:   3    -0.102142948601E+04   -0.13176E+02   -0.67698E+01 17320   0.283E+01    0.257E+01
DAV:   4    -0.100664983644E+04    0.14780E+02   -0.34767E+01 16904   0.249E+01    0.454E+00
DAV:   5    -0.100787999432E+04   -0.12302E+01   -0.74412E+00 16240   0.608E+00    0.108E+01
DAV:   6    -0.100786080069E+04    0.19194E-01   -0.58409E-01 16448   0.279E+00    0.355E+00
DAV:   7    -0.100786026555E+04    0.53515E-03   -0.76365E-02 17352   0.796E-01    0.331E+00
DAV:   8    -0.100786482755E+04   -0.45620E-02   -0.88778E-03 14312   0.327E-01    0.328E+00
DAV:   9    -0.100785510035E+04    0.97272E-02   -0.43756E-02 17264   0.782E-01    0.191E+00
DAV:  10    -0.100785338003E+04    0.17203E-02   -0.35028E-02 17568   0.710E-01    0.997E-01
DAV:  11    -0.100785285403E+04    0.52600E-03   -0.44514E-03 13152   0.246E-01    0.965E-01
DAV:  12    -0.100785262931E+04    0.22473E-03   -0.10987E-03 12592   0.111E-01    0.830E-01
DAV:  13    -0.100785243963E+04    0.18967E-03   -0.56736E-04 12760   0.949E-02    0.720E-01
DAV:  14    -0.100785226548E+04    0.17415E-03   -0.12440E-03 13912   0.129E-01    0.686E-01
DAV:  15    -0.100785213471E+04    0.13077E-03   -0.13327E-04  8120   0.734E-02    0.342E-01
DAV:  16    -0.100785201853E+04    0.11618E-03   -0.10675E-04  7512   0.492E-02    0.218E-01
DAV:  17    -0.100785197771E+04    0.40817E-04   -0.98682E-05  7680   0.417E-02    0.159E-01
DAV:  18    -0.100785194515E+04    0.32560E-04   -0.31483E-04  9440   0.552E-02    0.447E-02
DAV:  19    -0.100785194914E+04   -0.39827E-05   -0.11031E-04  7568   0.371E-02    0.879E-02
DAV:  20    -0.100785195790E+04   -0.87644E-05   -0.18818E-05  6456   0.293E-02    0.298E-02
DAV:  21    -0.100785196798E+04   -0.10078E-04   -0.12231E-05  6456   0.146E-02    0.125E-02
DAV:  22    -0.100785196607E+04    0.19097E-05   -0.73516E-06  6416   0.165E-02
   1 F= -.10078520E+04 E0= -.10077992E+04  d E =-.105494E+00
```

### The Fermi surface

Counting the electrons on the fine mesh at 300 K puts the Fermi level +2 meV from VASP's. The sheets are:

| Band | Share of the zone filled | States per eV and cell | Speed (10⁶ m/s) | Width (eV) |
| --- | --- | --- | --- | --- |
| 164 | 0.915 | 2.07 | 0.23 | 0.45 |
| 165 | 0.691 | 5.83 | 0.22 | 0.53 |
| 166 | 0.362 | 9.90 | 0.16 | 0.50 |
| 167 | 0.029 | 1.91 | 0.14 | 0.43 |
| 168 | 0.003 | 0.237 | 0.12 | 0.42 |

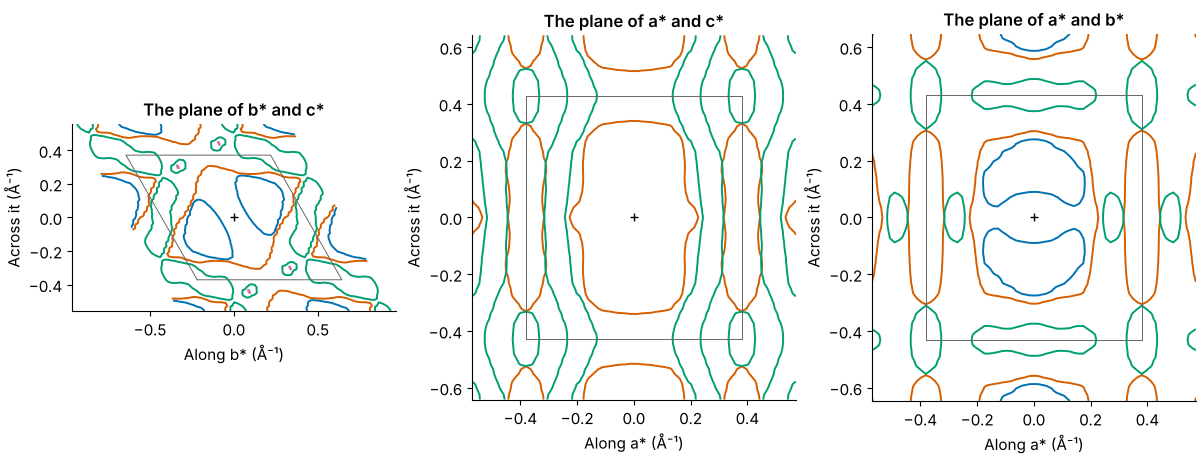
The Fermi surface of Hf8GaMo4 (F1), cut by three planes through Γ, which the cross marks. The grey outline is one cell of the reciprocal lattice, whose a*, b* and c* lie along the Cartesian directions (0.00, 0.00, −1.00), (−0.87, −0.50, 0.00) and (0.00, 1.00, 0.00). Colours tell the bands apart.

### Conduction

With one time τ between collisions, σ/τ = e² ∑ vv (−∂f/∂E) over a unit volume. At 300 K, in 10¹⁹ S/(m s), it is:

```
    6.151     0.000     0.000
    0.000     6.554     0.000
    0.000     0.000     9.415
```

Each principal value gives a plasma energy ħ√(σ/τε₀). With one free path λ instead, σ/λ is the same sum with each term over its speed. In 10¹⁴ S/m² it is:

```
    2.823     0.000     0.000
    0.000     2.978     0.000
    0.000     0.000     4.772
```

5 bands cross the Fermi level, with 0.77 states per eV and atom and a root mean square speed of 0.19×10⁶ m/s. The unscreened plasma energies along the principal axes are 1.7, 1.8 and 2.1 eV. The product of the resistivity and the free path is 28×10⁻¹⁶ Ω m², the inverse of the mean σ/λ, which is for grains side by side.

| T (K) | Fermi level (meV) | States per eV and atom | σ/τ (S/(m s)) | σ/τ on the coarser mesh | S (μV/K) | S on the coarser mesh |
| --- | --- | --- | --- | --- | --- | --- |
| 300 | +2 | 0.768 | 7.37×10¹⁹ | 4.82×10¹⁹ | −6.0 | −12.6 |
| 600 | 0 | 0.724 | 7.05×10¹⁹ | 4.73×10¹⁹ | −14.5 | −27.6 |
| 900 | −1 | 0.712 | 6.82×10¹⁹ | 4.61×10¹⁹ | −17.8 | −32.8 |

### Limits

With the bands that adjoin them, those at the Fermi level span at least 2.2 eV. A large cell folds its bands, so one band's width doesn't show that the electrons are localised. Two bands touch within 0.1 eV of the Fermi level. The Fourier series rounds that crossing, which tends to make the density of states too high and the speeds too low. Spin–orbit coupling, which is strong on Hf, may split bands and reshape the sheets. A mesh twice as coarse, on the same density, changes the mean σ/τ by 35%, and a Fourier series smooths the places where bands cross. Spin–orbit coupling is left out. The time between collisions wasn't calculated, since that needs the coupling to phonons, so no resistivity is predicted. One time for all carriers often gives a metal's Seebeck coefficient the wrong sign.

## Electron–phonon coupling and superconductivity of Hf8GaMo4 in polymorph F1

Structure: F1-1 (Cmcm), 26 atoms; these results are for that ordering alone

Phonons scatter a metal's electrons between states at the Fermi level, and the strength λ of that scattering sets their extra mass and whether they pair. It is λ = N Σ ⟨|∂H/∂q|²⟩/ω², summed over the modes of a supercell, where N is its density of states for one spin, q is a mode's mass-weighted amplitude, and the mean is over pairs of states at the Fermi level.

The modes are sorted by frequency into groups. A group's modes are displaced together, each by A/ω with a random sign, so that the mean square change ΔH of the Hamiltonian is A² times the group's sum, apart from cross terms that average out over patterns of signs. A is set so that no atom moves by more than 0.04 Å. VASP calculates each arrangement forward and reversed. Its Hamiltonian is rebuilt among the states at rest within 2 eV of the Fermi level, from its levels and the overlaps of the smooth orbitals, and ΔH is half the difference of the two.

Gaussians stand for the Fermi surface, and their width is their standard deviation. S is the weighted sum of |ΔH|² over pairs of different states, and P their weight. Pairs that lie too close in wave vector for the supercell to tell apart have the rest of the weight, n² − P, where n is the mesh's own density of states. They take D, the variance of the states' own shifts. So the mean square is [S + (n² − P) D]/n², or S/P where P exceeds n².

The modes are those of the learned potential PET-MAD. The same runs correct their stiffness: r is DFT's restoring work on a group, −Σ F·u over the atoms' forces and displacements, over the potential's, which is A² for each mode. A group's coupling is then λ = N × mean square/(A² r), and its frequency is the potential's times √r.

### The density of states

The electron density of the primitive cell of 26 atoms was converged on a mesh of 3×4×4, in r²SCAN+rVV10:

```
ENCUT = 500
EDIFF = 7.8e-06
NBANDS = 189
ISMEAR = 0
SIGMA = 0.15
METAGGA = R2SCAN
LUSE_VDW = True
BPARAM = 11.95
CPARAM = 0.0093
ISYM = -1
```

```
       N       E                     dE             d eps       ncg     rms          rms(c)
DAV:   1     0.416756655149E+04    0.41676E+04   -0.18759E+05  9360   0.183E+03
DAV:   2    -0.471182351358E+03   -0.46387E+04   -0.45152E+04 13785   0.838E+02
DAV:   3    -0.108485663267E+04   -0.61367E+03   -0.58560E+03 13785   0.293E+02
DAV:   4    -0.114008587656E+04   -0.55229E+02   -0.50899E+02 15285   0.814E+01
DAV:   5    -0.114545761280E+04   -0.53717E+01   -0.50263E+01 15540   0.193E+01
DAV:   6    -0.114615354740E+04   -0.69593E+00   -0.66456E+00 16320   0.519E+00    0.376E+02
DAV:   7    -0.100424733356E+04    0.14191E+03   -0.12697E+01 12945   0.190E+01    0.387E+02
DAV:   8    -0.108079314711E+04   -0.76546E+02   -0.18580E+02 14475   0.477E+01    0.698E+02
DAV:   9    -0.993166060953E+03    0.87627E+02   -0.47179E+02 15195   0.102E+02    0.155E+01
DAV:  10    -0.998366561089E+03   -0.52005E+01   -0.60200E+01 12495   0.235E+01    0.135E+02
DAV:  11    -0.999283100388E+03   -0.91654E+00   -0.50819E+00 14130   0.658E+00    0.864E+01
DAV:  12    -0.998700101707E+03    0.58300E+00   -0.12282E+00 14730   0.323E+00    0.106E+02
DAV:  13    -0.999191438156E+03   -0.49134E+00   -0.64576E-01 13425   0.246E+00    0.653E+01
DAV:  14    -0.998857907684E+03    0.33353E+00   -0.34697E-01 14100   0.190E+00    0.699E+01
DAV:  15    -0.998632458095E+03    0.22545E+00   -0.15644E+00 12915   0.431E+00    0.295E+01
DAV:  16    -0.998615799389E+03    0.16659E-01   -0.17487E-01 15885   0.154E+00    0.262E+01
DAV:  17    -0.998618880327E+03   -0.30809E-02   -0.22623E-02 15420   0.412E-01    0.224E+01
DAV:  18    -0.998620069778E+03   -0.11895E-02   -0.26998E-03 15900   0.137E-01    0.226E+01
DAV:  19    -0.998614861537E+03    0.52082E-02   -0.28269E-02 14520   0.683E-01    0.176E+01
DAV:  20    -0.998613590836E+03    0.12707E-02   -0.61991E-02 13830   0.887E-01    0.753E+00
DAV:  21    -0.998611187548E+03    0.24033E-02   -0.40554E-02 13275   0.669E-01    0.642E+00
DAV:  22    -0.998611505482E+03   -0.31793E-03   -0.47386E-03 13260   0.231E-01    0.636E+00
DAV:  23    -0.998611730109E+03   -0.22463E-03   -0.32979E-03 14445   0.222E-01    0.401E+00
DAV:  24    -0.998611975705E+03   -0.24560E-03   -0.24272E-03 14370   0.166E-01    0.187E+00
DAV:  25    -0.998612028165E+03   -0.52459E-04   -0.57137E-04 14175   0.867E-02    0.120E+00
DAV:  26    -0.998611492849E+03    0.53532E-03   -0.76652E-04 14190   0.950E-02    0.927E-01
DAV:  27    -0.998611278813E+03    0.21404E-03   -0.32703E-04 14625   0.581E-02    0.697E-01
DAV:  28    -0.998611083022E+03    0.19579E-03   -0.23680E-04 13155   0.490E-02    0.638E-01
DAV:  29    -0.998610977034E+03    0.10599E-03   -0.22981E-04 13680   0.500E-02    0.330E-01
DAV:  30    -0.998610941632E+03    0.35402E-04   -0.69760E-05 11805   0.299E-02    0.252E-01
DAV:  31    -0.998610930114E+03    0.11518E-04   -0.40411E-05 10155   0.215E-02    0.232E-01
DAV:  32    -0.998610931604E+03   -0.14905E-05   -0.24271E-05  8355   0.167E-02
   1 F= -.99861093E+03 E0= -.99850465E+03  d E =-.212562E+00
 E-fermi :   9.3875
```

With that density and the kinetic-energy density held, the levels were found again on a mesh of 6×7×7, where the electrons fill them to 9.3955 eV. That mesh gives:

| Gaussians' width (eV) | States per eV, spin and cell at the Fermi level |
| --- | --- |
| 0.05 | 9.9084 |
| 0.1 | 9.2613 |
| 0.15 | 9.1927 |
| 0.2 | 9.3428 |
| 0.3 | 9.7722 |

With Gaussians of 0.1 eV, from −1 to +1 eV about the Fermi level in steps of 0.05 eV, it is:

```
14.229 13.959 13.649 13.229 12.747 12.370 12.277 12.501 12.881 13.175 13.206 12.925 12.402 11.758 11.072 10.365 9.673 9.129 8.897 9.003 9.261 9.398 9.283 9.015 8.799 8.777 8.979 9.329 9.670 9.847 9.844 9.831 10.027 10.496 11.082 11.519 11.646 11.530 11.396 11.429 11.650
```

λ and the Sommerfeld coefficient take the density of states at 0.05 eV, 0.762 per eV and atom, the narrowest width that agrees within a tenth with the 0.768 of the carriers' calculation, which interpolates the bands and smears them as at 300 K. Their difference is taken as its error, which that choice keeps under a tenth.

### The main supercell, of 78 atoms

Its vectors are 11.78, 11.82 and 11.82 Å long. The potential's phonons, in THz, are:

```
1.54 1.54 1.58 1.58 1.65 1.66 1.66 1.78 1.78 1.86 1.86 1.89 1.89 1.93 1.95 1.95
2.03 2.06 2.10 2.10 2.10 2.11 2.11 2.14 2.15 2.15 2.21 2.21 2.23 2.23 2.26 2.27
2.27 2.30 2.47 2.47 2.53 2.58 2.58 2.58 2.59 2.64 2.64 2.66 2.66 2.69 2.70 2.70
2.77 2.77 2.81 2.81 2.82 2.82 2.82 2.91 2.91 2.91 2.92 3.00 3.00 3.01 3.04 3.04
3.06 3.06 3.08 3.10 3.13 3.13 3.20 3.21 3.22 3.23 3.23 3.24 3.24 3.28 3.28 3.29
3.29 3.30 3.30 3.34 3.37 3.40 3.40 3.40 3.43 3.43 3.47 3.47 3.49 3.52 3.52 3.53
3.53 3.55 3.55 3.62 3.62 3.64 3.64 3.67 3.70 3.70 3.72 3.72 3.72 3.75 3.75 3.75
3.76 3.76 3.79 3.79 3.79 3.82 3.83 3.85 3.88 3.88 3.88 3.92 3.92 3.97 3.97 4.00
4.00 4.02 4.03 4.04 4.06 4.06 4.08 4.12 4.14 4.14 4.16 4.16 4.17 4.18 4.21 4.21
4.22 4.25 4.30 4.32 4.32 4.42 4.44 4.44 4.46 4.54 4.54 4.55 4.55 4.56 4.56 4.59
4.74 4.74 4.80 4.85 4.86 4.90 4.90 4.91 4.92 4.92 4.93 4.95 4.98 4.98 4.99 4.99
5.00 5.00 5.06 5.06 5.08 5.08 5.16 5.16 5.21 5.21 5.26 5.31 5.55 5.55 5.60 5.60
5.60 5.64 5.81 5.98 5.98 6.00 6.03 6.16 6.16 6.25 6.29 6.29 6.35 6.36 6.36 6.42
6.49 6.49 6.72 6.72 6.75 6.77 6.92 6.92 6.92 6.92 6.95 6.95 6.95 7.04 7.04 7.08
7.33 7.56 8.00 8.00 8.12 8.17 8.17
```

| Group | Modes | From (THz) | To (THz) | Geometric mean (THz) | Share on Ga | Share on Mo | Share on Hf |
| --- | --- | --- | --- | --- | --- | --- | --- |
| 1 | 34 | 1.54 | 2.30 | 1.96 | 0.01 | 0.07 | 0.91 |
| 2 | 49 | 2.47 | 3.30 | 2.92 | 0.04 | 0.06 | 0.91 |
| 3 | 66 | 3.34 | 4.32 | 3.81 | 0.13 | 0.08 | 0.80 |
| 4 | 45 | 4.42 | 5.64 | 4.95 | 0.12 | 0.62 | 0.26 |
| 5 | 37 | 5.81 | 8.17 | 6.76 | 0.05 | 0.90 | 0.05 |

At rest, on a 3×3×3 mesh of 14 distinct wave vectors, VASP gave the lines below. Each batch of displaced runs had its own run at rest, so n and P can differ in their last digits from those shown.

```
       N       E                     dE             d eps       ncg     rms          rms(c)
DAV:   1    -0.299733264362E+04   -0.29973E+04   -0.63838E+01 21810   0.162E+01    0.319E+02
DAV:   2    -0.299704965233E+04    0.28299E+00   -0.13542E+01 25650   0.102E+01    0.213E+02
DAV:   3    -0.303774711734E+04   -0.40697E+02   -0.15998E+02 25830   0.283E+01    0.408E+01
DAV:   4    -0.299274270759E+04    0.45004E+02   -0.90620E+01 25950   0.235E+01    0.104E+01
DAV:   5    -0.299586411522E+04   -0.31214E+01   -0.38979E+01 25290   0.897E+00    0.178E+01
DAV:   6    -0.299587192152E+04   -0.78063E-02   -0.55011E+00 24375   0.467E+00    0.860E+00
DAV:   7    -0.299591625926E+04   -0.44338E-01   -0.66950E-01 25185   0.174E+00    0.616E+00
DAV:   8    -0.299591029714E+04    0.59621E-02   -0.99053E-02 25920   0.659E-01    0.658E+00
DAV:   9    -0.299591177118E+04   -0.14740E-02   -0.20200E-02 25920   0.225E-01    0.661E+00
DAV:  10    -0.299591394621E+04   -0.21750E-02   -0.97173E-03 23985   0.240E-01    0.686E+00
DAV:  11    -0.299593243495E+04   -0.18489E-01   -0.21428E-01 23910   0.124E+00    0.542E+00
DAV:  12    -0.299590951557E+04    0.22919E-01   -0.17115E-01 26580   0.101E+00    0.796E+00
DAV:  13    -0.299589276779E+04    0.16748E-01   -0.57143E-02 23385   0.438E-01    0.672E+00
DAV:  14    -0.299588845937E+04    0.43084E-02   -0.12052E-02 25650   0.190E-01    0.575E+00
DAV:  15    -0.299587739880E+04    0.11061E-01   -0.13972E-02 24375   0.250E-01    0.400E+00
DAV:  16    -0.299587284709E+04    0.45517E-02   -0.12800E-02 26865   0.242E-01    0.265E+00
DAV:  17    -0.299587324440E+04   -0.39731E-03   -0.38478E-03 26535   0.172E-01    0.210E+00
DAV:  18    -0.299587202347E+04    0.12209E-02   -0.19341E-03 25755   0.123E-01    0.149E+00
DAV:  19    -0.299587107891E+04    0.94456E-03   -0.36230E-03 26295   0.136E-01    0.876E-01
DAV:  20    -0.299587099711E+04    0.81802E-04   -0.11964E-03 25020   0.768E-02    0.667E-01
DAV:  21    -0.299587086869E+04    0.12842E-03   -0.44771E-04 23070   0.541E-02    0.474E-01
DAV:  22    -0.299587085303E+04    0.15665E-04   -0.25969E-04 21630   0.274E-02    0.352E-01
DAV:  23    -0.299587086319E+04   -0.10166E-04   -0.48512E-05 18315   0.177E-02    0.353E-01
DAV:  24    -0.299587084614E+04    0.17049E-04   -0.39295E-05 16515   0.174E-02    0.295E-01
DAV:  25    -0.299587084334E+04    0.28005E-05   -0.31663E-05 15480   0.150E-02
   1 F= -.29958708E+04 E0= -.29955625E+04  d E =-.616713E+00
 E-fermi :   9.3953
```

The root mean square force is 0.022 eV/Å. The levels within 0.45 eV of the Fermi level, measured from it, are:

```
Γ: −0.394 −0.394 −0.393 −0.389 −0.389 −0.374 −0.359 −0.359 −0.314 −0.233 −0.233 −0.229 −0.229 −0.202 −0.202 −0.132 −0.130 0.001 0.001 0.093 0.093 0.168 0.168 0.212 0.212 0.285 0.322 0.356 0.356 0.410
(0, 0, 0.333): −0.425 −0.391 −0.379 −0.350 −0.341 −0.295 −0.250 −0.233 −0.211 −0.210 −0.158 −0.121 −0.035 −0.015 0.007 0.083 0.094 0.114 0.166 0.198 0.241 0.362 0.405 0.415 0.417
(0, 0.333, −0.333): −0.348 −0.348 −0.305 −0.305 −0.248 −0.248 −0.229 −0.152 −0.069 −0.069 0.057 0.057 0.106 0.170 0.170 0.241 0.241 0.283 0.285 0.287 0.341 0.341 0.359 0.389
(0, 0.333, 0): −0.425 −0.391 −0.379 −0.350 −0.341 −0.295 −0.250 −0.233 −0.211 −0.210 −0.158 −0.121 −0.035 −0.015 0.007 0.083 0.094 0.114 0.166 0.198 0.241 0.362 0.405 0.415 0.417
(0, 0.333, 0.333): −0.369 −0.360 −0.330 −0.272 −0.263 −0.237 −0.232 −0.208 −0.186 −0.172 −0.108 −0.056 0.034 0.047 0.053 0.086 0.087 0.220 0.233 0.248 0.252 0.253 0.357 0.379 0.395
(0.333, −0.333, −0.333): −0.413 −0.412 −0.389 −0.379 −0.367 −0.365 −0.316 −0.243 −0.233 −0.214 −0.207 −0.185 −0.060 −0.014 −0.007 0.001 0.064 0.070 0.120 0.140 0.168 0.240 0.251 0.273 0.285 0.381 0.391
(0.333, −0.333, 0): −0.432 −0.408 −0.348 −0.310 −0.305 −0.261 −0.248 −0.108 −0.106 −0.069 −0.037 −0.029 0.041 0.057 0.128 0.167 0.170 0.187 0.241 0.341 0.367 0.383 0.392 0.406 0.414
(0.333, −0.333, 0.333): −0.423 −0.413 −0.365 −0.347 −0.329 −0.314 −0.282 −0.252 −0.215 −0.207 −0.200 −0.112 −0.082 −0.052 0.019 0.060 0.065 0.067 0.120 0.159 0.188 0.192 0.234 0.353 0.411
(0.333, 0, −0.333): −0.432 −0.408 −0.348 −0.310 −0.305 −0.261 −0.248 −0.108 −0.106 −0.069 −0.037 −0.029 0.041 0.057 0.128 0.167 0.170 0.187 0.241 0.341 0.367 0.383 0.392 0.406 0.414
(0.333, 0, 0): −0.396 −0.373 −0.321 −0.308 −0.284 −0.221 −0.218 −0.188 −0.067 −0.047 −0.041 0.017 0.019 0.068 0.124 0.153 0.187 0.216 0.256 0.273 0.297 0.324 0.351 0.381 0.419 0.441
(0.333, 0, 0.333): −0.423 −0.392 −0.375 −0.283 −0.242 −0.203 −0.198 −0.175 −0.139 −0.073 −0.071 −0.066 0.018 0.029 0.085 0.096 0.123 0.157 0.262 0.336 0.338 0.368 0.399 0.439 0.441
(0.333, 0.333, −0.333): −0.423 −0.413 −0.365 −0.347 −0.329 −0.314 −0.282 −0.252 −0.215 −0.207 −0.200 −0.112 −0.082 −0.052 0.019 0.060 0.065 0.067 0.120 0.159 0.188 0.192 0.234 0.353 0.411
(0.333, 0.333, 0): −0.423 −0.392 −0.375 −0.283 −0.242 −0.203 −0.198 −0.175 −0.139 −0.073 −0.071 −0.066 0.018 0.029 0.085 0.096 0.123 0.157 0.262 0.336 0.338 0.368 0.399 0.439 0.441
(0.333, 0.333, 0.333): −0.412 −0.410 −0.395 −0.394 −0.389 −0.359 −0.250 −0.233 −0.229 −0.202 −0.149 −0.102 −0.065 −0.051 −0.010 −0.007 0.001 0.015 0.072 0.093 0.143 0.168 0.208 0.212 0.356 0.371 0.395 0.443
```

With Gaussians of 0.15 eV this mesh has n = 27.5436 states per eV and spin, and its pairs of different states have the weight P = 712.2025 per eV².

As an example of the elements, these are the sizes in meV of pattern 2's ΔH among the levels nearest the Fermi level at (0.333, 0.333, 0.333), which lie at −0.065, −0.051, −0.010, −0.007, 0.001 and 0.015 eV:

```
Group 1
   0.02    9.01    4.02    6.67    1.29    2.83
   9.01    0.01    4.09    0.83    2.50    7.16
   4.02    4.09    0.05    1.87    5.96    4.49
   6.67    0.83    1.87    0.00    1.46    6.71
   1.29    2.50    5.96    1.46    0.06    4.02
   2.83    7.16    4.49    6.71    4.02    0.05
Group 2
   5.65    3.49    2.56    2.85    2.59    1.89
   3.49    0.14    2.91    2.37    3.88    4.14
   2.56    2.91    1.99    2.69    3.43    2.80
   2.85    2.37    2.69    3.47    5.88    3.92
   2.59    3.88    3.43    5.88    4.39    3.45
   1.89    4.14    2.80    3.92    3.45    3.33
Group 3
   6.20    1.21    4.33    2.79    1.79    4.65
   1.21    3.19    7.81    2.58    3.09    2.69
   4.33    7.81    3.31    1.40    1.59    3.60
   2.79    2.58    1.40    4.20    3.74    2.23
   1.79    3.09    1.59    3.74    2.81    3.10
   4.65    2.69    3.60    2.23    3.10    3.28
Group 4
   2.18    3.26    4.67    1.51    2.10    7.55
   3.26    1.45    3.46    1.34    2.54    3.93
   4.67    3.46    3.17    1.95    1.31    2.30
   1.51    1.34    1.95    4.34    1.31    5.07
   2.10    2.54    1.31    1.31    0.10    3.44
   7.55    3.93    2.30    5.07    3.44    0.10
Group 5
   0.80    3.39    1.57    0.52    3.44    4.77
   3.39    3.64    1.07    4.78    2.94    0.63
   1.57    1.07    3.90    6.73    6.16    2.53
   0.52    4.78    6.73    1.01    4.28    6.13
   3.44    2.94    6.16    4.28    2.23    3.42
   4.77    0.63    2.53    6.13    3.42    0.55
```

Pattern 2. VASP's last line for each group, forward and then reversed:

```
   1 F= -.29958303E+04 E0= -.29955219E+04  d E =-.616761E+00
   1 F= -.29958305E+04 E0= -.29955220E+04  d E =-.617158E+00
   1 F= -.29958156E+04 E0= -.29955071E+04  d E =-.616872E+00
   1 F= -.29958156E+04 E0= -.29955070E+04  d E =-.617251E+00
   1 F= -.29957353E+04 E0= -.29954265E+04  d E =-.617698E+00
   1 F= -.29957339E+04 E0= -.29954257E+04  d E =-.616270E+00
   1 F= -.29957715E+04 E0= -.29954640E+04  d E =-.615026E+00
   1 F= -.29957661E+04 E0= -.29954561E+04  d E =-.619918E+00
   1 F= -.29956848E+04 E0= -.29953756E+04  d E =-.618506E+00
   1 F= -.29956929E+04 E0= -.29953847E+04  d E =-.616346E+00
```

| Group | A² (meV) | DFT's work (meV) | S (meV²/eV²) | D (meV²) | Mean square (meV²) | Its λ |
| --- | --- | --- | --- | --- | --- | --- |
| 1 | 2.1576 | 80.52 | 7352.033 | 14.442 | 10.575 | 0.1327 |
| 2 | 2.0496 | 110.08 | 6339.079 | 6.807 | 8.772 | 0.1161 |
| 3 | 3.7885 | 272.80 | 10419.314 | 13.601 | 14.567 | 0.1048 |
| 4 | 4.0992 | 202.88 | 7956.269 | 7.069 | 10.920 | 0.0720 |
| 5 | 9.6144 | 368.02 | 12187.396 | 14.685 | 16.964 | 0.0507 |

Here N = 3 × 9.9084 = 29.7253 per eV, which is kept at every width. Pattern 1 wasn't run to its end, and isn't used. Pattern 3 wasn't run to its end, and isn't used. Averaged over the patterns:

| Group | r | Frequency times √r (THz) | λ at 0.05 eV | λ at 0.1 eV | λ at 0.15 eV | λ at 0.2 eV | λ at 0.3 eV |
| --- | --- | --- | --- | --- | --- | --- | --- |
| 1 | 1.098 | 2.05 | 0.1641 | 0.1415 | 0.1327 | 0.1297 | 0.1289 |
| 2 | 1.096 | 3.06 | 0.1190 | 0.1171 | 0.1161 | 0.1157 | 0.1148 |
| 3 | 1.091 | 3.98 | 0.1040 | 0.1085 | 0.1048 | 0.1010 | 0.0966 |
| 4 | 1.100 | 5.19 | 0.0629 | 0.0681 | 0.0720 | 0.0747 | 0.0772 |
| 5 | 1.035 | 6.88 | 0.0509 | 0.0518 | 0.0507 | 0.0501 | 0.0496 |
| Sum |  |  | 0.5010 | 0.4870 | 0.4763 | 0.4711 | 0.4671 |

### The small supercell, of 26 atoms

Its vectors are 8.26, 8.40 and 8.46 Å long. The potential's phonons, in THz, are:

```
1.65 1.93 2.03 2.06 2.10 2.14 2.15 2.15 2.26 2.30 2.53 2.58 2.59 2.69 2.82 2.91
2.92 3.01 3.08 3.10 3.20 3.21 3.22 3.34 3.37 3.40 3.49 3.53 3.53 3.55 3.55 3.67
3.72 3.75 3.79 3.82 3.83 3.85 3.88 4.02 4.03 4.04 4.08 4.12 4.17 4.18 4.22 4.25
4.30 4.42 4.46 4.59 4.80 4.85 4.86 4.91 4.93 4.95 5.26 5.31 5.60 5.64 5.81 6.00
6.03 6.25 6.35 6.42 6.75 6.77 6.95 7.08 7.33 7.56 8.12
```

| Group | Modes | From (THz) | To (THz) | Geometric mean (THz) | Share on Ga | Share on Mo | Share on Hf |
| --- | --- | --- | --- | --- | --- | --- | --- |
| 1 | 10 | 1.65 | 2.30 | 2.07 | 0.00 | 0.03 | 0.97 |
| 2 | 13 | 2.53 | 3.22 | 2.90 | 0.06 | 0.08 | 0.85 |
| 3 | 26 | 3.34 | 4.30 | 3.81 | 0.11 | 0.08 | 0.81 |
| 4 | 13 | 4.42 | 5.64 | 4.95 | 0.10 | 0.64 | 0.26 |
| 5 | 13 | 5.81 | 8.12 | 6.69 | 0.07 | 0.89 | 0.04 |

At rest, on a 3×4×4 mesh of 24 distinct wave vectors, VASP gave the lines below. Each batch of displaced runs had its own run at rest, so n and P can differ in their last digits from those shown.

```
       N       E                     dE             d eps       ncg     rms          rms(c)
DAV:   1     0.416756653201E+04    0.41676E+04   -0.18759E+05  9360   0.183E+03
DAV:   2    -0.471182371079E+03   -0.46387E+04   -0.45152E+04 13785   0.838E+02
DAV:   3    -0.108485663553E+04   -0.61367E+03   -0.58560E+03 13785   0.293E+02
DAV:   4    -0.114008587815E+04   -0.55229E+02   -0.50899E+02 15285   0.814E+01
DAV:   5    -0.114545761445E+04   -0.53717E+01   -0.50263E+01 15540   0.193E+01
DAV:   6    -0.114615354908E+04   -0.69593E+00   -0.66456E+00 16320   0.519E+00    0.376E+02
DAV:   7    -0.100424733413E+04    0.14191E+03   -0.12697E+01 12945   0.190E+01    0.387E+02
DAV:   8    -0.108079319621E+04   -0.76546E+02   -0.18580E+02 14475   0.477E+01    0.698E+02
DAV:   9    -0.993166038203E+03    0.87627E+02   -0.47179E+02 15195   0.102E+02    0.155E+01
DAV:  10    -0.998366561772E+03   -0.52005E+01   -0.60200E+01 12495   0.235E+01    0.135E+02
DAV:  11    -0.999283101659E+03   -0.91654E+00   -0.50819E+00 14130   0.658E+00    0.864E+01
DAV:  12    -0.998700102075E+03    0.58300E+00   -0.12282E+00 14730   0.323E+00    0.106E+02
DAV:  13    -0.999191440402E+03   -0.49134E+00   -0.64577E-01 13425   0.246E+00    0.653E+01
DAV:  14    -0.998857909481E+03    0.33353E+00   -0.34698E-01 14100   0.190E+00    0.699E+01
DAV:  15    -0.998632458862E+03    0.22545E+00   -0.15644E+00 12915   0.431E+00    0.295E+01
DAV:  16    -0.998615799434E+03    0.16659E-01   -0.17487E-01 15885   0.154E+00    0.262E+01
DAV:  17    -0.998618880342E+03   -0.30809E-02   -0.22624E-02 15420   0.412E-01    0.224E+01
DAV:  18    -0.998620069810E+03   -0.11895E-02   -0.26998E-03 15900   0.137E-01    0.226E+01
DAV:  19    -0.998614861469E+03    0.52083E-02   -0.28270E-02 14520   0.683E-01    0.176E+01
DAV:  20    -0.998613590812E+03    0.12707E-02   -0.61990E-02 13830   0.887E-01    0.753E+00
DAV:  21    -0.998611187614E+03    0.24032E-02   -0.40553E-02 13275   0.669E-01    0.642E+00
DAV:  22    -0.998611505535E+03   -0.31792E-03   -0.47385E-03 13260   0.231E-01    0.636E+00
DAV:  23    -0.998611730197E+03   -0.22466E-03   -0.32979E-03 14445   0.222E-01    0.401E+00
DAV:  24    -0.998611975780E+03   -0.24558E-03   -0.24272E-03 14370   0.166E-01    0.187E+00
DAV:  25    -0.998612028232E+03   -0.52452E-04   -0.57137E-04 14175   0.867E-02    0.120E+00
DAV:  26    -0.998611492910E+03    0.53532E-03   -0.76654E-04 14190   0.950E-02    0.927E-01
DAV:  27    -0.998611278875E+03    0.21404E-03   -0.32703E-04 14625   0.581E-02    0.697E-01
DAV:  28    -0.998611083088E+03    0.19579E-03   -0.23680E-04 13155   0.490E-02    0.638E-01
DAV:  29    -0.998610977105E+03    0.10598E-03   -0.22981E-04 13680   0.500E-02    0.330E-01
DAV:  30    -0.998610941704E+03    0.35401E-04   -0.69763E-05 11805   0.299E-02    0.252E-01
DAV:  31    -0.998610930189E+03    0.11515E-04   -0.40409E-05 10155   0.215E-02    0.232E-01
DAV:  32    -0.998610931679E+03   -0.14906E-05   -0.24270E-05  8355   0.167E-02
   1 F= -.99861093E+03 E0= -.99850465E+03  d E =-.212562E+00
 E-fermi :   9.3875
```

The root mean square force is 0.015 eV/Å. The levels within 0.45 eV of the Fermi level, measured from it, are:

```
(0, 0.125, −0.375): −0.266 −0.253 −0.230 −0.135 0.046 0.132 0.209 0.294 0.405
(0, 0.125, −0.125): −0.383 −0.231 0.001 0.213 0.312 0.331
(0, 0.125, 0.125): −0.307 −0.166 0.038 0.273 0.379 0.419 0.435
(0, 0.125, 0.375): −0.404 −0.256 −0.088 0.040 0.179 0.225 0.358
(0, 0.375, −0.375): −0.379 −0.224 −0.061 −0.056 −0.018 0.064 0.248 0.377 0.441
(0, 0.375, −0.125): −0.420 −0.411 −0.266 −0.229 −0.141 −0.015 0.184 0.274 0.410
(0, 0.375, 0.125): −0.376 −0.258 0.056 0.162 0.182 0.301 0.392
(0, 0.375, 0.375): −0.422 −0.293 −0.079 −0.009 0.120 0.343 0.365 0.382
(0.333, −0.375, −0.375): −0.425 −0.306 −0.290 −0.249 −0.071 0.061 0.154 0.198 0.332
(0.333, −0.375, −0.125): −0.386 −0.337 −0.295 −0.157 −0.041 0.044 0.219 0.290 0.390
(0.333, −0.375, 0.125): −0.423 −0.380 −0.339 −0.281 −0.268 −0.097 0.009 0.060 0.127 0.330 0.436
(0.333, −0.375, 0.375): −0.433 −0.364 −0.318 −0.264 −0.239 −0.120 −0.011 0.105 0.145 0.282 0.382
(0.333, −0.125, −0.375): −0.371 −0.309 −0.119 −0.110 −0.018 0.122 0.181 0.396
(0.333, −0.125, −0.125): −0.421 −0.391 −0.179 −0.097 −0.013 0.016 0.234 0.356
(0.333, −0.125, 0.125): −0.411 −0.228 −0.118 −0.042 −0.018 0.269 0.287 0.429
(0.333, −0.125, 0.375): −0.424 −0.305 −0.246 −0.189 −0.127 −0.004 0.030 0.133 0.266 0.394 0.422
(0.333, 0.125, −0.375): −0.424 −0.305 −0.246 −0.189 −0.127 −0.004 0.030 0.133 0.266 0.394 0.422
(0.333, 0.125, −0.125): −0.411 −0.228 −0.118 −0.042 −0.018 0.269 0.287 0.429
(0.333, 0.125, 0.125): −0.421 −0.391 −0.179 −0.097 −0.013 0.016 0.234 0.356
(0.333, 0.125, 0.375): −0.371 −0.309 −0.119 −0.110 −0.018 0.122 0.181 0.396
(0.333, 0.375, −0.375): −0.433 −0.364 −0.318 −0.264 −0.239 −0.120 −0.011 0.105 0.145 0.282 0.382
(0.333, 0.375, −0.125): −0.423 −0.380 −0.339 −0.281 −0.268 −0.097 0.009 0.060 0.127 0.330 0.436
(0.333, 0.375, 0.125): −0.386 −0.337 −0.295 −0.157 −0.041 0.044 0.219 0.290 0.390
(0.333, 0.375, 0.375): −0.425 −0.306 −0.290 −0.249 −0.071 0.061 0.154 0.198 0.332
```

With Gaussians of 0.15 eV this mesh has n = 9.2915 states per eV and spin, and its pairs of different states have the weight P = 71.9705 per eV².

As an example of the elements, these are the sizes in meV of pattern 1's ΔH among the levels nearest the Fermi level at (0.333, −0.125, 0.375), which lie at −0.246, −0.189, −0.127, −0.004, 0.030 and 0.133 eV:

```
Group 1
   3.11    6.93    3.91    1.82    7.35    1.80
   6.93    3.34    5.81   11.35    0.26    7.82
   3.91    5.81    1.08   15.99    1.74    3.66
   1.82   11.35   15.99    0.88    6.63    5.55
   7.35    0.26    1.74    6.63    7.10    7.52
   1.80    7.82    3.66    5.55    7.52    0.43
Group 2
   9.27    4.54    0.67   10.27    1.60    9.79
   4.54    6.97   10.77    3.33    4.32    4.55
   0.67   10.77   15.10    3.88    3.12    5.35
  10.27    3.33    3.88    8.66    2.61    2.71
   1.60    4.32    3.12    2.61    8.93    7.37
   9.79    4.55    5.35    2.71    7.37    7.59
Group 3
   7.81    1.31    3.98    8.28   10.65    7.67
   1.31    0.98    2.99    2.99    4.58    7.92
   3.98    2.99    4.80    4.48    4.75    4.48
   8.28    2.99    4.48    5.26    7.77    9.25
  10.65    4.58    4.75    7.77   11.57    7.99
   7.67    7.92    4.48    9.25    7.99    3.63
Group 4
   0.11    3.23    5.91    9.30    5.85    6.51
   3.23    3.41    8.22    6.36    8.23    2.88
   5.91    8.22    1.82    5.57    1.91   10.70
   9.30    6.36    5.57    3.94    2.91    7.85
   5.85    8.23    1.91    2.91    0.37    5.01
   6.51    2.88   10.70    7.85    5.01    3.86
Group 5
   0.45    4.11    3.61    7.40   12.01   16.94
   4.11    2.10    8.00    7.32    8.26    3.84
   3.61    8.00    1.66    8.61    7.57    2.55
   7.40    7.32    8.61    0.60    6.10   11.20
  12.01    8.26    7.57    6.10    4.13    6.90
  16.94    3.84    2.55   11.20    6.90    4.28
```

Pattern 1. VASP's last line for each group, forward and then reversed:

```
   1 F= -.99859249E+03 E0= -.99848633E+03  d E =-.212313E+00
   1 F= -.99859164E+03 E0= -.99848512E+03  d E =-.213045E+00
   1 F= -.99857769E+03 E0= -.99847102E+03  d E =-.213332E+00
   1 F= -.99857249E+03 E0= -.99846606E+03  d E =-.212859E+00
   1 F= -.99857630E+03 E0= -.99847051E+03  d E =-.211582E+00
   1 F= -.99857400E+03 E0= -.99846737E+03  d E =-.213257E+00
   1 F= -.99857759E+03 E0= -.99847110E+03  d E =-.212996E+00
   1 F= -.99857846E+03 E0= -.99847212E+03  d E =-.212675E+00
   1 F= -.99856545E+03 E0= -.99845993E+03  d E =-.211036E+00
   1 F= -.99856501E+03 E0= -.99845814E+03  d E =-.213742E+00
```

| Group | A² (meV) | DFT's work (meV) | S (meV²/eV²) | D (meV²) | Mean square (meV²) | Its λ |
| --- | --- | --- | --- | --- | --- | --- |
| 1 | 3.3809 | 37.79 | 2875.882 | 24.599 | 37.404 | 0.1016 |
| 2 | 4.7961 | 71.31 | 2494.924 | 60.844 | 39.021 | 0.0720 |
| 3 | 2.5303 | 70.68 | 2833.278 | 42.365 | 39.866 | 0.1434 |
| 4 | 4.4725 | 65.50 | 1946.908 | 15.612 | 25.149 | 0.0495 |
| 5 | 7.0425 | 91.34 | 3318.881 | 22.674 | 42.215 | 0.0590 |

Pattern 2. VASP's last line for each group, forward and then reversed:

```
   1 F= -.99860003E+03 E0= -.99849380E+03  d E =-.212443E+00
   1 F= -.99859983E+03 E0= -.99849350E+03  d E =-.212654E+00
   1 F= -.99857115E+03 E0= -.99846538E+03  d E =-.211544E+00
   1 F= -.99856989E+03 E0= -.99846302E+03  d E =-.213752E+00
   1 F= -.99855842E+03 E0= -.99845202E+03  d E =-.212814E+00
   1 F= -.99855716E+03 E0= -.99845093E+03  d E =-.212462E+00
   1 F= -.99857072E+03 E0= -.99846442E+03  d E =-.212602E+00
   1 F= -.99856931E+03 E0= -.99846281E+03  d E =-.212991E+00
   1 F= -.99853065E+03 E0= -.99842407E+03  d E =-.213158E+00
   1 F= -.99853740E+03 E0= -.99843152E+03  d E =-.211754E+00
```

| Group | A² (meV) | DFT's work (meV) | S (meV²/eV²) | D (meV²) | Mean square (meV²) | Its λ |
| --- | --- | --- | --- | --- | --- | --- |
| 1 | 2.1634 | 21.96 | 2231.114 | 23.253 | 29.712 | 0.1261 |
| 2 | 5.7855 | 80.32 | 4355.439 | 66.210 | 61.464 | 0.0941 |
| 3 | 3.6666 | 105.06 | 3104.043 | 59.243 | 45.810 | 0.1137 |
| 4 | 5.5768 | 81.76 | 2665.733 | 25.681 | 35.150 | 0.0555 |
| 5 | 11.6424 | 153.43 | 4455.025 | 76.697 | 64.362 | 0.0544 |

Pattern 3. VASP's last line for each group, forward and then reversed:

```
   1 F= -.99858942E+03 E0= -.99848298E+03  d E =-.212875E+00
   1 F= -.99858916E+03 E0= -.99848287E+03  d E =-.212587E+00
   1 F= -.99857033E+03 E0= -.99846427E+03  d E =-.212119E+00
   1 F= -.99857646E+03 E0= -.99846957E+03  d E =-.213767E+00
   1 F= -.99858293E+03 E0= -.99847668E+03  d E =-.212510E+00
   1 F= -.99857976E+03 E0= -.99847343E+03  d E =-.212667E+00
   1 F= -.99854372E+03 E0= -.99843706E+03  d E =-.213321E+00
   1 F= -.99854484E+03 E0= -.99843841E+03  d E =-.212854E+00
   1 F= -.99853597E+03 E0= -.99842912E+03  d E =-.213710E+00
   1 F= -.99853640E+03 E0= -.99843122E+03  d E =-.210354E+00
```

| Group | A² (meV) | DFT's work (meV) | S (meV²/eV²) | D (meV²) | Mean square (meV²) | Its λ |
| --- | --- | --- | --- | --- | --- | --- |
| 1 | 3.9123 | 43.19 | 4169.343 | 39.363 | 54.842 | 0.1287 |
| 2 | 5.0298 | 74.93 | 3379.656 | 95.206 | 54.985 | 0.0968 |
| 3 | 2.0590 | 58.36 | 1563.922 | 16.758 | 20.903 | 0.0924 |
| 4 | 9.0920 | 132.46 | 4102.655 | 27.612 | 52.115 | 0.0505 |
| 5 | 11.4007 | 149.52 | 5868.835 | 55.891 | 77.277 | 0.0667 |

Here N = 1 × 9.9084 = 9.9084 per eV, which is kept at every width. Averaged over the patterns:

| Group | r | Frequency times √r (THz) | λ at 0.05 eV | λ at 0.1 eV | λ at 0.15 eV | λ at 0.2 eV | λ at 0.3 eV |
| --- | --- | --- | --- | --- | --- | --- | --- |
| 1 | 1.079 | 2.15 | 0.1265 | 0.1233 | 0.1188 | 0.1180 | 0.1198 |
| 2 | 1.119 | 3.07 | 0.1004 | 0.0906 | 0.0876 | 0.0863 | 0.0851 |
| 3 | 1.089 | 3.98 | 0.1419 | 0.1241 | 0.1165 | 0.1124 | 0.1091 |
| 4 | 1.125 | 5.25 | 0.0335 | 0.0469 | 0.0518 | 0.0555 | 0.0603 |
| 5 | 1.007 | 6.72 | 0.0603 | 0.0625 | 0.0600 | 0.0577 | 0.0558 |
| Sum |  |  | 0.4625 | 0.4473 | 0.4348 | 0.4299 | 0.4301 |

### The coupling and the temperature

| Gaussians' width (eV) | States per eV and atom at the Fermi level | λ in 78 atoms, at a fixed density of states | λ in 26 atoms, at a fixed density of states |
| --- | --- | --- | --- |
| 0.05 | 0.7622 | 0.501 | 0.462 |
| 0.1 | 0.7124 | 0.487 | 0.447 |
| 0.15 | 0.7071 | 0.476 | 0.435 |
| 0.2 | 0.7187 | 0.471 | 0.430 |
| 0.3 | 0.7517 | 0.467 | 0.430 |

The main supercell's one pattern gives λ = 0.476 at 0.15 eV. Each group's standard deviation over the patterns, as a share of its mean and pooled over the supercells, is 0.13, 0.15, 0.22, 0.06 and 0.10. Times its part of λ and over √1, these give 0.0167, 0.0180, 0.0230, 0.0045 and 0.0052, which in quadrature are the sampling error. The other errors are the difference from the smaller supercell, the average's largest change over the widths at which its mesh keeps half its density of states, and the density of states' error, given above:

| Sampling | Difference from the smaller cell, its sampling included | Gaussians' width in the average | In the density of states | In quadrature |
| --- | --- | --- | --- | --- |
| 0.034 | 0.041 | 0.025 | 0.004 | 0.059 |

At 47.99 K for each THz the groups' frequencies are 99, 147, 191, 249 and 330 K. Weighted by their parts of λ, their logarithmic mean is ω_log = 164 K and their root mean square is ω₂ = 192 K.

Allen and Dynes's formula is Tc = f₁ f₂ (ω_log/1.2) exp[−1.04 (1 + λ)/(λ − μ* (1 + 0.62 λ))], with f₁ = [1 + (λ/(2.46 (1 + 3.8 μ*)))^(3/2)]^(1/3) and f₂ = 1 + (ω₂/ω_log − 1) λ²/(λ² + (1.82 (1 + 6.3 μ*) ω₂/ω_log)²). It is zero where the denominator isn't positive. For μ* = 0.1 the denominator is 0.347, f₁ = 1.017 and f₂ = 1.003. In K, at λ and at the two ends of its bar:

| Coulomb repulsion μ*, a setting | At λ = 0.48 | At λ = 0.42 | At λ = 0.54 |
| --- | --- | --- | --- |
| 0 | 5.6 | 4.1 | 7.2 |
| 0.1 | 1.7 | 0.88 | 2.7 |
| 0.13 | 0.95 | 0.41 | 1.7 |
| 0.16 | 0.46 | 0.15 | 0.99 |

The electrons' heat capacity is γT, with γ = (π²k²/3) × 0.7622 per eV and atom × (1 + λ) = 2.652 mJ/K² for a mole of atoms.

The density's relative error, 0.007, moves both factors, and λ's other errors come to 0.059, so γ's bar is 1.797 × √(0.059² + [0.007 × (1 + 2λ)]²) = 0.110 mJ/K². The smaller supercell has ω_log = 170 K.

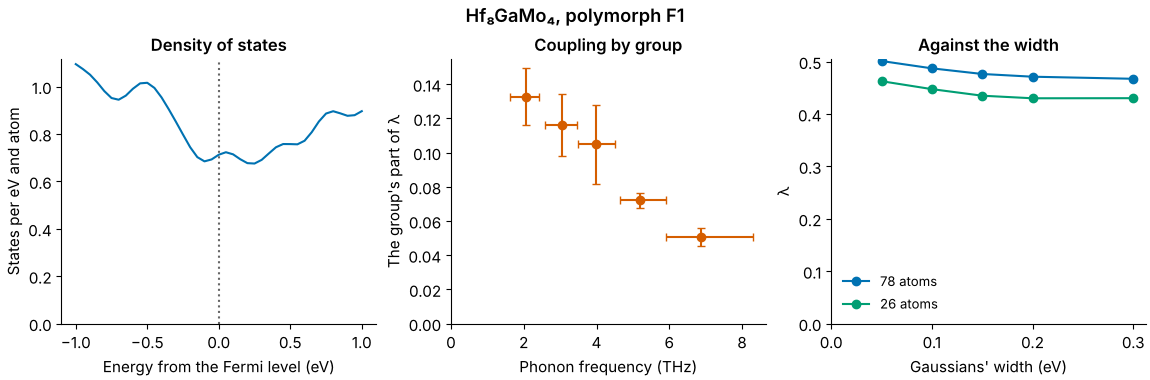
The density of states of both spins, with Gaussians of 0.1 eV (left). Each group of phonons' part of the coupling λ in the main supercell, with its range of frequencies and its sampling error (middle). The whole of λ against the width of the Gaussians that stand for the Fermi surface, at a fixed density of states (right).

### Limits

The main supercell holds 3 of the phonons' wave vectors, and the smaller one Γ alone. In the smaller one, pairs of different states have 83% of the weight, against 94% in the main one, and the states' own shifts stand in for the rest.

The Coulomb repulsion μ* wasn't calculated, so the temperature is given for several settings, and always with the same mean phonon.

Every mode takes its group's mean correction to the stiffness, though the coupling itself softens the modes that couple most. Using the mean therefore tends to underestimate λ, which no bar covers.

The theory is isotropic and harmonic. Spin polarisation, spin fluctuations and spin–orbit coupling are left out, and no bar covers those or the functional's error.

### Wall time and hardware

Phonons by finite displacements in PET-MAD, supercells of 78 and 26 atoms: 70 s of wall time on 16 virtual x86-64 CPUs (AMD EPYC), loading included

## Molecular dynamics of Hf8GaMo4, polymorph F1

Classical molecular dynamics in a learned interatomic potential, by velocity Verlet with stochastic rescaling of the velocities and of the cell, which sample the constant-temperature, constant-pressure ensemble. It asks whether the structure survives heat, where it melts, and how its atoms move. The nuclei are classical, which overstates the heat capacity and the expansion of light or stiffly bound atoms near room temperature, and understates their motion. The potential has no explicit electrons. The runs last tens of picoseconds in small boxes, so surviving them shows that nothing happens quickly, and says nothing of slow decomposition.

Polymorph F1 has several orderings. Only F1-1 was run, and it stands for orderings that have 100% of the weight at 300 K. No run is long enough for the orderings to come to equilibrium, so each keeps the one that it began with unless atoms are seen to move.

### The box

Relaxed again in the learned potential, the cell has 26 atoms, with a = 8.273, b = 8.425 and c = 8.512 Å, α = 60.3°, β = 90.0° and γ = 90.0°. Its volume is 19.828 Å³ per atom, 1.2% more than in r²SCAN+rVV10. This is the smallest cell with its shortest edges, and all directions below refer to it.

| Atom | Element | x | y | z |
| --- | --- | --- | --- | --- |
| 1 | Ga | 0.2500 | 0.9597 | 0.0806 |
| 2 | Ga | 0.7500 | 0.0403 | 0.9194 |
| 3 | Mo | 0.2500 | 0.6197 | 0.1077 |
| 4 | Mo | 0.7500 | 0.3803 | 0.8923 |
| 5 | Mo | 0.2500 | 0.2726 | 0.1077 |
| 6 | Mo | 0.7500 | 0.7274 | 0.8923 |
| 7 | Mo | 0.2500 | 0.6121 | 0.7758 |
| 8 | Mo | 0.7500 | 0.3879 | 0.2242 |
| 9 | Mo | 0.0000 | 0.5000 | 0.0000 |
| 10 | Mo | 0.5000 | 0.5000 | 0.0000 |
| 11 | Hf | 0.7500 | 0.3996 | 0.5524 |
| 12 | Hf | 0.2500 | 0.6004 | 0.4476 |
| 13 | Hf | 0.7500 | 0.0480 | 0.5524 |
| 14 | Hf | 0.2500 | 0.9520 | 0.4476 |
| 15 | Hf | 0.5615 | 0.7112 | 0.2027 |
| 16 | Hf | 0.4385 | 0.2888 | 0.7973 |
| 17 | Hf | 0.5615 | 0.0861 | 0.2027 |
| 18 | Hf | 0.0615 | 0.2888 | 0.7973 |
| 19 | Hf | 0.4385 | 0.9139 | 0.7973 |
| 20 | Hf | 0.9385 | 0.7112 | 0.2027 |
| 21 | Hf | 0.0644 | 0.2981 | 0.4037 |
| 22 | Hf | 0.0615 | 0.9139 | 0.7973 |
| 23 | Hf | 0.9356 | 0.7019 | 0.5963 |
| 24 | Hf | 0.9385 | 0.0861 | 0.2027 |
| 25 | Hf | 0.5644 | 0.7019 | 0.5963 |
| 26 | Hf | 0.4356 | 0.2981 | 0.4037 |

It was repeated 2×2×2 times, which gives 208 atoms and a box 14.6 Å wide at its narrowest. The time step was 3 fs, set by the lightest atom.

### Heating until it flows

Three independent runs began at 100 K and were heated at 20 K/ps at zero pressure, with the cell free to change size and shape. The first run's table has every element. Each row is a mean over 2 ps. An element's order is the projection of its 20 strongest Bragg amplitudes on those of the crystal at rest, Re Σ F(hkl) F₀(hkl)* / Σ |F₀(hkl)|². Vibration lowers it gently, and melting takes it to 0. Its move is the mean squared shift, in Å², of its atoms' mean positions since two rows before. The order counts as lost from where its mean over the atoms stays under 0.25, which sliding layers or turning groups can bring about too. The box flows from where every element's move stays over 1.5 Å².

| T (K) | Enthalpy (meV/atom) | V (Å³/atom) | Ga order | Mo order | Hf order | Mean order | Ga move | Mo move | Hf move |
| --- | --- | --- | --- | --- | --- | --- | --- | --- | --- |
| 120 | 0.0 | 19.863 | 1.00 | 1.00 | 0.99 | 0.99 | 0.00 | 0.00 | 0.00 |
| 160 | 9.7 | 19.868 | 1.00 | 0.99 | 0.99 | 0.99 | 0.00 | 0.00 | 0.00 |
| 199 | 20.2 | 19.917 | 0.99 | 0.99 | 0.99 | 0.99 | 0.00 | 0.00 | 0.00 |
| 239 | 31.9 | 19.920 | 0.99 | 0.99 | 0.99 | 0.99 | 0.00 | 0.00 | 0.00 |
| 279 | 40.7 | 19.930 | 0.99 | 0.99 | 0.99 | 0.99 | 0.00 | 0.00 | 0.00 |
| 319 | 50.0 | 19.961 | 0.99 | 0.99 | 0.98 | 0.99 | 0.00 | 0.00 | 0.00 |
| 358 | 63.5 | 19.980 | 0.99 | 0.99 | 0.98 | 0.98 | 0.00 | 0.00 | 0.00 |
| 398 | 72.4 | 19.973 | 0.99 | 0.99 | 0.98 | 0.98 | 0.00 | 0.00 | 0.00 |
| 438 | 83.1 | 19.977 | 0.99 | 0.98 | 0.98 | 0.98 | 0.00 | 0.00 | 0.00 |
| 478 | 95.4 | 20.004 | 0.98 | 0.98 | 0.97 | 0.98 | 0.00 | 0.00 | 0.00 |
| 518 | 101.1 | 19.996 | 0.98 | 0.98 | 0.97 | 0.98 | 0.00 | 0.00 | 0.00 |
| 557 | 108.8 | 20.012 | 0.98 | 0.98 | 0.97 | 0.97 | 0.00 | 0.00 | 0.00 |
| 597 | 125.8 | 20.071 | 0.98 | 0.97 | 0.97 | 0.97 | 0.00 | 0.00 | 0.00 |
| 637 | 141.5 | 20.072 | 0.98 | 0.97 | 0.96 | 0.97 | 0.00 | 0.00 | 0.00 |
| 677 | 151.3 | 20.108 | 0.98 | 0.97 | 0.96 | 0.97 | 0.00 | 0.00 | 0.00 |
| 716 | 145.4 | 20.156 | 0.98 | 0.97 | 0.96 | 0.97 | 0.00 | 0.00 | 0.00 |
| 756 | 163.2 | 20.095 | 0.97 | 0.97 | 0.96 | 0.96 | 0.00 | 0.00 | 0.00 |
| 796 | 177.9 | 20.144 | 0.97 | 0.97 | 0.96 | 0.96 | 0.00 | 0.00 | 0.00 |
| 836 | 183.9 | 20.172 | 0.97 | 0.97 | 0.96 | 0.96 | 0.00 | 0.00 | 0.00 |
| 876 | 203.6 | 20.144 | 0.97 | 0.96 | 0.95 | 0.96 | 0.00 | 0.00 | 0.00 |
| 915 | 223.1 | 20.200 | 0.97 | 0.96 | 0.95 | 0.95 | 0.00 | 0.00 | 0.00 |
| 955 | 210.3 | 20.147 | 0.97 | 0.96 | 0.95 | 0.95 | 0.00 | 0.00 | 0.00 |
| 995 | 227.0 | 20.235 | 0.96 | 0.96 | 0.94 | 0.95 | 0.00 | 0.00 | 0.00 |
| 1035 | 246.9 | 20.218 | 0.96 | 0.96 | 0.94 | 0.95 | 0.00 | 0.00 | 0.00 |
| 1074 | 255.6 | 20.318 | 0.96 | 0.96 | 0.94 | 0.95 | 0.00 | 0.00 | 0.00 |
| 1114 | 268.5 | 20.336 | 0.96 | 0.95 | 0.94 | 0.94 | 0.00 | 0.00 | 0.00 |
| 1154 | 276.5 | 20.272 | 0.96 | 0.95 | 0.93 | 0.94 | 0.00 | 0.00 | 0.00 |
| 1194 | 294.7 | 20.351 | 0.96 | 0.95 | 0.93 | 0.94 | 0.00 | 0.00 | 0.00 |
| 1234 | 283.5 | 20.280 | 0.96 | 0.95 | 0.93 | 0.94 | 0.00 | 0.00 | 0.00 |
| 1273 | 298.8 | 20.236 | 0.95 | 0.95 | 0.93 | 0.94 | 0.00 | 0.00 | 0.00 |
| 1313 | 317.5 | 20.358 | 0.96 | 0.94 | 0.93 | 0.93 | 0.00 | 0.00 | 0.00 |
| 1353 | 327.1 | 20.351 | 0.96 | 0.94 | 0.93 | 0.93 | 0.00 | 0.00 | 0.00 |
| 1393 | 352.9 | 20.389 | 0.95 | 0.93 | 0.92 | 0.92 | 0.00 | 0.00 | 0.00 |
| 1433 | 356.5 | 20.464 | 0.94 | 0.93 | 0.91 | 0.92 | 0.00 | 0.00 | 0.00 |
| 1472 | 361.1 | 20.469 | 0.95 | 0.93 | 0.91 | 0.92 | 0.00 | 0.00 | 0.00 |
| 1512 | 380.4 | 20.482 | 0.94 | 0.94 | 0.91 | 0.92 | 0.00 | 0.00 | 0.00 |
| 1552 | 388.0 | 20.491 | 0.94 | 0.93 | 0.90 | 0.91 | 0.00 | 0.00 | 0.00 |
| 1592 | 402.7 | 20.458 | 0.94 | 0.93 | 0.90 | 0.92 | 0.00 | 0.00 | 0.00 |
| 1631 | 417.0 | 20.579 | 0.93 | 0.92 | 0.90 | 0.91 | 0.00 | 0.00 | 0.00 |
| 1671 | 414.8 | 20.475 | 0.94 | 0.92 | 0.90 | 0.91 | 0.00 | 0.00 | 0.00 |
| 1711 | 439.5 | 20.589 | 0.94 | 0.91 | 0.90 | 0.91 | 0.00 | 0.00 | 0.00 |
| 1751 | 443.6 | 20.689 | 0.94 | 0.92 | 0.90 | 0.91 | 0.00 | 0.00 | 0.00 |
| 1791 | 457.3 | 20.649 | 0.94 | 0.92 | 0.89 | 0.90 | 0.00 | 0.00 | 0.00 |
| 1830 | 446.6 | 20.611 | 0.94 | 0.92 | 0.89 | 0.90 | 0.00 | 0.00 | 0.00 |
| 1870 | 470.6 | 20.556 | 0.93 | 0.91 | 0.88 | 0.89 | 0.00 | 0.00 | 0.00 |
| 1910 | 502.9 | 20.648 | 0.93 | 0.90 | 0.87 | 0.88 | 0.00 | 0.00 | 0.00 |
| 1950 | 501.9 | 20.563 | 0.93 | 0.90 | 0.87 | 0.88 | 0.00 | 0.00 | 0.01 |
| 1989 | 517.7 | 20.727 | 0.93 | 0.90 | 0.87 | 0.88 | 0.00 | 0.00 | 0.01 |
| 2029 | 550.3 | 20.637 | 0.92 | 0.86 | 0.85 | 0.86 | 0.01 | 0.00 | 0.01 |
| 2069 | 544.9 | 20.766 | 0.92 | 0.89 | 0.86 | 0.87 | 0.01 | 0.00 | 0.01 |
| 2109 | 559.8 | 20.777 | 0.92 | 0.89 | 0.87 | 0.88 | 0.01 | 0.00 | 0.01 |
| 2149 | 566.5 | 20.860 | 0.92 | 0.89 | 0.86 | 0.87 | 0.01 | 0.01 | 0.01 |
| 2188 | 578.6 | 20.817 | 0.91 | 0.89 | 0.86 | 0.87 | 0.00 | 0.00 | 0.01 |
| 2228 | 578.6 | 20.808 | 0.92 | 0.89 | 0.85 | 0.87 | 0.01 | 0.01 | 0.01 |
| 2268 | 596.4 | 20.910 | 0.91 | 0.88 | 0.86 | 0.87 | 0.00 | 0.00 | 0.01 |
| 2308 | 612.6 | 20.864 | 0.91 | 0.88 | 0.85 | 0.86 | 0.01 | 0.00 | 0.01 |
| 2347 | 644.8 | 20.911 | 0.90 | 0.87 | 0.84 | 0.85 | 0.01 | 0.00 | 0.01 |
| 2387 | 640.3 | 20.904 | 0.90 | 0.88 | 0.84 | 0.86 | 0.01 | 0.00 | 0.01 |
| 2427 | 671.0 | 21.126 | 0.88 | 0.86 | 0.83 | 0.84 | 0.01 | 0.00 | 0.01 |
| 2467 | 667.6 | 20.951 | 0.91 | 0.85 | 0.82 | 0.84 | 0.01 | 0.00 | 0.01 |
| 2507 | 692.1 | 21.007 | 0.89 | 0.84 | 0.82 | 0.83 | 0.01 | 0.01 | 0.02 |
| 2546 | 650.1 | 20.962 | 0.90 | 0.86 | 0.83 | 0.85 | 0.01 | 0.00 | 0.01 |
| 2586 | 714.9 | 21.058 | 0.87 | 0.85 | 0.80 | 0.82 | 0.01 | 0.02 | 0.02 |
| 2626 | 713.5 | 21.134 | 0.89 | 0.84 | 0.79 | 0.82 | 0.01 | 0.01 | 0.01 |
| 2666 | 716.5 | 21.109 | 0.91 | 0.84 | 0.80 | 0.82 | 0.01 | 0.01 | 0.02 |
| 2705 | 749.0 | 21.172 | 0.88 | 0.83 | 0.79 | 0.81 | 0.02 | 0.01 | 0.02 |
| 2745 | 736.8 | 21.061 | 0.90 | 0.84 | 0.78 | 0.81 | 0.02 | 0.00 | 0.01 |
| 2785 | 776.6 | 21.121 | 0.87 | 0.82 | 0.76 | 0.79 | 0.02 | 0.01 | 0.02 |
| 2825 | 779.2 | 21.179 | 0.88 | 0.83 | 0.80 | 0.81 | 0.02 | 0.01 | 0.02 |
| 2865 | 822.6 | 21.188 | 0.86 | 0.79 | 0.76 | 0.78 | 0.02 | 0.01 | 0.02 |
| 2904 | 888.7 | 21.418 | 0.85 | 0.77 | 0.73 | 0.75 | 0.02 | 0.04 | 0.03 |
| 2944 | 894.3 | 21.280 | 0.83 | 0.69 | 0.68 | 0.69 | 0.07 | 0.54 | 0.09 |
| 2984 | 908.8 | 21.470 | 0.84 | 0.75 | 0.72 | 0.74 | 0.03 | 0.30 | 0.05 |
| 3024 | 902.1 | 21.460 | 0.81 | 0.74 | 0.72 | 0.73 | 0.09 | 0.36 | 0.16 |
| 3064 | 901.8 | 21.542 | 0.85 | 0.75 | 0.72 | 0.74 | 0.04 | 0.13 | 0.08 |
| 3103 | 887.2 | 21.432 | 0.84 | 0.76 | 0.72 | 0.74 | 0.02 | 0.01 | 0.04 |
| 3143 | 946.1 | 21.672 | 0.83 | 0.73 | 0.72 | 0.73 | 0.04 | 0.03 | 0.04 |
| 3183 | 949.0 | 21.557 | 0.84 | 0.73 | 0.70 | 0.72 | 0.02 | 0.03 | 0.04 |
| 3223 | 1017.1 | 21.700 | 0.77 | 0.59 | 0.57 | 0.59 | 0.12 | 0.31 | 0.21 |
| 3262 | 1110.3 | 21.935 | 0.43 | 0.29 | 0.25 | 0.27 | 2.21 | 2.63 | 2.25 |
| 3302 | 1231.6 | 22.104 | 0.04 | 0.05 | 0.00 | 0.02 | 11.80 | 8.58 | 7.96 |
| 3342 | 1227.0 | 22.127 | 0.03 | 0.05 | -0.01 | 0.01 | 11.37 | 13.47 | 11.72 |
| 3382 | 1242.0 | 22.290 | 0.01 | -0.02 | 0.02 | 0.01 | 14.77 | 15.35 | 11.18 |
| 3422 | 1227.7 | 22.192 | 0.01 | 0.00 | 0.01 | 0.01 | 17.32 | 17.08 | 11.17 |
| 3461 | 1264.4 | 22.472 | 0.02 | 0.01 | -0.01 | 0.00 | 15.49 | 14.11 | 12.29 |

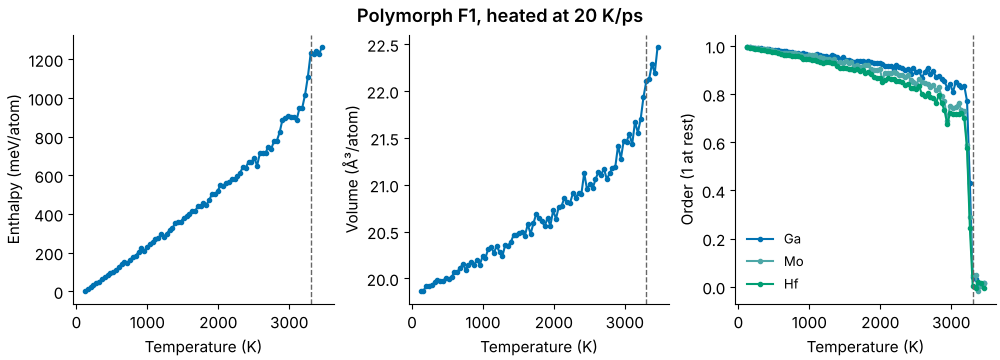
The enthalpy (from the first point), volume and each element's order as polymorph F1 is heated at 20 K/ps in the learned potential. The dashed line, at 3302 K, is where the order's mean over the atoms falls under 0.25 for good.

Heated at 20 K/ps, the crystal lost its order at about 3302 K, and all its atoms flowed from about 3262 K. A perfect crystal with no surface superheats at this rate, so it would melt below where it flowed.

Another run, with the order's mean over the atoms, and the least move among the elements:

| T (K) | Enthalpy (meV/atom) | V (Å³/atom) | Mean order | Move |
| --- | --- | --- | --- | --- |
| 120 | 0.0 | 19.871 | 0.99 | 0.00 |
| 160 | 9.2 | 19.878 | 0.99 | 0.00 |
| 199 | 20.5 | 19.919 | 0.99 | 0.00 |
| 239 | 29.1 | 19.923 | 0.99 | 0.00 |
| 279 | 40.9 | 19.923 | 0.99 | 0.00 |
| 319 | 51.8 | 19.953 | 0.98 | 0.00 |
| 358 | 60.2 | 19.967 | 0.98 | 0.00 |
| 398 | 74.0 | 19.967 | 0.98 | 0.00 |
| 438 | 87.7 | 19.992 | 0.98 | 0.00 |
| 478 | 100.1 | 20.031 | 0.97 | 0.00 |
| 518 | 104.2 | 20.012 | 0.97 | 0.00 |
| 557 | 117.0 | 20.072 | 0.97 | 0.00 |
| 597 | 126.0 | 20.049 | 0.97 | 0.00 |
| 637 | 131.1 | 20.085 | 0.97 | 0.00 |
| 677 | 145.6 | 20.143 | 0.97 | 0.00 |
| 716 | 154.1 | 20.112 | 0.97 | 0.00 |
| 756 | 169.7 | 20.160 | 0.96 | 0.00 |
| 796 | 178.3 | 20.205 | 0.96 | 0.00 |
| 836 | 184.7 | 20.206 | 0.96 | 0.00 |
| 876 | 203.3 | 20.159 | 0.96 | 0.00 |
| 915 | 207.7 | 20.185 | 0.96 | 0.00 |
| 955 | 231.1 | 20.308 | 0.95 | 0.00 |
| 995 | 240.7 | 20.228 | 0.95 | 0.00 |
| 1035 | 249.3 | 20.220 | 0.94 | 0.00 |
| 1074 | 257.0 | 20.245 | 0.94 | 0.00 |
| 1114 | 271.5 | 20.278 | 0.94 | 0.00 |
| 1154 | 286.7 | 20.250 | 0.94 | 0.00 |
| 1194 | 289.9 | 20.338 | 0.94 | 0.00 |
| 1234 | 297.9 | 20.327 | 0.94 | 0.00 |
| 1273 | 321.2 | 20.433 | 0.93 | 0.00 |
| 1313 | 328.8 | 20.407 | 0.93 | 0.00 |
| 1353 | 332.3 | 20.322 | 0.93 | 0.00 |
| 1393 | 343.8 | 20.389 | 0.93 | 0.00 |
| 1433 | 345.8 | 20.433 | 0.93 | 0.00 |
| 1472 | 358.5 | 20.462 | 0.92 | 0.00 |
| 1512 | 386.3 | 20.504 | 0.92 | 0.00 |
| 1552 | 387.1 | 20.471 | 0.92 | 0.00 |
| 1592 | 388.7 | 20.437 | 0.92 | 0.00 |
| 1631 | 425.4 | 20.601 | 0.91 | 0.00 |
| 1671 | 425.3 | 20.550 | 0.90 | 0.00 |
| 1711 | 439.9 | 20.584 | 0.91 | 0.00 |
| 1751 | 452.5 | 20.505 | 0.90 | 0.00 |
| 1791 | 453.6 | 20.533 | 0.90 | 0.00 |
| 1830 | 490.1 | 20.730 | 0.89 | 0.00 |
| 1870 | 489.5 | 20.628 | 0.89 | 0.00 |
| 1910 | 502.1 | 20.731 | 0.89 | 0.00 |
| 1950 | 496.2 | 20.669 | 0.89 | 0.00 |
| 1989 | 520.1 | 20.775 | 0.88 | 0.00 |
| 2029 | 528.4 | 20.685 | 0.88 | 0.00 |
| 2069 | 553.6 | 20.708 | 0.87 | 0.00 |
| 2109 | 547.5 | 20.841 | 0.88 | 0.00 |
| 2149 | 573.7 | 20.917 | 0.86 | 0.00 |
| 2188 | 574.4 | 20.889 | 0.87 | 0.00 |
| 2228 | 579.6 | 20.767 | 0.86 | 0.00 |
| 2268 | 582.1 | 20.776 | 0.86 | 0.00 |
| 2308 | 617.9 | 20.785 | 0.85 | 0.00 |
| 2347 | 618.3 | 20.818 | 0.85 | 0.00 |
| 2387 | 627.8 | 20.989 | 0.86 | 0.00 |
| 2427 | 618.6 | 20.845 | 0.84 | 0.01 |
| 2467 | 658.0 | 20.927 | 0.84 | 0.00 |
| 2507 | 723.5 | 21.143 | 0.81 | 0.01 |
| 2546 | 727.1 | 21.150 | 0.81 | 0.01 |
| 2586 | 738.7 | 21.022 | 0.81 | 0.01 |
| 2626 | 749.8 | 21.180 | 0.81 | 0.01 |
| 2666 | 756.8 | 21.170 | 0.81 | 0.01 |
| 2705 | 730.8 | 21.112 | 0.83 | 0.01 |
| 2745 | 751.1 | 21.074 | 0.82 | 0.01 |
| 2785 | 773.9 | 21.178 | 0.82 | 0.01 |
| 2825 | 825.9 | 21.266 | 0.78 | 0.01 |
| 2865 | 815.8 | 21.334 | 0.79 | 0.01 |
| 2904 | 836.5 | 21.283 | 0.79 | 0.01 |
| 2944 | 796.4 | 21.081 | 0.81 | 0.01 |
| 2984 | 851.7 | 21.309 | 0.78 | 0.01 |
| 3024 | 911.0 | 21.495 | 0.71 | 0.03 |
| 3064 | 936.7 | 21.423 | 0.72 | 0.03 |
| 3103 | 1020.1 | 21.854 | 0.49 | 0.57 |
| 3143 | 1176.9 | 21.965 | 0.11 | 4.01 |
| 3183 | 1168.7 | 22.114 | 0.04 | 8.20 |
| 3223 | 1232.2 | 22.198 | 0.00 | 10.61 |
| 3262 | 1153.3 | 21.898 | 0.00 | 10.14 |
| 3302 | 1165.1 | 22.218 | -0.03 | 9.04 |

Another run, with the order's mean over the atoms, and the least move among the elements:

| T (K) | Enthalpy (meV/atom) | V (Å³/atom) | Mean order | Move |
| --- | --- | --- | --- | --- |
| 120 | 0.0 | 19.872 | 0.99 | 0.00 |
| 160 | 9.1 | 19.882 | 0.99 | 0.00 |
| 199 | 19.2 | 19.926 | 0.99 | 0.00 |
| 239 | 31.4 | 19.926 | 0.99 | 0.00 |
| 279 | 42.5 | 19.918 | 0.99 | 0.00 |
| 319 | 49.1 | 19.960 | 0.99 | 0.00 |
| 358 | 57.3 | 19.982 | 0.98 | 0.00 |
| 398 | 70.1 | 19.962 | 0.98 | 0.00 |
| 438 | 80.9 | 19.984 | 0.98 | 0.00 |
| 478 | 91.3 | 19.982 | 0.98 | 0.00 |
| 518 | 104.3 | 20.017 | 0.97 | 0.00 |
| 557 | 113.8 | 20.042 | 0.97 | 0.00 |
| 597 | 123.3 | 20.039 | 0.97 | 0.00 |
| 637 | 125.5 | 20.049 | 0.97 | 0.00 |
| 677 | 147.0 | 20.046 | 0.97 | 0.00 |
| 716 | 162.9 | 20.161 | 0.96 | 0.00 |
| 756 | 171.3 | 20.113 | 0.96 | 0.00 |
| 796 | 178.2 | 20.162 | 0.96 | 0.00 |
| 836 | 199.2 | 20.182 | 0.95 | 0.00 |
| 876 | 191.6 | 20.142 | 0.95 | 0.00 |
| 915 | 210.3 | 20.163 | 0.95 | 0.00 |
| 955 | 213.8 | 20.177 | 0.95 | 0.00 |
| 995 | 231.1 | 20.197 | 0.95 | 0.00 |
| 1035 | 242.8 | 20.251 | 0.94 | 0.00 |
| 1074 | 249.4 | 20.280 | 0.94 | 0.00 |
| 1114 | 245.9 | 20.275 | 0.95 | 0.00 |
| 1154 | 286.2 | 20.384 | 0.94 | 0.00 |
| 1194 | 289.1 | 20.311 | 0.94 | 0.00 |
| 1234 | 296.9 | 20.399 | 0.94 | 0.00 |
| 1273 | 311.6 | 20.367 | 0.93 | 0.00 |
| 1313 | 326.2 | 20.361 | 0.93 | 0.00 |
| 1353 | 337.5 | 20.405 | 0.93 | 0.00 |
| 1393 | 366.8 | 20.484 | 0.92 | 0.00 |
| 1433 | 357.0 | 20.446 | 0.92 | 0.00 |
| 1472 | 354.6 | 20.425 | 0.93 | 0.00 |
| 1512 | 369.1 | 20.457 | 0.91 | 0.00 |
| 1552 | 370.0 | 20.399 | 0.92 | 0.00 |
| 1592 | 396.7 | 20.495 | 0.92 | 0.00 |
| 1631 | 412.9 | 20.458 | 0.92 | 0.00 |
| 1671 | 436.3 | 20.566 | 0.90 | 0.00 |
| 1711 | 457.2 | 20.534 | 0.90 | 0.00 |
| 1751 | 453.1 | 20.584 | 0.91 | 0.00 |
| 1791 | 450.4 | 20.554 | 0.90 | 0.00 |
| 1830 | 459.1 | 20.563 | 0.90 | 0.00 |
| 1870 | 497.4 | 20.694 | 0.89 | 0.00 |
| 1910 | 492.4 | 20.735 | 0.89 | 0.00 |
| 1950 | 525.9 | 20.721 | 0.88 | 0.00 |
| 1989 | 528.9 | 20.732 | 0.88 | 0.00 |
| 2029 | 517.1 | 20.563 | 0.89 | 0.00 |
| 2069 | 536.1 | 20.774 | 0.88 | 0.00 |
| 2109 | 556.4 | 20.801 | 0.88 | 0.00 |
| 2149 | 571.0 | 20.929 | 0.88 | 0.00 |
| 2188 | 557.4 | 20.745 | 0.88 | 0.00 |
| 2228 | 591.4 | 20.823 | 0.86 | 0.00 |
| 2268 | 618.2 | 20.861 | 0.84 | 0.00 |
| 2308 | 601.8 | 20.902 | 0.87 | 0.00 |
| 2347 | 616.3 | 20.968 | 0.85 | 0.00 |
| 2387 | 648.0 | 20.973 | 0.85 | 0.00 |
| 2427 | 629.3 | 20.893 | 0.85 | 0.00 |
| 2467 | 677.4 | 20.945 | 0.83 | 0.00 |
| 2507 | 674.7 | 21.017 | 0.83 | 0.00 |
| 2546 | 703.1 | 21.111 | 0.82 | 0.01 |
| 2586 | 711.0 | 21.091 | 0.81 | 0.00 |
| 2626 | 714.4 | 21.161 | 0.81 | 0.00 |
| 2666 | 730.6 | 21.084 | 0.82 | 0.01 |
| 2705 | 756.5 | 21.090 | 0.82 | 0.01 |
| 2745 | 765.7 | 21.274 | 0.81 | 0.01 |
| 2785 | 742.1 | 21.046 | 0.82 | 0.00 |
| 2825 | 814.6 | 21.439 | 0.80 | 0.01 |
| 2865 | 784.3 | 21.260 | 0.80 | 0.01 |
| 2904 | 845.6 | 21.341 | 0.77 | 0.02 |
| 2944 | 849.7 | 21.400 | 0.75 | 0.04 |
| 2984 | 849.0 | 21.346 | 0.77 | 0.04 |
| 3024 | 878.8 | 21.427 | 0.76 | 0.05 |
| 3064 | 892.7 | 21.508 | 0.74 | 0.01 |
| 3103 | 896.0 | 21.424 | 0.74 | 0.01 |
| 3143 | 931.6 | 21.549 | 0.74 | 0.02 |
| 3183 | 954.3 | 21.607 | 0.68 | 0.06 |
| 3223 | 987.7 | 21.650 | 0.63 | 0.41 |
| 3262 | 1100.0 | 21.813 | 0.25 | 2.21 |
| 3302 | 1189.3 | 22.068 | 0.04 | 6.78 |
| 3342 | 1202.8 | 22.159 | 0.00 | 10.74 |
| 3382 | 1215.2 | 22.069 | 0.01 | 9.58 |
| 3422 | 1218.5 | 22.148 | 0.02 | 10.83 |
| 3461 | 1254.7 | 22.323 | -0.02 | 11.38 |

Read in the same way, the runs give:

| Run | Order lost (K) | Flows (K) |
| --- | --- | --- |
| 1 | 3302 | 3262 |
| 2 | 3143 | 3143 |
| 3 | 3302 | 3262 |

Over 3 independent heating runs the order was lost at 3249 ± 53 K. That error is the runs' scatter, and leaves out the potential's own. It is the standard error of the mean, or half the step between rows if that is larger.

### The crystal beside its own melt

A second copy of the box was melted, and cooled to 2310 K. That melt and the crystal were each followed there for 8 ps at zero pressure. The enthalpy is from the crystal at rest. Errors are from five blocks, and are doubled, since blocks so short are correlated.

|  | Enthalpy (meV/atom) | V (Å³/atom) |
| --- | --- | --- |
| Crystal | 664.1 ± 14.0 | 20.924 ± 0.123 |
| Melt | 905.4 ± 19.5 | 21.322 ± 0.060 |

So the heat of melting at that temperature is 905.4 − 664.1 = 241 ± 24 meV per atom, and the volume changes by 21.322/20.924 − 1 = 2%. A melt that is thick at that temperature may not have had time to settle, which those errors leave out.

A surface takes away the barrier to melting, so such a melt was stacked on a slab of the crystal 33.8 Å thick, cut across the a axis where that leaves the least dipole. That gave 624 atoms, 52.6 Å long, with two interfaces of 257 Å². Copies settled for 4 ps at each temperature and then ran for 40 ps at zero pressure. Melting takes up heat and freezing gives it out, so the enthalpy shows which side grows. The table has it in meV per atom, from the mean of each run's first three values.

| Time (ps) | 1850 K | 2080 K | 2310 K | 2540 K | 2770 K | 3000 K |
| --- | --- | --- | --- | --- | --- | --- |
| 1 | -0.9 | 21.1 | 2.5 | -17.5 | -11.6 | -37.9 |
| 3 | 6.6 | -5.5 | -7.7 | -1.5 | 7.8 | 27.5 |
| 5 | -5.8 | -15.6 | 5.1 | 18.9 | 3.8 | 10.4 |
| 7 | -6.6 | -18.5 | 12.4 | 31.8 | 26.0 | 1.0 |
| 9 | 1.4 | -4.5 | 34.8 | 25.6 | 37.3 | 37.9 |
| 11 | 7.7 | 10.5 | -5.4 | 6.5 | 54.4 | 34.6 |
| 13 | -12.2 | 10.4 | -16.6 | 0.2 | 56.6 | 60.8 |
| 15 | -9.5 | 17.6 | 10.0 | 22.6 | 106.2 | 48.5 |
| 17 | 2.3 | -0.7 | 21.4 | 31.2 | 98.4 | 47.8 |
| 19 | -4.7 | 1.2 | 13.6 | -6.9 | 111.2 | 56.8 |
| 21 | 4.1 | -19.0 | 16.1 | 7.4 | 112.2 | 57.0 |
| 23 | -5.4 | -20.5 | 25.9 | 17.7 | 82.9 | 64.2 |
| 25 | -0.7 | -2.2 | 14.8 | 22.4 | 121.5 | 44.1 |
| 27 | -9.1 | -1.5 | 21.9 | 51.3 | 85.0 | 33.9 |
| 29 | -15.2 | 6.3 | 19.9 | 40.2 | 110.9 | 38.6 |
| 31 | -6.3 | 2.6 | 9.8 | 63.8 | 99.0 | 28.0 |
| 33 | -5.0 | 10.6 | 1.7 | 83.0 | 129.5 | 33.0 |
| 35 | -14.5 | 9.2 | 16.0 | 84.6 | 122.2 | 53.3 |
| 37 | -22.4 | -1.0 | 9.3 | 74.7 | 119.1 | 59.1 |
| 39 | -10.1 | -20.0 | -7.4 | 84.8 | 125.3 | 35.7 |

The mean of the last three values, over the heat of melting of 241 meV per atom, is the run's rise, which is about the share of the box that melted between those times. It misses what melted sooner, so it can be small in a hot run whose slab has gone. Its error is from the scatter between successive values, taken 1.6 times since they are correlated. The table also gives the share of each element's atoms in the slab that ended within 1.5 Å of where they began, and the share of the melt's atoms within 0.7 Å of the crystal's lattice, carried on beyond its faces, at the start and at the end. A run melts if its rise is over 6% and over twice its error. If instead no element kept 30% of its places, its slab counts as gone, by melting while it settled, provided that a colder run melted. Otherwise it has only left its places, as sliding would do too. It grows if half the melt ends on the lattice, or if the enthalpy fell by 6% and the share on the lattice rose by 10 points, since a cold melt also gives out heat by relaxing.

| T (K) | Rise (%) | Ga kept (%) | Mo kept (%) | Hf kept (%) | Melt on the lattice (%) | Verdict |
| --- | --- | --- | --- | --- | --- | --- |
| 1850 | -6 ± 3 | 100 | 95 | 98 | 7 to 11 | steady |
| 2080 | -2 ± 5 | 97 | 98 | 99 | 12 to 17 | steady |
| 2310 | 2 ± 6 | 94 | 90 | 90 | 4 to 4 | steady |
| 2540 | 34 ± 6 | 34 | 38 | 31 | 2 to 1 | melts |
| 2770 | 51 ± 8 | 0 | 2 | 0 | 6 to 2 | melts |
| 3000 | 20 ± 8 | 0 | 0 | 0 | 4 to 4 | melts |

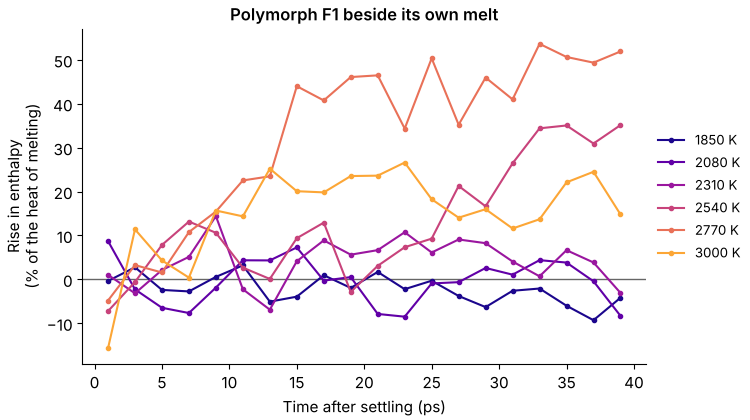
The enthalpy of a box of polymorph F1 and its melt against time, at 6 temperatures, from each run's start and as a share of the heat of melting. A rising line is melting, and a falling one is growth or a relaxing melt. A level line is a slab that neither melts nor grows, or one that has already gone.

Beside its own melt it melted from 2540 K, and at 2310 K did not clearly melt in 40 ps. It was never seen to grow, so the melting point may be well below 2540 K, and below runs in which the slab stood. A complex crystal grows far more slowly than it melts, and a slab this thin can melt a little below the bulk. This is melting to a liquid of the same composition, and a real sample may first split into other compounds, which takes longer than any of these runs.

### Runs at fixed temperatures

Independent runs began from the crystal at rest. Each settled for 10 ps and was measured for 20 ps at zero pressure, and then ran for 20 ps in its mean cell with a weak thermostat, so that the vibrations are undisturbed. The temperatures were chosen from the runs above. The enthalpy is measured from the crystal at rest, and errors are from five blocks.

| T set (K) | T found (K) | Enthalpy (meV/atom) | V (Å³/atom) | a (Å) | b (Å) | c (Å) | α (°) | β (°) | γ (°) |
| --- | --- | --- | --- | --- | --- | --- | --- | --- | --- |
| 300 | 300 | 78.1 ± 0.7 | 19.937 ± 0.004 | 8.300 ± 0.003 | 8.435 ± 0.003 | 8.518 ± 0.004 | 60.37 ± 0.03 | 90.03 ± 0.04 | 90.05 ± 0.07 |
| 800 | 785 | 207.7 ± 2.4 | 20.126 ± 0.008 | 8.321 ± 0.004 | 8.454 ± 0.004 | 8.567 ± 0.003 | 60.27 ± 0.08 | 89.83 ± 0.10 | 89.84 ± 0.18 |
| 1300 | 1311 | 353.2 ± 2.3 | 20.382 ± 0.015 | 8.380 ± 0.007 | 8.486 ± 0.009 | 8.575 ± 0.011 | 60.37 ± 0.06 | 89.83 ± 0.16 | 89.67 ± 0.21 |
| 1825 | 1842 | 507.5 ± 2.7 | 20.633 ± 0.016 | 8.436 ± 0.011 | 8.530 ± 0.006 | 8.570 ± 0.009 | 60.47 ± 0.11 | 90.18 ± 0.10 | 89.97 ± 0.18 |
| 2325 | 2327 | 658.9 ± 11.4 | 20.916 ± 0.030 | 8.503 ± 0.008 | 8.530 ± 0.005 | 8.649 ± 0.023 | 60.15 ± 0.15 | 90.55 ± 0.26 | 90.62 ± 0.41 |

A run that is still changing shows a drift. These are successive tenths of each measured stretch, as the enthalpy in meV per atom and V in Å³ per atom.

| Tenth | 300 K | 800 K | 1300 K | 1825 K | 2325 K |
| --- | --- | --- | --- | --- | --- |
| 1 | 78.0, 19.918 | 203.2, 20.172 | 354.7, 20.343 | 498.7, 20.683 | 676.9, 20.867 |
| 2 | 74.4, 19.946 | 205.0, 20.120 | 357.7, 20.473 | 498.1, 20.615 | 666.7, 20.901 |
| 3 | 75.8, 19.932 | 216.8, 20.148 | 346.7, 20.371 | 516.2, 20.631 | 664.9, 20.932 |
| 4 | 79.7, 19.945 | 210.8, 20.137 | 350.0, 20.314 | 504.7, 20.536 | 658.4, 21.019 |
| 5 | 75.0, 19.892 | 201.4, 20.117 | 344.1, 20.407 | 503.2, 20.636 | 641.3, 20.810 |
| 6 | 78.8, 19.967 | 202.6, 20.097 | 349.9, 20.432 | 518.3, 20.604 | 701.5, 21.005 |
| 7 | 77.9, 19.948 | 206.8, 20.122 | 359.5, 20.354 | 510.2, 20.664 | 676.2, 20.860 |
| 8 | 82.5, 19.926 | 205.1, 20.101 | 358.0, 20.354 | 516.1, 20.697 | 674.6, 21.116 |
| 9 | 81.3, 19.942 | 206.2, 20.113 | 345.0, 20.402 | 513.0, 20.573 | 632.2, 20.861 |
| 10 | 77.4, 19.958 | 219.3, 20.133 | 366.8, 20.369 | 496.3, 20.689 | 596.6, 20.787 |

Straight lines were put through the runs at 300, 800, 1300, 1825 and 2325 K. They take the two coldest runs, and further ones for as long as the framework stands, no element diffuses and the relaxed frame stays within 3 meV per atom of the coldest's (below). A line's slope is Σ (T − T̄) y / Σ (T − T̄)², where T is the temperature found and Σ (T − T̄)² = 2612994 K². With y = ln V, the volume's expansion is 61.704/2612994 = 24 ± 1 × 10⁻⁶/K. The same for a, b and c gives 12 ± 1, 6 ± 1 and 6 ± 2 × 10⁻⁶/K. With y the enthalpy in meV, the heat capacity is 747147/2612994 = 0.2859 meV/K per atom, or 3.32 ± 0.06 k. The errors are from the blocks' errors, or from the points' scatter about the line where that is larger. These are means over that range with classical nuclei, and a classical harmonic crystal has exactly 3 k.

### Whether it survives

The last frame of each run was relaxed at 0 K, cell and all. A crystal that only vibrated returns to its starting energy, one that gathered defects ends above it, and an end below it is a lower structure or distortion that this box can hold. The framework counts as standing if the order's mean over the atoms is over 0.2 and some element's is over 0.3.

| T (K) | Ga order | Mo order | Hf order | Mean order | Relaxed energy (meV/atom) | Relaxed V (Å³/atom) | Atoms off their sites |
| --- | --- | --- | --- | --- | --- | --- | --- |
| 300 | 0.99 | 0.99 | 0.98 | 0.99 | 0.0 | 19.828 | 0 |
| 800 | 0.98 | 0.97 | 0.95 | 0.96 | 0.0 | 19.827 | 0 |
| 1300 | 0.95 | 0.93 | 0.92 | 0.93 | 0.0 | 19.827 | 0 |
| 1825 | 0.93 | 0.91 | 0.88 | 0.89 | 0.0 | 19.827 | 0 |
| 2325 | 0.91 | 0.85 | 0.82 | 0.84 | 0.0 | 19.827 | 0 |

The framework stood for 50 ps at 300, 800, 1300, 1825 and 2325 K. Relaxed at 0 K, the last frame from 300, 800, 1300, 1825 and 2325 K returned to the starting structure. No element's own diffusion was resolved while the framework stood.

### Thermal motion

The atoms' paths were followed over the last 40 ps of each run.

The mean squared displacement of Ga, in Å²:

| Time (ps) | 300 K | 800 K | 1300 K | 1825 K | 2325 K |
| --- | --- | --- | --- | --- | --- |
| 0.05 | 0.025 | 0.060 | 0.103 | 0.139 | 0.182 |
| 0.10 | 0.060 | 0.146 | 0.252 | 0.342 | 0.451 |
| 0.15 | 0.059 | 0.150 | 0.268 | 0.377 | 0.516 |
| 0.26 | 0.026 | 0.079 | 0.155 | 0.250 | 0.391 |
| 0.46 | 0.037 | 0.105 | 0.196 | 0.288 | 0.414 |
| 0.77 | 0.042 | 0.100 | 0.180 | 0.257 | 0.375 |
| 1.33 | 0.043 | 0.109 | 0.205 | 0.276 | 0.400 |
| 2.29 | 0.038 | 0.102 | 0.188 | 0.266 | 0.403 |
| 3.98 | 0.036 | 0.101 | 0.193 | 0.282 | 0.405 |
| 6.02 | 0.037 | 0.106 | 0.182 | 0.283 | 0.386 |
| 8.01 | 0.038 | 0.104 | 0.171 | 0.276 | 0.410 |
| 10.00 | 0.042 | 0.093 | 0.191 | 0.284 | 0.415 |
| 11.98 | 0.040 | 0.098 | 0.202 | 0.255 | 0.372 |
| 13.97 | 0.038 | 0.101 | 0.204 | 0.251 | 0.415 |
| 16.01 | 0.040 | 0.095 | 0.188 | 0.276 | 0.457 |

The mean squared displacement of Mo, in Å²:

| Time (ps) | 300 K | 800 K | 1300 K | 1825 K | 2325 K |
| --- | --- | --- | --- | --- | --- |
| 0.05 | 0.015 | 0.041 | 0.069 | 0.098 | 0.129 |
| 0.10 | 0.026 | 0.074 | 0.133 | 0.201 | 0.283 |
| 0.15 | 0.018 | 0.054 | 0.105 | 0.171 | 0.271 |
| 0.26 | 0.023 | 0.066 | 0.116 | 0.169 | 0.242 |
| 0.46 | 0.022 | 0.060 | 0.113 | 0.172 | 0.276 |
| 0.77 | 0.017 | 0.050 | 0.103 | 0.165 | 0.256 |
| 1.33 | 0.021 | 0.061 | 0.117 | 0.161 | 0.244 |
| 2.29 | 0.021 | 0.056 | 0.107 | 0.153 | 0.253 |
| 3.98 | 0.020 | 0.056 | 0.109 | 0.162 | 0.249 |
| 6.02 | 0.020 | 0.054 | 0.108 | 0.162 | 0.244 |
| 8.01 | 0.021 | 0.056 | 0.099 | 0.168 | 0.260 |
| 10.00 | 0.020 | 0.056 | 0.103 | 0.163 | 0.259 |
| 11.98 | 0.018 | 0.059 | 0.109 | 0.170 | 0.252 |
| 13.97 | 0.018 | 0.055 | 0.114 | 0.160 | 0.240 |
| 16.01 | 0.021 | 0.053 | 0.109 | 0.152 | 0.253 |

The mean squared displacement of Hf, in Å²:

| Time (ps) | 300 K | 800 K | 1300 K | 1825 K | 2325 K |
| --- | --- | --- | --- | --- | --- |
| 0.05 | 0.010 | 0.027 | 0.044 | 0.060 | 0.078 |
| 0.10 | 0.029 | 0.080 | 0.133 | 0.186 | 0.244 |
| 0.15 | 0.041 | 0.116 | 0.199 | 0.283 | 0.381 |
| 0.26 | 0.034 | 0.105 | 0.194 | 0.295 | 0.430 |
| 0.46 | 0.028 | 0.089 | 0.164 | 0.256 | 0.393 |
| 0.77 | 0.025 | 0.074 | 0.145 | 0.225 | 0.359 |
| 1.33 | 0.030 | 0.089 | 0.165 | 0.235 | 0.342 |
| 2.29 | 0.029 | 0.087 | 0.150 | 0.216 | 0.348 |
| 3.98 | 0.026 | 0.085 | 0.161 | 0.229 | 0.349 |
| 6.02 | 0.029 | 0.085 | 0.159 | 0.234 | 0.343 |
| 8.01 | 0.028 | 0.087 | 0.145 | 0.242 | 0.354 |
| 10.00 | 0.028 | 0.082 | 0.152 | 0.233 | 0.357 |
| 11.98 | 0.025 | 0.087 | 0.162 | 0.236 | 0.340 |
| 13.97 | 0.027 | 0.086 | 0.159 | 0.222 | 0.339 |
| 16.01 | 0.029 | 0.082 | 0.150 | 0.219 | 0.363 |

U is the variance of an atom's position along one direction, for the atoms that kept to one site, with their mean position over each picosecond within 1 Å of it, and B = 8π²U is the thermal factor that diffraction would measure. Their errors are from the scatter among copies of one site, and from how far the run was off its temperature, and are doubled, since the copies don't move independently. The counts and the furthest move compare an atom's mean position in the last picosecond with that in the first, so they leave out vibration and fast turning. D is a sixth of the slope of the mean squared displacement, between a tenth and four tenths of the run. It is resolved if it's over three times its error, from resampling the atoms, and ten atoms went beyond 2 Å, or if it's over twice its error and five went beyond 6 Å. The element then diffuses if two went beyond 6 Å, and otherwise D is an upper limit. Short of that, it changes place if any atom went beyond 2 Å, and strays if over a quarter of its atoms didn't keep to one site. Otherwise it vibrates, off its site if half its atoms ended over 0.5 Å from any.

| T (K) | Element | Atoms | Kept one site | Median from a site (Å) | U (Å²) | B (Å²) | Over 2 Å | Over 6 Å | Furthest (Å) | D (cm²/s) | Verdict |
| --- | --- | --- | --- | --- | --- | --- | --- | --- | --- | --- | --- |
| 300 | Ga | 16 | 16 | 0.02 | 0.0065 ± 0.0002 | 0.51 ± 0.02 | 0 | 0 | 0.0 | not resolved | vibrates |
| 300 | Mo | 64 | 64 | 0.01 | 0.0032 ± 0.0001 | 0.26 ± 0.01 | 0 | 0 | 0.0 | not resolved | vibrates |
| 300 | Hf | 128 | 128 | 0.01 | 0.0047 ± 0.0001 | 0.37 ± 0.01 | 0 | 0 | 0.0 | not resolved | vibrates |
| 800 | Ga | 16 | 16 | 0.03 | 0.0172 ± 0.0007 | 1.35 ± 0.06 | 0 | 0 | 0.1 | not resolved | vibrates |
| 800 | Mo | 64 | 64 | 0.01 | 0.0093 ± 0.0004 | 0.74 ± 0.03 | 0 | 0 | 0.1 | not resolved | vibrates |
| 800 | Hf | 128 | 128 | 0.03 | 0.0140 ± 0.0005 | 1.11 ± 0.04 | 0 | 0 | 0.1 | not resolved | vibrates |
| 1300 | Ga | 16 | 16 | 0.04 | 0.0316 ± 0.0011 | 2.49 ± 0.09 | 0 | 0 | 0.1 | not resolved | vibrates |
| 1300 | Mo | 64 | 64 | 0.03 | 0.0175 ± 0.0003 | 1.39 ± 0.03 | 0 | 0 | 0.1 | not resolved | vibrates |
| 1300 | Hf | 128 | 128 | 0.05 | 0.0255 ± 0.0005 | 2.01 ± 0.04 | 0 | 0 | 0.1 | not resolved | vibrates |
| 1825 | Ga | 16 | 16 | 0.05 | 0.0459 ± 0.0012 | 3.63 ± 0.10 | 0 | 0 | 0.2 | not resolved | vibrates |
| 1825 | Mo | 64 | 64 | 0.03 | 0.0271 ± 0.0006 | 2.14 ± 0.04 | 0 | 0 | 0.1 | not resolved | vibrates |
| 1825 | Hf | 128 | 128 | 0.06 | 0.0387 ± 0.0008 | 3.05 ± 0.06 | 0 | 0 | 0.2 | not resolved | vibrates |
| 2325 | Ga | 16 | 16 | 0.08 | 0.0662 ± 0.0014 | 5.23 ± 0.11 | 0 | 0 | 0.3 | not resolved | vibrates |
| 2325 | Mo | 64 | 64 | 0.05 | 0.0419 ± 0.0005 | 3.31 ± 0.04 | 0 | 0 | 0.2 | not resolved | vibrates |
| 2325 | Hf | 128 | 128 | 0.08 | 0.0583 ± 0.0006 | 4.61 ± 0.05 | 0 | 0 | 0.4 | not resolved | vibrates |

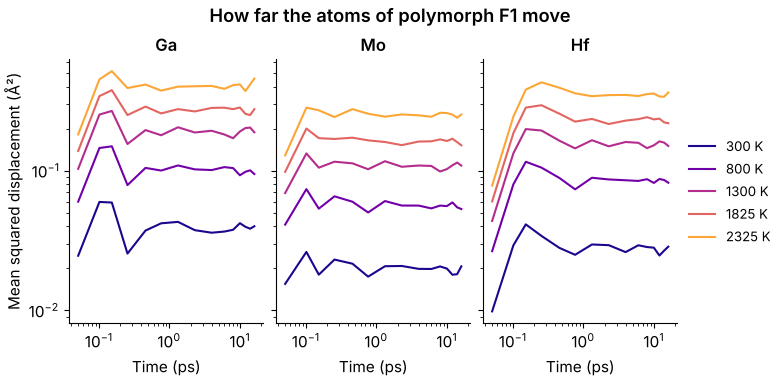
Each element's mean squared displacement against time in polymorph F1, with no defects put in. A level line is bounded motion, such as vibration or a group's turning, and one that keeps rising is hopping, diffusion or the sliding of layers or chains.

### Radial distributions

g(r) is the density of one element's atoms at a distance r from another's, over their mean density. It was gathered in the mean cell in steps of 0.05 Å, and is printed in steps of 0.1 Å from the first that isn't empty.

At 300 K:

| r (Å) | Ga–Ga | Ga–Mo | Ga–Hf | Mo–Mo | Mo–Hf | Hf–Hf |
| --- | --- | --- | --- | --- | --- | --- |
| 2.45 | 0 | 0 | 0 | 0.09 | 0 | 0 |
| 2.55 | 0 | 0.10 | 0 | 3.51 | 0 | 0 |
| 2.65 | 0 | 2.42 | 0 | 12.61 | 0.09 | 0 |
| 2.75 | 0 | 7.15 | 0.02 | 6.44 | 1.20 | 0.01 |
| 2.85 | 0 | 3.57 | 0.53 | 4.69 | 3.46 | 0.12 |
| 2.95 | 0 | 0.27 | 4.05 | 3.34 | 5.51 | 0.68 |
| 3.05 | 0 | 0.01 | 8.84 | 0.46 | 6.70 | 3.29 |
| 3.15 | 0 | 0 | 8.36 | 0.01 | 2.90 | 7.49 |
| 3.25 | 0 | 0 | 3.93 | 0 | 0.31 | 6.03 |
| 3.35 | 0 | 0 | 0.90 | 0 | 0.01 | 2.19 |
| 3.45 | 0 | 0 | 0.09 | 0 | 0 | 0.47 |
| 3.55 | 0 | 0 | 0.01 | 0 | 0 | 0.04 |
| 3.65 | 0 | 0 | 0 | 0 | 0 | 0 |
| 3.75 | 0 | 0 | 0 | 0 | 0 | 0 |
| 3.85 | 0.04 | 0 | 0 | 0 | 0 | 0 |
| 3.95 | 0.03 | 0 | 0 | 0.02 | 0 | 0 |
| 4.05 | 0.61 | 0 | 0 | 0.35 | 0 | 0 |
| 4.15 | 2.38 | 0 | 0 | 0.78 | 0 | 0.06 |
| 4.25 | 6.78 | 0 | 0 | 0.42 | 0 | 0.36 |
| 4.35 | 7.60 | 0 | 0.03 | 1.31 | 0 | 1.06 |
| 4.45 | 3.54 | 0.01 | 0.26 | 3.61 | 0 | 1.61 |
| 4.55 | 1.10 | 0.57 | 0.71 | 2.37 | 0.13 | 1.51 |
| 4.65 | 0.07 | 3.22 | 0.87 | 0.36 | 0.95 | 0.88 |
| 4.75 | 0 | 5.75 | 0.45 | 0.01 | 2.66 | 0.25 |
| 4.85 | 0 | 3.54 | 0.16 | 0 | 3.53 | 0.09 |
| 4.95 | 0 | 0.95 | 0.67 | 0 | 2.59 | 0.52 |
| 5.05 | 0 | 2.04 | 1.66 | 0 | 1.54 | 1.94 |
| 5.15 | 0 | 3.85 | 1.86 | 0.14 | 2.08 | 2.75 |
| 5.25 | 0 | 2.62 | 1.23 | 0.92 | 2.53 | 1.88 |
| 5.35 | 0 | 0.74 | 0.96 | 1.35 | 1.58 | 0.75 |
| 5.45 | 0 | 0.09 | 0.73 | 0.71 | 0.68 | 0.22 |
| 5.55 | 0 | 0.42 | 0.36 | 0.72 | 0.69 | 0.07 |
| 5.65 | 0 | 1.42 | 0.19 | 0.91 | 0.69 | 0.04 |
| 5.75 | 0 | 1.16 | 0.64 | 0.39 | 0.60 | 0.24 |
| 5.85 | 0 | 0.88 | 1.65 | 0.04 | 0.85 | 1.01 |
| 5.95 | 0 | 1.91 | 2.86 | 0 | 1.47 | 2.21 |

At 800 K:

| r (Å) | Ga–Ga | Ga–Mo | Ga–Hf | Mo–Mo | Mo–Hf | Hf–Hf |
| --- | --- | --- | --- | --- | --- | --- |
| 2.25 | 0 | 0 | 0 | 0.01 | 0 | 0 |
| 2.35 | 0 | 0 | 0 | 0.08 | 0 | 0 |
| 2.45 | 0 | 0.10 | 0 | 1.04 | 0 | 0 |
| 2.55 | 0 | 0.88 | 0 | 4.67 | 0.06 | 0 |
| 2.65 | 0 | 3.05 | 0.05 | 8.22 | 0.42 | 0 |
| 2.75 | 0 | 4.64 | 0.54 | 7.19 | 1.62 | 0.06 |
| 2.85 | 0 | 3.26 | 1.89 | 5.15 | 3.47 | 0.38 |
| 2.95 | 0 | 1.24 | 4.55 | 3.23 | 4.82 | 1.57 |
| 3.05 | 0 | 0.37 | 6.33 | 1.31 | 4.91 | 3.64 |
| 3.15 | 0 | 0.05 | 6.02 | 0.26 | 3.23 | 5.34 |
| 3.25 | 0 | 0 | 4.11 | 0.03 | 1.33 | 4.69 |
| 3.35 | 0 | 0 | 2.17 | 0 | 0.35 | 2.84 |
| 3.45 | 0 | 0 | 0.86 | 0 | 0.06 | 1.25 |
| 3.55 | 0 | 0 | 0.25 | 0 | 0.01 | 0.45 |
| 3.65 | 0 | 0 | 0.07 | 0 | 0 | 0.12 |
| 3.75 | 0.07 | 0 | 0.02 | 0 | 0 | 0.02 |
| 3.85 | 0.18 | 0 | 0 | 0.01 | 0 | 0.01 |
| 3.95 | 0.85 | 0 | 0 | 0.12 | 0 | 0.03 |
| 4.05 | 1.51 | 0 | 0 | 0.35 | 0 | 0.10 |
| 4.15 | 3.05 | 0 | 0.01 | 0.66 | 0 | 0.25 |
| 4.25 | 4.49 | 0.01 | 0.05 | 0.85 | 0 | 0.53 |
| 4.35 | 4.60 | 0.05 | 0.15 | 1.60 | 0.01 | 0.87 |
| 4.45 | 3.43 | 0.39 | 0.32 | 2.18 | 0.11 | 1.13 |
| 4.55 | 2.21 | 1.26 | 0.53 | 2.02 | 0.41 | 1.13 |
| 4.65 | 1.26 | 2.76 | 0.56 | 1.10 | 1.14 | 0.91 |
| 4.75 | 0.45 | 3.93 | 0.50 | 0.32 | 2.13 | 0.57 |
| 4.85 | 0.09 | 3.44 | 0.62 | 0.06 | 2.72 | 0.54 |
| 4.95 | 0.02 | 2.42 | 0.88 | 0.01 | 2.64 | 0.92 |
| 5.05 | 0 | 2.42 | 1.27 | 0.09 | 2.20 | 1.53 |
| 5.15 | 0 | 2.56 | 1.34 | 0.31 | 2.06 | 1.92 |
| 5.25 | 0 | 2.04 | 1.20 | 0.69 | 1.96 | 1.65 |
| 5.35 | 0 | 1.38 | 1.06 | 0.98 | 1.57 | 1.05 |
| 5.45 | 0 | 0.76 | 0.77 | 0.89 | 1.08 | 0.56 |
| 5.55 | 0 | 0.76 | 0.57 | 0.81 | 0.82 | 0.29 |
| 5.65 | 0 | 1.01 | 0.62 | 0.68 | 0.71 | 0.25 |
| 5.75 | 0 | 1.20 | 1.06 | 0.49 | 0.78 | 0.54 |
| 5.85 | 0 | 1.39 | 1.61 | 0.20 | 1.03 | 1.13 |
| 5.95 | 0 | 1.44 | 2.42 | 0.05 | 1.29 | 1.77 |

At 1300 K:

| r (Å) | Ga–Ga | Ga–Mo | Ga–Hf | Mo–Mo | Mo–Hf | Hf–Hf |
| --- | --- | --- | --- | --- | --- | --- |
| 2.25 | 0 | 0 | 0 | 0.02 | 0 | 0 |
| 2.35 | 0 | 0.02 | 0 | 0.30 | 0 | 0 |
| 2.45 | 0 | 0.38 | 0.01 | 1.55 | 0.02 | 0 |
| 2.55 | 0 | 1.28 | 0.04 | 4.53 | 0.20 | 0 |
| 2.65 | 0 | 2.75 | 0.32 | 6.75 | 0.74 | 0.03 |
| 2.75 | 0 | 3.46 | 1.17 | 6.96 | 1.84 | 0.16 |
| 2.85 | 0 | 2.94 | 2.68 | 5.22 | 3.25 | 0.74 |
| 2.95 | 0 | 1.58 | 4.01 | 3.37 | 4.17 | 1.89 |
| 3.05 | 0 | 0.87 | 5.05 | 1.76 | 4.21 | 3.42 |
| 3.15 | 0 | 0.25 | 4.73 | 0.69 | 3.05 | 4.33 |
| 3.25 | 0 | 0.07 | 3.71 | 0.13 | 1.77 | 3.97 |
| 3.35 | 0 | 0.01 | 2.57 | 0.03 | 0.76 | 2.87 |
| 3.45 | 0 | 0 | 1.43 | 0 | 0.29 | 1.68 |
| 3.55 | 0 | 0.01 | 0.70 | 0 | 0.07 | 0.84 |
| 3.65 | 0.16 | 0 | 0.34 | 0 | 0.03 | 0.37 |
| 3.75 | 0.27 | 0 | 0.14 | 0.01 | 0 | 0.15 |
| 3.85 | 0.65 | 0 | 0.06 | 0.04 | 0 | 0.08 |
| 3.95 | 1.17 | 0 | 0.02 | 0.14 | 0 | 0.10 |
| 4.05 | 1.51 | 0 | 0.02 | 0.33 | 0 | 0.17 |
| 4.15 | 2.43 | 0.01 | 0.04 | 0.57 | 0 | 0.31 |
| 4.25 | 3.33 | 0.08 | 0.12 | 0.96 | 0.02 | 0.50 |
| 4.35 | 3.44 | 0.21 | 0.17 | 1.39 | 0.06 | 0.75 |
| 4.45 | 3.10 | 0.67 | 0.30 | 1.76 | 0.21 | 0.88 |
| 4.55 | 2.52 | 1.37 | 0.45 | 1.73 | 0.58 | 0.93 |
| 4.65 | 1.92 | 2.35 | 0.51 | 1.27 | 1.15 | 0.86 |
| 4.75 | 0.74 | 3.01 | 0.54 | 0.72 | 1.87 | 0.79 |
| 4.85 | 0.59 | 3.20 | 0.75 | 0.26 | 2.38 | 0.80 |
| 4.95 | 0.24 | 2.77 | 0.95 | 0.12 | 2.43 | 1.02 |
| 5.05 | 0.08 | 2.66 | 1.06 | 0.14 | 2.26 | 1.34 |
| 5.15 | 0.06 | 2.18 | 1.21 | 0.32 | 2.09 | 1.53 |
| 5.25 | 0.02 | 1.94 | 1.12 | 0.60 | 1.87 | 1.48 |
| 5.35 | 0 | 1.54 | 0.97 | 0.79 | 1.51 | 1.14 |
| 5.45 | 0 | 1.12 | 0.92 | 0.82 | 1.21 | 0.78 |
| 5.55 | 0 | 1.00 | 0.81 | 0.86 | 0.99 | 0.53 |
| 5.65 | 0 | 1.08 | 0.86 | 0.70 | 0.88 | 0.49 |
| 5.75 | 0 | 1.19 | 1.16 | 0.51 | 0.89 | 0.70 |
| 5.85 | 0 | 1.37 | 1.53 | 0.28 | 1.03 | 1.07 |
| 5.95 | 0 | 1.24 | 1.99 | 0.13 | 1.21 | 1.54 |

At 1825 K:

| r (Å) | Ga–Ga | Ga–Mo | Ga–Hf | Mo–Mo | Mo–Hf | Hf–Hf |
| --- | --- | --- | --- | --- | --- | --- |
| 2.15 | 0 | 0 | 0 | 0.01 | 0 | 0 |
| 2.25 | 0 | 0 | 0 | 0.08 | 0 | 0 |
| 2.35 | 0 | 0.10 | 0 | 0.59 | 0.01 | 0 |
| 2.45 | 0 | 0.57 | 0.04 | 2.20 | 0.09 | 0 |
| 2.55 | 0 | 1.32 | 0.12 | 4.04 | 0.35 | 0.01 |
| 2.65 | 0 | 2.61 | 0.68 | 5.75 | 1.03 | 0.06 |
| 2.75 | 0 | 2.93 | 1.57 | 5.96 | 1.92 | 0.37 |
| 2.85 | 0 | 2.60 | 2.93 | 5.19 | 3.02 | 0.97 |
| 2.95 | 0 | 1.80 | 3.81 | 3.77 | 3.70 | 2.00 |
| 3.05 | 0 | 1.06 | 4.21 | 2.18 | 3.50 | 3.14 |
| 3.15 | 0 | 0.42 | 3.96 | 1.03 | 2.93 | 3.71 |
| 3.25 | 0 | 0.20 | 3.34 | 0.40 | 1.98 | 3.50 |
| 3.35 | 0.10 | 0.05 | 2.42 | 0.13 | 1.08 | 2.73 |
| 3.45 | 0.05 | 0.01 | 1.73 | 0.03 | 0.51 | 1.88 |
| 3.55 | 0.13 | 0 | 1.04 | 0.01 | 0.25 | 1.09 |
| 3.65 | 0.16 | 0 | 0.66 | 0 | 0.09 | 0.59 |
| 3.75 | 0.50 | 0 | 0.33 | 0.01 | 0.03 | 0.34 |
| 3.85 | 0.66 | 0 | 0.15 | 0.05 | 0 | 0.21 |
| 3.95 | 1.39 | 0.01 | 0.10 | 0.15 | 0 | 0.21 |
| 4.05 | 1.93 | 0 | 0.05 | 0.31 | 0 | 0.24 |
| 4.15 | 2.12 | 0.06 | 0.07 | 0.60 | 0.02 | 0.34 |
| 4.25 | 2.47 | 0.11 | 0.11 | 0.89 | 0.05 | 0.50 |
| 4.35 | 2.90 | 0.33 | 0.22 | 1.23 | 0.13 | 0.64 |
| 4.45 | 2.67 | 0.75 | 0.29 | 1.55 | 0.34 | 0.74 |
| 4.55 | 2.03 | 1.32 | 0.38 | 1.55 | 0.66 | 0.80 |
| 4.65 | 2.06 | 2.17 | 0.50 | 1.26 | 1.16 | 0.84 |
| 4.75 | 1.14 | 2.65 | 0.64 | 0.90 | 1.67 | 0.86 |
| 4.85 | 0.83 | 2.84 | 0.71 | 0.50 | 2.08 | 0.95 |
| 4.95 | 0.56 | 2.84 | 0.90 | 0.26 | 2.21 | 1.06 |
| 5.05 | 0.26 | 2.70 | 1.03 | 0.20 | 2.18 | 1.23 |
| 5.15 | 0.19 | 2.11 | 1.12 | 0.32 | 2.10 | 1.31 |
| 5.25 | 0.12 | 1.91 | 1.08 | 0.52 | 1.82 | 1.26 |
| 5.35 | 0.04 | 1.56 | 1.06 | 0.67 | 1.58 | 1.13 |
| 5.45 | 0.04 | 1.30 | 0.97 | 0.84 | 1.33 | 0.94 |
| 5.55 | 0 | 1.18 | 0.91 | 0.80 | 1.09 | 0.73 |
| 5.65 | 0 | 1.17 | 0.99 | 0.72 | 1.00 | 0.70 |
| 5.75 | 0 | 1.21 | 1.25 | 0.53 | 1.01 | 0.85 |
| 5.85 | 0 | 1.21 | 1.54 | 0.35 | 1.05 | 1.07 |
| 5.95 | 0 | 1.18 | 1.75 | 0.18 | 1.10 | 1.34 |

At 2325 K:

| r (Å) | Ga–Ga | Ga–Mo | Ga–Hf | Mo–Mo | Mo–Hf | Hf–Hf |
| --- | --- | --- | --- | --- | --- | --- |
| 2.05 | 0 | 0 | 0 | 0.01 | 0 | 0 |
| 2.15 | 0 | 0.01 | 0 | 0.05 | 0 | 0 |
| 2.25 | 0 | 0.04 | 0 | 0.32 | 0 | 0 |
| 2.35 | 0 | 0.14 | 0.01 | 0.90 | 0.03 | 0 |
| 2.45 | 0 | 0.73 | 0.09 | 2.39 | 0.14 | 0.01 |
| 2.55 | 0 | 1.88 | 0.50 | 3.76 | 0.51 | 0.04 |
| 2.65 | 0 | 2.40 | 1.01 | 5.07 | 1.21 | 0.18 |
| 2.75 | 0 | 2.41 | 1.88 | 5.28 | 2.06 | 0.58 |
| 2.85 | 0 | 2.14 | 2.80 | 4.74 | 2.82 | 1.26 |
| 2.95 | 0 | 1.63 | 3.81 | 3.80 | 3.17 | 2.08 |
| 3.05 | 0 | 1.04 | 3.49 | 2.51 | 3.13 | 2.86 |
| 3.15 | 0 | 0.67 | 3.19 | 1.48 | 2.66 | 3.20 |
| 3.25 | 0.05 | 0.41 | 2.94 | 0.68 | 1.90 | 2.95 |
| 3.35 | 0.05 | 0.16 | 2.44 | 0.31 | 1.32 | 2.54 |
| 3.45 | 0.09 | 0.08 | 1.64 | 0.10 | 0.80 | 1.88 |
| 3.55 | 0.13 | 0.02 | 1.29 | 0.04 | 0.42 | 1.31 |
| 3.65 | 0.37 | 0.01 | 0.85 | 0.03 | 0.22 | 0.84 |
| 3.75 | 0.59 | 0.01 | 0.55 | 0.06 | 0.10 | 0.53 |
| 3.85 | 0.89 | 0 | 0.33 | 0.10 | 0.05 | 0.42 |
| 3.95 | 1.31 | 0.01 | 0.22 | 0.20 | 0.02 | 0.32 |
| 4.05 | 1.72 | 0.07 | 0.18 | 0.34 | 0.02 | 0.33 |
| 4.15 | 1.83 | 0.12 | 0.17 | 0.53 | 0.04 | 0.42 |
| 4.25 | 2.54 | 0.34 | 0.19 | 0.78 | 0.10 | 0.48 |
| 4.35 | 2.60 | 0.53 | 0.24 | 1.03 | 0.21 | 0.57 |
| 4.45 | 1.95 | 0.87 | 0.30 | 1.37 | 0.42 | 0.62 |
| 4.55 | 1.79 | 1.54 | 0.37 | 1.32 | 0.74 | 0.75 |
| 4.65 | 1.66 | 1.92 | 0.47 | 1.23 | 1.14 | 0.75 |
| 4.75 | 1.40 | 2.23 | 0.64 | 0.98 | 1.52 | 0.85 |
| 4.85 | 1.13 | 2.64 | 0.79 | 0.65 | 1.84 | 0.95 |
| 4.95 | 0.97 | 2.47 | 0.91 | 0.48 | 2.03 | 1.09 |
| 5.05 | 0.37 | 2.35 | 0.95 | 0.34 | 2.08 | 1.17 |
| 5.15 | 0.40 | 2.27 | 1.06 | 0.43 | 1.99 | 1.21 |
| 5.25 | 0.24 | 1.87 | 1.01 | 0.49 | 1.75 | 1.20 |
| 5.35 | 0.06 | 1.62 | 1.05 | 0.62 | 1.61 | 1.11 |
| 5.45 | 0.09 | 1.46 | 1.04 | 0.73 | 1.38 | 1.00 |
| 5.55 | 0.09 | 1.34 | 0.96 | 0.72 | 1.22 | 0.91 |
| 5.65 | 0 | 1.31 | 1.07 | 0.69 | 1.12 | 0.91 |
| 5.75 | 0 | 1.27 | 1.26 | 0.52 | 1.06 | 0.95 |
| 5.85 | 0.02 | 1.16 | 1.46 | 0.40 | 1.09 | 1.08 |
| 5.95 | 0 | 1.21 | 1.62 | 0.26 | 1.10 | 1.23 |

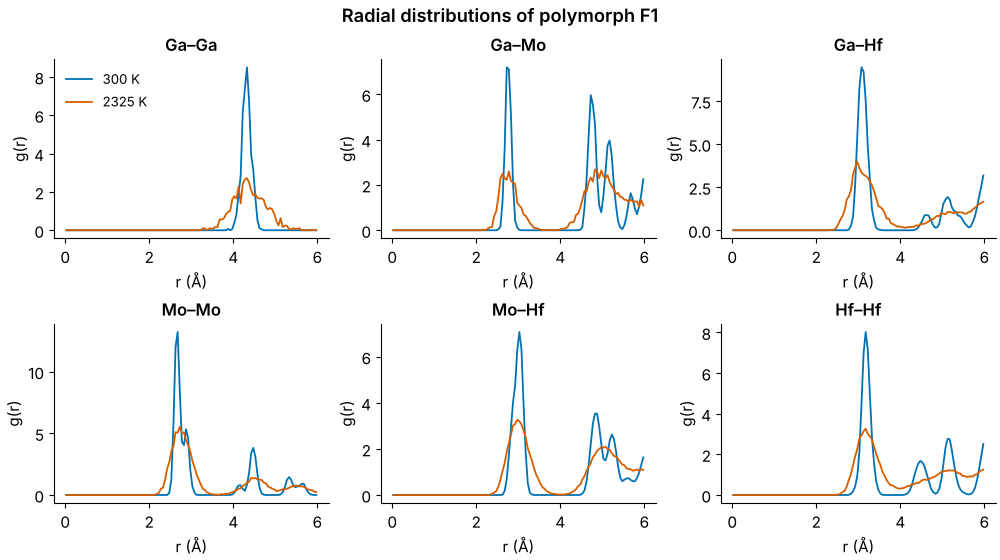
The radial distribution of each pair of elements in polymorph F1, at 300 and 2325 K.

The number of neighbours is the integral of 4πr²ρ g(r) out to the minimum after the first peak, on the finer steps. A peak under 0.8 doesn't count, and a pair is left out unless g(r), smoothed, then falls to under 1 and under 0.6 of the peak within the range gathered.

| T (K) | Pair | Peak (Å) | Height | Minimum (Å) | Of the second round the first | Of the first round the second |
| --- | --- | --- | --- | --- | --- | --- |
| 300 | Ga–Ga | 4.33 | 8.5 | 4.85 | 2.00 | 2.00 |
| 800 | Ga–Ga | 4.28 | 5.3 | 5.10 | 2.00 | 2.00 |
| 1300 | Ga–Ga | 4.28 | 3.5 | 5.40 | 2.00 | 2.00 |
| 1825 | Ga–Ga | 4.38 | 3.1 | 5.60 | 2.00 | 2.00 |
| 2325 | Ga–Ga | 4.33 | 2.7 | 5.75 | 2.00 | 2.00 |
| 300 | Ga–Mo | 2.73 | 7.2 | 3.20 | 2.00 | 0.50 |
| 800 | Ga–Mo | 2.78 | 4.9 | 3.35 | 2.00 | 0.50 |
| 1300 | Ga–Mo | 2.73 | 3.6 | 3.70 | 2.00 | 0.50 |
| 1825 | Ga–Mo | 2.78 | 3.0 | 3.60 | 2.00 | 0.50 |
| 2325 | Ga–Mo | 2.78 | 2.6 | 3.85 | 2.00 | 0.50 |
| 300 | Ga–Hf | 3.08 | 9.5 | 3.70 | 10.00 | 1.25 |
| 800 | Ga–Hf | 3.08 | 6.4 | 3.95 | 10.00 | 1.25 |
| 1300 | Ga–Hf | 3.08 | 5.1 | 4.05 | 10.01 | 1.25 |
| 1825 | Ga–Hf | 3.03 | 4.3 | 4.10 | 10.02 | 1.25 |
| 2325 | Ga–Hf | 2.98 | 4.0 | 4.15 | 10.01 | 1.25 |
| 300 | Mo–Mo | 2.68 | 13.2 | 3.30 | 4.50 | 4.50 |
| 800 | Mo–Mo | 2.68 | 8.9 | 3.45 | 4.50 | 4.50 |
| 1300 | Mo–Mo | 2.68 | 7.2 | 3.60 | 4.50 | 4.50 |
| 1825 | Mo–Mo | 2.73 | 6.0 | 3.70 | 4.50 | 4.50 |
| 2325 | Mo–Mo | 2.73 | 5.5 | 3.65 | 4.50 | 4.50 |
| 300 | Mo–Hf | 3.03 | 7.1 | 3.55 | 7.00 | 3.50 |
| 800 | Mo–Hf | 2.98 | 5.3 | 3.85 | 7.00 | 3.50 |
| 1300 | Mo–Hf | 3.03 | 4.3 | 3.95 | 7.00 | 3.50 |
| 1825 | Mo–Hf | 2.93 | 3.7 | 3.95 | 7.00 | 3.50 |
| 2325 | Mo–Hf | 2.98 | 3.3 | 4.05 | 7.00 | 3.50 |
| 300 | Hf–Hf | 3.18 | 8.0 | 3.80 | 8.00 | 8.00 |
| 800 | Hf–Hf | 3.18 | 5.6 | 3.85 | 8.00 | 8.00 |
| 1300 | Hf–Hf | 3.18 | 4.4 | 3.90 | 8.02 | 8.02 |
| 1825 | Hf–Hf | 3.18 | 3.8 | 3.95 | 8.08 | 8.08 |
| 2325 | Hf–Hf | 3.18 | 3.3 | 4.00 | 8.17 | 8.17 |

### Vibrational spectra

Each element's spectrum is the power of the Fourier transform of its velocities, in overlapping windows of 4 ps, with the frequencies corrected for the time step. For comparison the 624 harmonic modes of the same box were found at 0 K by finite displacements, up to 8.3 THz, and none is imaginary beyond 0.3i THz. The difference between the two is from expansion and anharmonic motion.

The spectrum of Ga in 1/THz, smoothed by a Gaussian of σ = 0.15 THz, up to 9.4 THz and without the empty rows:

| THz | Harmonic | 300 K | 800 K | 1300 K | 1825 K | 2325 K |
| --- | --- | --- | --- | --- | --- | --- |
| 0.12 | 0.004 | 0.000 | 0.000 | 0.000 | 0.000 | 0.000 |
| 0.38 | 0.000 | 0.000 | 0.000 | 0.000 | 0.001 | 0.002 |
| 0.62 | 0.000 | 0.000 | 0.001 | 0.002 | 0.003 | 0.006 |
| 0.88 | 0.001 | 0.003 | 0.006 | 0.009 | 0.012 | 0.015 |
| 1.12 | 0.009 | 0.008 | 0.018 | 0.024 | 0.024 | 0.026 |
| 1.38 | 0.023 | 0.012 | 0.025 | 0.031 | 0.030 | 0.034 |
| 1.62 | 0.018 | 0.015 | 0.023 | 0.032 | 0.033 | 0.042 |
| 1.88 | 0.020 | 0.021 | 0.024 | 0.036 | 0.043 | 0.058 |
| 2.12 | 0.023 | 0.025 | 0.030 | 0.042 | 0.064 | 0.086 |
| 2.38 | 0.028 | 0.033 | 0.055 | 0.065 | 0.098 | 0.125 |
| 2.62 | 0.053 | 0.057 | 0.095 | 0.107 | 0.139 | 0.175 |
| 2.88 | 0.094 | 0.100 | 0.155 | 0.168 | 0.182 | 0.217 |
| 3.12 | 0.183 | 0.196 | 0.249 | 0.245 | 0.217 | 0.229 |
| 3.38 | 0.367 | 0.314 | 0.300 | 0.282 | 0.247 | 0.247 |
| 3.62 | 0.321 | 0.326 | 0.324 | 0.320 | 0.305 | 0.289 |
| 3.88 | 0.345 | 0.347 | 0.403 | 0.420 | 0.386 | 0.334 |
| 4.12 | 0.541 | 0.545 | 0.482 | 0.492 | 0.420 | 0.347 |
| 4.38 | 0.706 | 0.613 | 0.441 | 0.430 | 0.372 | 0.302 |
| 4.62 | 0.371 | 0.425 | 0.314 | 0.279 | 0.270 | 0.225 |
| 4.88 | 0.244 | 0.264 | 0.203 | 0.151 | 0.167 | 0.157 |
| 5.12 | 0.134 | 0.141 | 0.103 | 0.085 | 0.114 | 0.127 |
| 5.38 | 0.024 | 0.044 | 0.053 | 0.079 | 0.121 | 0.131 |
| 5.62 | 0.028 | 0.050 | 0.077 | 0.105 | 0.143 | 0.144 |
| 5.88 | 0.137 | 0.090 | 0.134 | 0.122 | 0.138 | 0.147 |
| 6.12 | 0.097 | 0.104 | 0.154 | 0.115 | 0.119 | 0.128 |
| 6.38 | 0.085 | 0.091 | 0.114 | 0.100 | 0.093 | 0.094 |
| 6.62 | 0.054 | 0.061 | 0.072 | 0.075 | 0.065 | 0.064 |
| 6.88 | 0.028 | 0.039 | 0.045 | 0.049 | 0.043 | 0.047 |
| 7.12 | 0.023 | 0.024 | 0.025 | 0.033 | 0.029 | 0.038 |
| 7.38 | 0.008 | 0.011 | 0.017 | 0.022 | 0.022 | 0.030 |
| 7.62 | 0.009 | 0.009 | 0.012 | 0.017 | 0.017 | 0.021 |
| 7.88 | 0.004 | 0.011 | 0.010 | 0.012 | 0.013 | 0.017 |
| 8.12 | 0.006 | 0.008 | 0.007 | 0.008 | 0.010 | 0.014 |
| 8.38 | 0.003 | 0.003 | 0.004 | 0.006 | 0.008 | 0.011 |
| 8.62 | 0.000 | 0.001 | 0.003 | 0.004 | 0.007 | 0.009 |
| 8.88 | 0.000 | 0.001 | 0.002 | 0.004 | 0.005 | 0.007 |
| 9.12 | 0.000 | 0.001 | 0.001 | 0.003 | 0.004 | 0.006 |
| 9.38 | 0.000 | 0.000 | 0.001 | 0.002 | 0.004 | 0.006 |

The spectrum of Mo in 1/THz, smoothed by a Gaussian of σ = 0.15 THz, up to 9.4 THz and without the empty rows:

| THz | Harmonic | 300 K | 800 K | 1300 K | 1825 K | 2325 K |
| --- | --- | --- | --- | --- | --- | --- |
| 0.12 | 0.006 | 0.000 | 0.000 | 0.000 | 0.000 | 0.000 |
| 0.38 | 0.000 | 0.000 | 0.000 | 0.000 | 0.001 | 0.002 |
| 0.62 | 0.000 | 0.001 | 0.001 | 0.003 | 0.005 | 0.009 |
| 0.88 | 0.004 | 0.005 | 0.007 | 0.012 | 0.016 | 0.021 |
| 1.12 | 0.017 | 0.012 | 0.018 | 0.024 | 0.026 | 0.029 |
| 1.38 | 0.026 | 0.017 | 0.026 | 0.029 | 0.029 | 0.031 |
| 1.62 | 0.023 | 0.020 | 0.025 | 0.031 | 0.031 | 0.035 |
| 1.88 | 0.025 | 0.026 | 0.026 | 0.033 | 0.033 | 0.038 |
| 2.12 | 0.026 | 0.029 | 0.028 | 0.033 | 0.036 | 0.045 |
| 2.38 | 0.024 | 0.031 | 0.035 | 0.037 | 0.045 | 0.059 |
| 2.62 | 0.034 | 0.038 | 0.043 | 0.047 | 0.056 | 0.077 |
| 2.88 | 0.037 | 0.041 | 0.045 | 0.058 | 0.071 | 0.097 |
| 3.12 | 0.043 | 0.054 | 0.057 | 0.069 | 0.086 | 0.118 |
| 3.38 | 0.056 | 0.065 | 0.074 | 0.079 | 0.101 | 0.148 |
| 3.62 | 0.061 | 0.060 | 0.080 | 0.092 | 0.122 | 0.194 |
| 3.88 | 0.058 | 0.066 | 0.091 | 0.119 | 0.165 | 0.251 |
| 4.12 | 0.072 | 0.095 | 0.115 | 0.167 | 0.247 | 0.307 |
| 4.38 | 0.112 | 0.132 | 0.161 | 0.264 | 0.335 | 0.328 |
| 4.62 | 0.161 | 0.218 | 0.281 | 0.374 | 0.359 | 0.297 |
| 4.88 | 0.306 | 0.373 | 0.395 | 0.390 | 0.299 | 0.251 |
| 5.12 | 0.445 | 0.422 | 0.359 | 0.291 | 0.242 | 0.229 |
| 5.38 | 0.361 | 0.284 | 0.244 | 0.224 | 0.235 | 0.230 |
| 5.62 | 0.164 | 0.184 | 0.238 | 0.224 | 0.237 | 0.234 |
| 5.88 | 0.245 | 0.205 | 0.276 | 0.209 | 0.256 | 0.217 |
| 6.12 | 0.265 | 0.230 | 0.242 | 0.217 | 0.263 | 0.173 |
| 6.38 | 0.226 | 0.224 | 0.223 | 0.252 | 0.203 | 0.127 |
| 6.62 | 0.169 | 0.242 | 0.261 | 0.219 | 0.125 | 0.102 |
| 6.88 | 0.254 | 0.300 | 0.227 | 0.133 | 0.089 | 0.093 |
| 7.12 | 0.353 | 0.233 | 0.121 | 0.090 | 0.081 | 0.077 |
| 7.38 | 0.139 | 0.094 | 0.076 | 0.093 | 0.068 | 0.048 |
| 7.62 | 0.042 | 0.070 | 0.081 | 0.079 | 0.041 | 0.026 |
| 7.88 | 0.083 | 0.106 | 0.066 | 0.040 | 0.021 | 0.017 |
| 8.12 | 0.104 | 0.079 | 0.032 | 0.016 | 0.013 | 0.012 |
| 8.38 | 0.047 | 0.024 | 0.011 | 0.008 | 0.009 | 0.010 |
| 8.62 | 0.004 | 0.005 | 0.005 | 0.006 | 0.007 | 0.008 |
| 8.88 | 0.000 | 0.002 | 0.003 | 0.005 | 0.005 | 0.007 |
| 9.12 | 0.000 | 0.001 | 0.003 | 0.004 | 0.004 | 0.006 |
| 9.38 | 0.000 | 0.001 | 0.002 | 0.003 | 0.004 | 0.005 |

The spectrum of Hf in 1/THz, smoothed by a Gaussian of σ = 0.15 THz, up to 9.4 THz and without the empty rows:

| THz | Harmonic | 300 K | 800 K | 1300 K | 1825 K | 2325 K |
| --- | --- | --- | --- | --- | --- | --- |
| 0.12 | 0.011 | 0.000 | 0.000 | 0.000 | 0.001 | 0.002 |
| 0.38 | 0.001 | 0.000 | 0.001 | 0.002 | 0.003 | 0.008 |
| 0.62 | 0.000 | 0.002 | 0.004 | 0.009 | 0.016 | 0.031 |
| 0.88 | 0.008 | 0.014 | 0.022 | 0.034 | 0.047 | 0.071 |
| 1.12 | 0.045 | 0.037 | 0.064 | 0.080 | 0.094 | 0.110 |
| 1.38 | 0.084 | 0.062 | 0.105 | 0.125 | 0.141 | 0.153 |
| 1.62 | 0.109 | 0.105 | 0.134 | 0.175 | 0.188 | 0.207 |
| 1.88 | 0.176 | 0.172 | 0.179 | 0.229 | 0.236 | 0.253 |
| 2.12 | 0.225 | 0.233 | 0.231 | 0.264 | 0.281 | 0.293 |
| 2.38 | 0.261 | 0.303 | 0.296 | 0.295 | 0.317 | 0.326 |
| 2.62 | 0.308 | 0.358 | 0.354 | 0.333 | 0.331 | 0.336 |
| 2.88 | 0.365 | 0.352 | 0.346 | 0.336 | 0.333 | 0.356 |
| 3.12 | 0.321 | 0.328 | 0.335 | 0.348 | 0.362 | 0.382 |
| 3.38 | 0.332 | 0.348 | 0.385 | 0.398 | 0.397 | 0.364 |
| 3.62 | 0.414 | 0.381 | 0.426 | 0.400 | 0.359 | 0.291 |
| 3.88 | 0.435 | 0.386 | 0.377 | 0.313 | 0.256 | 0.200 |
| 4.12 | 0.331 | 0.321 | 0.249 | 0.194 | 0.163 | 0.138 |
| 4.38 | 0.200 | 0.200 | 0.137 | 0.118 | 0.112 | 0.105 |
| 4.62 | 0.114 | 0.114 | 0.090 | 0.086 | 0.087 | 0.084 |
| 4.88 | 0.072 | 0.085 | 0.075 | 0.067 | 0.065 | 0.066 |
| 5.12 | 0.078 | 0.070 | 0.053 | 0.047 | 0.046 | 0.048 |
| 5.38 | 0.033 | 0.037 | 0.029 | 0.032 | 0.034 | 0.037 |
| 5.62 | 0.007 | 0.016 | 0.021 | 0.025 | 0.027 | 0.030 |
| 5.88 | 0.014 | 0.014 | 0.020 | 0.019 | 0.023 | 0.024 |
| 6.12 | 0.013 | 0.013 | 0.016 | 0.016 | 0.019 | 0.018 |
| 6.38 | 0.008 | 0.010 | 0.012 | 0.014 | 0.014 | 0.013 |
| 6.62 | 0.005 | 0.009 | 0.011 | 0.011 | 0.009 | 0.010 |
| 6.88 | 0.007 | 0.009 | 0.008 | 0.007 | 0.007 | 0.007 |
| 7.12 | 0.008 | 0.006 | 0.004 | 0.004 | 0.005 | 0.006 |
| 7.38 | 0.002 | 0.002 | 0.003 | 0.003 | 0.004 | 0.004 |
| 7.62 | 0.000 | 0.001 | 0.002 | 0.002 | 0.003 | 0.003 |
| 7.88 | 0.000 | 0.001 | 0.001 | 0.002 | 0.002 | 0.003 |
| 8.12 | 0.000 | 0.001 | 0.001 | 0.001 | 0.002 | 0.002 |
| 8.38 | 0.000 | 0.000 | 0.001 | 0.001 | 0.001 | 0.002 |
| 8.62 | 0.000 | 0.000 | 0.001 | 0.001 | 0.001 | 0.002 |
| 8.88 | 0.000 | 0.000 | 0.000 | 0.001 | 0.001 | 0.001 |
| 9.12 | 0.000 | 0.000 | 0.000 | 0.001 | 0.001 | 0.001 |
| 9.38 | 0.000 | 0.000 | 0.000 | 0.001 | 0.001 | 0.001 |

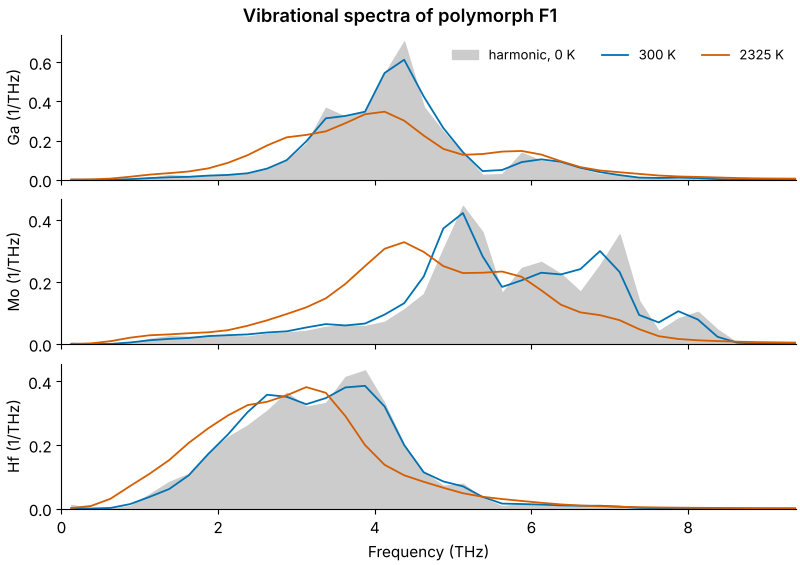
Each element's vibrational spectrum in polymorph F1, from its velocities at 300 and 2325 K, over the harmonic spectrum of the same box at 0 K (grey). Each curve has an area of 1.

Each element's mean frequency is the first moment of its spectrum before smoothing, from 0.2 THz to a quarter above the highest harmonic mode. Broad tails count in it, so it can rise while the peaks fall. The table has it in THz, with the error from the scatter between parts of the run, and its change from the harmonic one.

| Element | Harmonic | 300 K | 800 K | 1300 K | 1825 K | 2325 K |
| --- | --- | --- | --- | --- | --- | --- |
| Ga | 4.26 | 4.31 ± 0.03 (+1.2%) | 4.28 ± 0.03 (+0.5%) | 4.24 ± 0.04 (−0.5%) | 4.26 ± 0.03 (−0.1%) | 4.24 ± 0.05 (−0.6%) |
| Mo | 5.64 | 5.57 ± 0.04 (−1.2%) | 5.37 ± 0.03 (−4.7%) | 5.16 ± 0.01 (−8.5%) | 4.96 ± 0.02 (−12.0%) | 4.72 ± 0.05 (−16.3%) |
| Hf | 3.26 | 3.28 ± 0.02 (+0.6%) | 3.19 ± 0.01 (−2.2%) | 3.09 ± 0.02 (−5.2%) | 3.04 ± 0.01 (−7.0%) | 2.96 ± 0.02 (−9.3%) |
